# Simulated properties of Ti6Sn2PbBr36, polymorph F1 (part 4 of 4)

The nominal charges in Ti6Sn2PbBr36 are Ti +4, Sn +4, Pb +4 and Br -1. A structure search gave the polymorphs and their orderings their names. “The learned potential” is the interatomic potential of that search. PET-MAD and PET-OMat are open learned potentials, and are named wherever they're used. These logs supplement a report on the compound, whose other calculations supply the inputs that aren't derived here.

F1-10, an ordering of polymorph F1, as relaxed in r²SCAN+rVV10 with no U, in fractional coordinates:
P1; a 11.040, b 13.076, c 13.078, α 79.4, β 65.2, γ 65.2
Ti 0.668 0.000 0.666
Ti 0.833 0.166 0.167
Ti 0.999 0.668 0.333
Ti 0.167 0.833 0.833
Ti 0.334 0.000 0.334
Ti 0.333 0.333 0.000
Sn 0.667 0.665 0.000
Sn 0.000 0.334 0.666
Pb 0.500 0.500 0.499
Br 0.211 0.167 0.672
Br 0.452 0.661 0.164
Br 0.209 0.833 0.993
Br 0.287 0.335 0.842
Br 0.198 0.507 0.333
Br 0.620 0.002 0.508
Br 0.374 0.160 0.335
Br 0.452 0.325 0.501
Br 0.367 0.835 0.674
Br 0.633 0.326 0.165
Br 0.378 0.492 0.997
Br 0.626 0.665 0.829
Br 0.535 0.842 0.337
Br 0.788 0.330 0.833
Br 0.548 0.497 0.675
Br 0.468 0.001 0.827
Br 0.535 0.173 0.998
Br 0.797 0.670 0.493
Br 0.707 0.835 0.003
Br 0.790 0.007 0.168
Br 0.720 0.502 0.324
Br 0.965 0.992 0.833
Br 0.715 0.158 0.662
Br 0.959 0.331 0.496
Br 0.881 0.500 0.003
Br 0.133 0.997 0.492
Br 0.876 0.165 0.327
Br 0.955 0.671 0.174
Br 0.869 0.840 0.664
Br 0.133 0.333 0.161
Br 0.043 0.504 0.668
Br 0.125 0.673 0.834
Br 0.034 0.167 0.009
Br 0.280 0.676 0.498
Br 0.045 0.827 0.330
Br 0.294 0.998 0.174
Ti has 4 Br at 2.32 Å; Sn has 4 Br at 2.46 Å; Pb has 4 Br at 2.55 Å.
By those neighbours, no two Ti share an anion; no two Sn share an anion; no two Pb share an anion. All the bonds between cations and anions together form isolated groups.

A calculation below may use another cell or other axes, or relax the structure again.

## Native point defects in polymorph F1 of Ti₆Sn₂PbBr₃₆

### The set-up

The host is state F1-10, which belongs to polymorph F1. Its space group is P1, with 45 atoms in its smallest cell. Only one of the polymorph's orderings was used, and it stands for orderings with 51% of the weight at 300 K.

Each defect is put in a supercell of 90 atoms, whose edges are 13.10, 13.11 and 20.12 Å and whose angles are 108.0°, 108.0° and 79.2°. A defect lies 13.10 Å from its nearest image. The supercell's vectors are the rows (−1, 0, 1), (−1, 1, 0) and (0, −1, −1) in the small cell's. The cell is held at the perfect crystal's size and shape, as suits a dilute defect, and all the atoms move, with no symmetry imposed.

The energies are from VASP in r²SCAN+rVV10, with plane waves to 330 eV and lighter PAW datasets than the crystal's own relaxation had, as is usual for supercells. The supercell has one k-point, (0.230, 0.270, 0.333), chosen so that the waves of the shortest lattice vectors are small there, which is meant to average a defect level's dispersion. A second point, (0.272, −0.147, 0.458), is used to measure the error of that choice. VASP's output for the small cell, with these settings, ended as follows.

```
       N       E                     dE             d eps       ncg     rms          rms(c)
...
DAV:   4    -0.700786082172E+03    0.97926E-01   -0.61146E-01  3900   0.217E+00    0.114E+00
DAV:   5    -0.700793567423E+03   -0.74853E-02   -0.67650E-02  4580   0.776E-01    0.758E-01
DAV:   6    -0.700790845463E+03    0.27220E-02   -0.16659E-02  4500   0.513E-01    0.353E-01
DAV:   7    -0.700790878655E+03   -0.33192E-04   -0.34808E-03  4580   0.215E-01    0.166E-01
DAV:   8    -0.700790716250E+03    0.16241E-03   -0.11672E-03  4540   0.112E-01    0.129E-01
DAV:   9    -0.700790618031E+03    0.98219E-04   -0.15174E-04  3660   0.526E-02    0.871E-02
DAV:  10    -0.700790586766E+03    0.31265E-04   -0.13944E-04  3600   0.333E-02    0.424E-02
DAV:  11    -0.700790597468E+03   -0.10702E-04   -0.21886E-05  2620   0.184E-02
   1 F= -.70079060E+03 E0= -.70079060E+03  d E =-.976644E-14

  free  energy   TOTEN  =      -700.79059747 eV
  energy  without entropy=     -700.79059747  energy(sigma->0) =     -700.79059747
```

The perfect supercell's runs took 9 min of wall time on 16 CPU cores. VASP's last iterations for it, and its energy in eV, were these.

```
       N       E                     dE             d eps       ncg     rms          rms(c)
...
DAV:   3    -0.140160372150E+04    0.13767E+00   -0.96787E-01   976   0.190E+00    0.209E+00
DAV:   4    -0.140162329580E+04   -0.19574E-01   -0.21136E-01  1024   0.923E-01    0.106E+00
DAV:   5    -0.140161651812E+04    0.67777E-02   -0.42553E-02   960   0.417E-01    0.445E-01
DAV:   6    -0.140161592316E+04    0.59496E-03   -0.46952E-03   904   0.137E-01    0.226E-01
DAV:   7    -0.140161587650E+04    0.46662E-04   -0.26576E-03   912   0.102E-01    0.146E-01
DAV:   8    -0.140161581623E+04    0.60274E-04   -0.65714E-04   512   0.565E-02
   1 F= -.14016158E+04 E0= -.14016158E+04  d E =-.204762E-31

  free  energy   TOTEN  =     -1401.61581623 eV
  energy  without entropy=    -1401.61581623  energy(sigma->0) =    -1401.61581623
```

With the second sampling of k, which measures the error of the first, it gave this.

```
   1 F= -.14016177E+04 E0= -.14016177E+04  d E =-.100922E-37
```

Its levels round the gap, in eV, were these.

```
 k-point     1 :       0.2300    0.2700    0.3330
  band No.  band energies     occupation
    349      -1.2867      2.00000
    350      -1.2793      2.00000
    351      -1.2712      2.00000
    352      -1.2661      2.00000
    353      -1.2257      2.00000
    354      -1.2209      2.00000
    355       0.7279      0.00000
    356       0.7414      0.00000
    357       1.6684      0.00000
    358       1.7096      0.00000
    359       1.7119      0.00000
    360       1.7264      0.00000
```

It printed this electrostatic potential at each atom, as an electron's energy in eV. Its atoms are Ti 1 to 12, Br 13 to 84, Sn 85 to 88 and Pb 89 to 90.

```
       1 -62.5228       2 -62.5175       3 -62.5192       4 -62.5100       5 -62.5134
       6 -62.5345       7 -62.5211       8 -62.5187       9 -62.5211      10 -62.5117
      11 -62.5134      12 -62.5325      13 -69.8638      14 -69.8552      15 -69.7761
      16 -69.8062      17 -69.7827      18 -69.8097      19 -69.7820      20 -69.8231
      21 -69.7886      22 -69.7836      23 -69.8168      24 -69.8559      25 -69.7786
      26 -69.8664      27 -69.8302      28 -69.7889      29 -69.8060      30 -69.7778
      31 -69.8475      32 -69.7920      33 -69.8300      34 -69.7815      35 -69.7902
      36 -69.8477      37 -69.8743      38 -69.7923      39 -69.7881      40 -69.8058
      41 -69.7949      42 -69.8141      43 -69.8488      44 -69.7770      45 -69.7862
      46 -69.8299      47 -69.8098      48 -69.7741      49 -69.8634      50 -69.8554
      51 -69.7763      52 -69.8053      53 -69.7836      54 -69.8101      55 -69.7826
      56 -69.8231      57 -69.7864      58 -69.7843      59 -69.8172      60 -69.8561
      61 -69.7783      62 -69.8662      63 -69.8301      64 -69.7889      65 -69.8058
      66 -69.7786      67 -69.8472      68 -69.7923      69 -69.8304      70 -69.7813
      71 -69.7899      72 -69.8476      73 -69.8745      74 -69.7928      75 -69.7871
      76 -69.8057      77 -69.7946      78 -69.8128      79 -69.8487      80 -69.7778
      81 -69.7876      82 -69.8299      83 -69.8106      84 -69.7739      85-112.9609
      86-112.9615      87-112.9609      88-112.9615      89-103.5814      90-103.5814
```

With these settings the largest force in the small cell was 0.044 eV/Å, so its atoms were relaxed again, which left 0.010 eV/Å on a 3×2×2 mesh. All the work on the small cell took 25 min of wall time on 60 CPU cores. The perfect supercell's energy is −1401.6158 eV, or −15.5735 eV per atom, against −700.7906/45 = −15.5731 from the small cell on that mesh. Defects are compared with the perfect supercell, and the second sampling shows how much of that difference cancels.

A defect's formation energy is

E_f = E_defect − E_perfect + E_corr − Σ n_i μ_i + q (E_v + E_F),

where n_i atoms of element i are added from a reservoir at the chemical potential μ_i, q is the defect's charge, E_v is the top of the valence band, E_F is the Fermi level above it, and E_corr removes what the charge owes to the cell's finite size. The sections that follow find each term.

### The band edges and the screening

These are the small cell's levels, in eV, at the k-points that hold the valence band's top and the conduction band's bottom.

```
 k-point     1 :       0.0000    0.0000    0.5000
  band No.  band energies     occupation
    174      -1.2853      2.00000
    175      -1.2771      2.00000
    176      -1.2439      2.00000
    177      -1.2155      2.00000
    178       0.7196      0.00000
    179       1.6778      0.00000
    180       1.7134      0.00000

 k-point     5 :       0.0000    0.0000    0.5000
  band No.  band energies     occupation
    175      -1.2774      2.00000
    176      -1.2444      2.00000
    177      -1.2157      2.00000
    178       0.7190      0.00000
    179       1.6785      0.00000
    180       1.7143      0.00000
    181       1.7362      0.00000
```

In the small cell the valence band's top is at −1.216 eV and the conduction band's bottom at 0.719 eV, from the cell's mean electrostatic potential. That is a gap of 1.93 eV, against 1.95 eV with the fuller PAW datasets and cutoff of the crystal's own relaxation.

A semilocal gap is too narrow, and it's mostly the edges that are wrong, while a localised level stays nearly put against the mean potential. So the edges were also calculated in HSE06, at the same geometry, and both functionals were given the same 1×1×1 mesh. Together the two took 5 min of wall time on 60 CPU cores.

r²SCAN+rVV10 gave these levels at the two edges.

```
 k-point     1 :       0.0000    0.0000    0.0000
  band No.  band energies     occupation
    174      -1.3029      2.00000
    175      -1.2536      2.00000
    176      -1.2503      2.00000
    177      -1.2355      2.00000
    178       0.7183      0.00000
    179       1.6910      0.00000
    180       1.7111      0.00000
    181       1.7243      0.00000
```

HSE06 gave these levels at the two edges.

```
 k-point     1 :       0.0000    0.0000    0.0000
  band No.  band energies     occupation
    174      -1.7342      2.00000
    175      -1.6876      2.00000
    176      -1.6736      2.00000
    177      -1.6633      2.00000
    178       1.0580      0.00000
    179       2.1284      0.00000
    180       2.1534      0.00000
    181       2.1663      0.00000
```

| Edge on that mesh | r²SCAN+rVV10 (eV) | HSE06 (eV) | Shift (eV) |
|---|---|---|---|
| Valence top | −1.236 | −1.663 | −0.428 |
| Conduction bottom | 0.718 | 1.058 | +0.340 |

With those shifts E_v = −1.216 + (−0.428) = −1.643 eV, and the gap is 0.719 + (0.340) − (−1.643) = 2.70 eV. All Fermi levels and transition levels below are measured from this E_v. The defects' own energies stay those of r²SCAN+rVV10. Spin–orbit coupling is left out.

A charged defect is screened by both the electrons and the relaxed ions, so its correction needs the static permittivity.

The tensor is the one that DFT gave for this polymorph's dielectric response, and its principal values are 4.0, 4.2 and 4.2.

| Static permittivity | x | y | z |
|---|---|---|---|
| x | 4.15 | 0.02 | 0.02 |
| y | 0.02 | 4.13 | −0.10 |
| z | 0.02 | −0.10 | 4.15 |

### The chemical potentials

The potentials must add up to the crystal's energy, and mustn't be so high that another phase would grow instead. From the competing phases that the structure search had relaxed in its learned potential, those that bound this region were picked, with the pure elements, and calculated with the supercells' settings. Each takes the form that that potential puts lowest at 0 K, or a nearly equal one, so molecular elements are solids or lone molecules with no thermal energy. A phase whose cell had already been relaxed in DFT, for the crystal's stability, keeps that cell, and only its atoms move.

VASP's last line for each phase is this, with the cell that it's for.

```
Sn4Br16         1 F= -.32124567E+03 E0= -.32124567E+03  d E =-.287808E-11
Ti2Br8          1 F= -.14323619E+03 E0= -.14323619E+03  d E =-.946450E-28
Br8Pb4          1 F= -.34083147E+03 E0= -.34083147E+03  d E =-.285381E-15
Ti2             1 F= -.25398549E+02 E0= -.25394158E+02  d E =-.878273E-02
Pb1             1 F= -.55903597E+02 E0= -.55900415E+02  d E =-.636290E-02
Br4             1 F= -.52246917E+02 E0= -.52246917E+02  d E =-.217037E-35
Sn2             1 F= -.48671378E+02 E0= -.48671125E+02  d E =-.505416E-03
```

A phase's energy is its E0 over its atoms, and its formation energy is that less the pure elements' in the same proportions. For the crystal that is −15.5731 − (0.1333 × (−12.6971) + 0.0444 × (−24.3356) + 0.0222 × (−55.9004) + 0.8000 × (−13.0617)) = −1.107 eV per atom.

| Phase | Space group | Energy (eV/atom) | Formation energy (eV/atom) | In the learned potential | Source | Wall time |
|---|---|---|---|---|---|---|
| SnBr₄ | P2_1/c | −16.0623 | −0.746 | −0.775 | DFT | 16 min on 60 CPU cores, with the cell's relaxation |
| TiBr₄ | C2/c | −14.3236 | −1.335 | −1.256 | DFT | 2 min on 16 CPU cores, with the cell held |
| PbBr₂ | Pnma | −28.4026 | −1.061 | −0.918 | DFT | 1 min on 16 CPU cores, with the cell held |
| Ti | P6_3/mmc | −12.6971 | 0.000 | 0.000 | DFT | 1 min on 16 CPU cores, with the cell's relaxation |
| Pb | Fm-3m | −55.9004 | 0.000 | 0.000 | DFT | 58 s on 16 CPU cores, with the cell's relaxation |
| Br | Cmce | −13.0617 | 0.000 | 0.000 | DFT | 4 min on 16 CPU cores, with the cell's relaxation |
| Sn | Fd-3m | −24.3356 | 0.000 | 0.000 | DFT | 3 min on 16 CPU cores, with the cell's relaxation |
| Ti₆Sn₂PbBr₃₆ | P1 | −15.5731 | −1.107 |  | DFT |  |

With these settings the crystal lies 19 meV per atom above a mixture of SnBr₄, TiBr₄, PbBr₂ and Br, so no chemical potentials make it stable. A choice has to be made, and the one made here is to raise every other phase by those 19 meV per atom. The crystal then just touches that mixture, and the potentials can move only as far as the mixture's own can. This describes a metastable crystal that is kept from splitting, and a potential can exceed its pure element's by that much.

Writing Δμ for a potential less the pure element's, the crystal requires 0.1333 Δμ(Ti) + 0.0444 Δμ(Sn) + 0.0222 Δμ(Pb) + 0.8000 Δμ(Br) = −1.107 eV. The region's corners are these, in eV.

| Δμ(Ti) | Δμ(Sn) | Δμ(Pb) | Δμ(Br) | Phases that it touches |
|---|---|---|---|---|
| −6.65 | −3.71 | −3.16 | 0.02 | SnBr₄, TiBr₄, PbBr₂, Br |

So the neighbouring phases leave the potentials no room, and there is only one condition, fixed by those rival phases.

### Choosing each defect's site

The small cell has 45 distinct sites, and the widest corners of the atoms' Voronoi cells give 8 distinct voids. Its vectors are (11.040, −0.004, −0.009), (5.490, 11.869, 0.013) and (5.500, 0.095, 11.862) Å.

| Site | Fractional coordinates | In the small cell | Nearest atom (Å) |
|---|---|---|---|
| Ti1 | 0.332 0.334 0.000 | 1 |  |
| Ti2 | 0.167 0.833 0.834 | 1 |  |
| Ti3 | 0.001 0.667 0.332 | 1 |  |
| Ti4 | 0.833 0.167 0.167 | 1 |  |
| Ti5 | 0.666 0.666 0.000 | 1 |  |
| Ti6 | 0.667 0.000 0.667 | 1 |  |
| Sn1 | 0.333 0.000 0.335 | 1 |  |
| Sn2 | 0.000 0.334 0.666 | 1 |  |
| Pb1 | 0.500 0.501 0.500 | 1 |  |
| Br1 | 0.789 0.328 0.833 | 1 |  |
| Br2 | 0.548 0.836 0.339 | 1 |  |
| Br3 | 0.791 0.007 0.167 | 1 |  |
| Br4 | 0.713 0.158 0.665 | 1 |  |
| Br5 | 0.802 0.667 0.493 | 1 |  |
| Br6 | 0.380 0.492 0.998 | 1 |  |
| Br7 | 0.626 0.665 0.840 | 1 |  |
| Br8 | 0.548 0.499 0.675 | 1 |  |
| Br9 | 0.633 0.326 0.165 | 1 |  |
| Br10 | 0.367 0.835 0.674 | 1 |  |
| Br11 | 0.622 0.003 0.508 | 1 |  |
| Br12 | 0.374 0.171 0.335 | 1 |  |
| Br13 | 0.465 0.663 0.158 | 1 |  |
| Br14 | 0.212 0.167 0.670 | 1 |  |
| Br15 | 0.452 0.325 0.503 | 1 |  |
| Br16 | 0.532 0.173 0.999 | 1 |  |
| Br17 | 0.465 0.002 0.827 | 1 |  |
| Br18 | 0.203 0.507 0.330 | 1 |  |
| Br19 | 0.293 0.997 0.165 | 1 |  |
| Br20 | 0.210 0.832 0.993 | 1 |  |
| Br21 | 0.280 0.676 0.498 | 1 |  |
| Br22 | 0.035 0.167 0.008 | 1 |  |
| Br23 | 0.285 0.338 0.842 | 1 |  |
| Br24 | 0.041 0.504 0.669 | 1 |  |
| Br25 | 0.119 0.997 0.500 | 1 |  |
| Br26 | 0.867 0.508 0.003 | 1 |  |
| Br27 | 0.124 0.673 0.835 | 1 |  |
| Br28 | 0.045 0.826 0.329 | 1 |  |
| Br29 | 0.131 0.336 0.160 | 1 |  |
| Br30 | 0.867 0.839 0.667 | 1 |  |
| Br31 | 0.957 0.332 0.496 | 1 |  |
| Br32 | 0.875 0.166 0.327 | 1 |  |
| Br33 | 0.966 0.991 0.833 | 1 |  |
| Br34 | 0.720 0.502 0.324 | 1 |  |
| Br35 | 0.955 0.670 0.173 | 1 |  |
| Br36 | 0.706 0.826 0.002 | 1 |  |
| void 1 | 0.562 0.000 0.146 | 1 | 2.69 |
| void 2 | 0.626 0.812 0.666 | 1 | 2.69 |
| void 3 | 0.035 0.337 0.856 | 1 | 2.69 |
| void 4 | 0.708 0.000 0.856 | 1 | 2.69 |
| void 5 | 0.460 0.496 0.312 | 1 | 2.69 |
| void 6 | 0.934 0.837 0.020 | 1 | 2.69 |
| void 7 | 0.102 0.522 0.004 | 1 | 2.68 |
| void 8 | 0.231 0.663 0.143 | 1 | 2.68 |

Every vacancy, interstitial and antisite was first relaxed, shaken and neutral, in the potential PET-MAD, with the far atoms held, and the lowest site of each kind went on to DFT. Cations and anions were put on one another's sites only where their electronegativities are close. Such a potential knows no charge states, so a charged defect may prefer another site. The table gives the energy that it returned for each, in eV, with a star where the relaxation hadn't ended. The perfect supercell's was −342.818.

| Defect | Sites | Chosen |
|---|---|---|
| Ti vacancy | Ti1 −327.852; Ti2 −327.858; Ti3 −327.759; Ti4 −325.050*; Ti5 −327.873; Ti6 −327.823 | Ti5 |
| Ti interstitial | void 1 −351.976*; void 2 −350.535; void 3 −351.960*; void 4 −350.506; void 5 −353.368*; void 6 −350.591; void 7 −350.623; void 8 −350.617 | void 5 |
| Ti-on-Sn antisite | Sn1 −348.811; Sn2 −348.809 | Sn1 |
| Ti-on-Pb antisite | Pb1 −350.400 | Pb1 |
| Sn vacancy | Sn1 −333.873; Sn2 −333.771 | Sn1 |
| Sn interstitial | void 1 −346.044; void 2 −346.104; void 3 −346.166; void 4 −346.048; void 5 −348.274; void 6 −346.082; void 7 −346.141; void 8 −346.123 | void 5 |
| Sn-on-Ti antisite | Ti1 −336.818; Ti2 −336.818; Ti3 −336.823; Ti4 −336.823; Ti5 −336.823; Ti6 −336.814 | Ti4 |
| Sn-on-Pb antisite | Pb1 −344.411 | Pb1 |
| Pb vacancy | Pb1 −335.397 | Pb1 |
| Pb interstitial | void 1 −346.359; void 2 −346.394*; void 3 −346.487; void 4 −346.334; void 5 −348.337; void 6 −346.364; void 7 −346.446; void 8 −346.424 | void 5 |
| Pb-on-Ti antisite | Ti1 −335.218; Ti2 −335.212; Ti3 −335.224; Ti4 −335.217; Ti5 −335.227; Ti6 −335.210 | Ti5 |
| Pb-on-Sn antisite | Sn1 −341.228; Sn2 −341.228 | Sn2 |
| Br vacancy | Br1 −339.209; Br2 −339.216; Br3 −338.087; Br4 −338.077; Br5 −338.133; Br6 −338.111; Br7 −338.121; Br8 −340.580; Br9 −338.119; Br10 −338.110; Br11 −339.007*; Br12 −339.234; Br13 −338.124; Br14 −339.216; Br15 −340.587; Br16 −338.119; Br17 −338.100; Br18 −338.131; Br19 −339.219; Br20 −338.103; Br21 −340.583; Br22 −338.097; Br23 −338.093*; Br24 −339.245; Br25 −339.214; Br26 −338.125; Br27 −338.094; Br28 −338.106; Br29 −338.113; Br30 −338.101; Br31 −339.255; Br32 −338.116; Br33 −339.399*; Br34 −340.563; Br35 −338.132*; Br36 −338.120 | Br15 |
| Br interstitial | void 1 −342.921; void 2 −343.015; void 3 −342.972; void 4 −343.054; void 5 −343.000; void 6 −343.050; void 7 −343.101; void 8 −343.084 | void 7 |

Together these 95 relaxations took 3 min of wall time on 60 CPU cores.

### How a charged supercell is read

A charged supercell has a neutralising background, and its charge meets its own images. The correction is that of Kumagai and Oba: the energy of a point charge's lattice in the permittivity above is taken away, and so is q times the constant by which the potential at the far atoms differs from that point charge's. The scatter about that constant, to which strain, shifted layers and any carrier held far from the defect also add, goes into the error bar. One thing is added to their method. A host atom whose potential misses the far atoms' median by over 1.5 V, and five times their median miss, has usually changed its charge or its bonds. So it and its nearest neighbours aren't counted among the far atoms.

Each defect's orbitals are measured from the perfect supercell's highest filled level, −1.221 eV, after aligning the two cells' mean potentials. Those well inside its gap, which ends at 1.95 eV on this scale, are listed, with the last filled and first empty ones. That highest level isn't E_v, since the supercell's one k-point misses the true band edges. In the same functional those lie at 0.01 and 1.94 eV on this scale. Atoms are numbered as in each supercell.

An orbital spans 1/Σw² atoms, where w are its shares in the atoms' spheres. The perfect supercell's highest filled and lowest empty orbitals span 60.4 and 10.8. A carrier counts as gone to a band if its orbital spans over 40% as many atoms as that band's, and lies no more than 0.35 eV into the gap from it. If the orbital closely resembles the band's own, twice that depth is allowed. An orbital that spans at most 12 atoms, and is centred within 3.2 Å of the defect, always counts as the defect's own. So does one that is mostly on a single ion, or whose band's edge is itself a level of single ions.

### The defects, one by one

Each energy's error bar adds these in quadrature, in this order: its change with the second sampling of k, the charge times the scatter of the far atoms' potentials, and the energy that the optimiser still expected to gain, or that of the last three steps where a large force was left. The sum goes up to the next 0.01 eV, unless it's within 0.003 eV of the one below, and is never under 0.01 eV. In VASP's lines F is the free energy and E0 the energy without smearing, which is the one used, and the count of steps starts again whenever the program did. Each defect's first charges were guessed from its ions' nominal charges or valence electrons, and go up to three steps towards neutral or just past it. The cheaper defects at least got a further charge where the last had a half-filled level or lost a carrier to a band, and some a second start where two charges had relaxed to different structures. Where a cation can lose or gain a lone pair, a charge two away from the nominal one was also started that way, though its carriers may have ended elsewhere, as its orbitals show. A transition level's error bar is found in the same way, from the difference of its two states' changes with k and from their other parts, over the change of charge.

The nominal charges, +4 for Ti, +4 for Sn, +4 for Pb and −1 for Br, balance the formula and choose the charges and dopants that are tried. They needn't be the ions' real ones.

#### The Ti vacancy, on site Ti5

##### Charge 0

VASP printed this energy after each step of the relaxation, in eV, and then these last iterations.

```
   1 F= -.13812011E+04 E0= -.13812011E+04  d E =-.314458E-47  mag=     0.0000
   1 F= -.13812538E+04 E0= -.13812538E+04  d E =-.138125E+04  mag=     0.0000
   2 F= -.13812974E+04 E0= -.13812974E+04  d E =-.138130E+04  mag=     0.0000
   3 F= -.13813090E+04 E0= -.13813090E+04  d E =-.138131E+04  mag=     0.0000
   4 F= -.13813180E+04 E0= -.13813180E+04  d E =-.138132E+04  mag=    -0.0000
   5 F= -.13813197E+04 E0= -.13813197E+04  d E =-.138132E+04  mag=     0.0000
   6 F= -.13813220E+04 E0= -.13813220E+04  d E =-.138132E+04  mag=    -0.0000
   1 F= -.13813229E+04 E0= -.13813229E+04  d E =-.350539E-42  mag=    -0.0000
   1 F= -.13811342E+04 E0= -.13811342E+04  d E =-.594057E-12  mag=     0.0000
   1 F= -.13813224E+04 E0= -.13813224E+04  d E =-.130711E-11  mag=     0.0003
   1 F= -.13813233E+04 E0= -.13813233E+04  d E =-.364143E-47  mag=     0.0000
   1 F= -.13813242E+04 E0= -.13813242E+04  d E =-.952559E-12  mag=     0.0000

       N       E                     dE             d eps       ncg     rms          rms(c)
...
DAV:   9    -0.138132610729E+04    0.35850E-02   -0.21728E-02  2016   0.317E-01    0.211E-01
DAV:  10    -0.138132641613E+04   -0.30883E-03   -0.13156E-02  1560   0.180E-01    0.205E-01
DAV:  11    -0.138132523547E+04    0.11807E-02   -0.17898E-03  1456   0.144E-01    0.128E-01
DAV:  12    -0.138132389482E+04    0.13406E-02   -0.43489E-03  1672   0.266E-01    0.653E-02
DAV:  13    -0.138132432572E+04   -0.43089E-03   -0.56242E-03  1536   0.106E-01    0.116E-01
DAV:  14    -0.138132419980E+04    0.12591E-03   -0.27323E-04   848   0.544E-02
   1 F= -.13813242E+04 E0= -.13813242E+04  d E =-.952559E-12  mag=     0.0000

  free  energy   TOTEN  =     -1381.32419980 eV
  energy  without entropy=    -1381.32419980  energy(sigma->0) =    -1381.32419980
```

It has 4 holes more than the nominal charges would give. It started from PET-MAD's structure, slightly shaken. In 12 steps F fell by 0.12 eV, E0 ended at −1381.3242 eV, and the largest force ended at 0.019 eV/Å. The cell's moment is 0.00 μB. The relaxation and the second sampling of k took 75 min of wall time on 16 CPU cores.

Its atoms are Ti 1 to 11, Br 12 to 83, Sn 84 to 87 and Pb 88 to 89. These are the relaxed atoms nearest to the defect, and any others that moved far or hold much spin, with the moments that VASP found in their spheres.

| Atom | From the defect (Å) | Offset x, y, z (Å) | Moved (Å) | Moment (μB) |
|---|---|---|---|---|
| Br83 | 2.00 | 1.64 1.14 0.02 | 0.83 | 0.00 |
| Br18 | 2.02 | −1.64 −0.04 −1.18 | 0.79 | 0.00 |
| Br60 | 2.03 | −1.70 −0.05 1.11 | 0.83 | 0.00 |
| Br73 | 2.07 | 1.71 −1.15 0.06 | 0.80 | 0.00 |
| Br81 | 4.36 | 1.41 −1.81 3.70 | 0.18 | 0.00 |
| Br71 | 4.50 | 1.34 −1.89 −3.85 | 0.14 | 0.00 |
| Br66 | 4.51 | −1.34 3.88 1.89 | 0.12 | 0.00 |
| Br41 | 4.56 | 1.29 1.96 −3.91 | 0.09 | 0.00 |
| Br56 | 4.57 | −1.33 −3.93 1.90 | 0.10 | 0.00 |
| Br64 | 4.58 | −1.30 3.92 −1.97 | 0.09 | 0.00 |
| Br12 | 4.67 | −1.45 −3.99 −1.94 | 0.06 | 0.00 |
| Br49 | 4.70 | 1.49 2.01 3.97 | 0.05 | 0.00 |
| Br17 | 4.84 | −4.35 −2.13 −0.04 | 0.22 | 0.00 |
| Br82 | 4.85 | 4.38 0.09 2.10 | 0.23 | 0.00 |

These pairs are much closer than any of their kind in the perfect crystal: Br–Br at 2.29 Å and Br–Br at 2.29 Å.

VASP's levels round the last filled one were these, in eV. The second spin's were the same.

```
 spin component 1
 k-point     1 :       0.2300    0.2700    0.3330
  band No.  band energies     occupation
    344      -1.2902      1.00000
    345      -1.2770      1.00000
    346      -0.9703      1.00000
    347      -0.9534      1.00000
    348      -0.9190      1.00000
    349      -0.7946      1.00000
    350       0.6606      0.00000
    351       0.6757      0.00000
    352       1.4990      0.00000
    353       1.5405      0.00000
    354       1.6179      0.00000
    355       1.6558      0.00000
```

The mean potential at the atoms differs from the perfect cell's so that +0.088 eV is added to each, and the perfect cell's highest filled level, −1.221 eV, is taken away. The shares are from VASP's projections on the atoms.

| Band | Level (eV) | Filling | Atoms spanned | Largest shares |
|---|---|---|---|---|
| 346 | 0.34 | 1.00 | 5.9 | Br73 26%, Br83 19%, Br60 19% |
| 347 | 0.36 | 1.00 | 2.7 | Br83 45%, Br73 41%, Br82 3% |
| 348 | 0.39 | 1.00 | 2.7 | Br18 43%, Br60 43%, Br83 3% |
| 349 | 0.51 | 1.00 | 5 | Br18 25%, Br60 25%, Br83 20% |
| 350 | 1.97 | 0.00 | 8.1 | Pb89 21%, Br55 14%, Br81 13% |

E_defect − E_perfect = −1381.3242 − (−1401.6158) = 20.292 eV.

With the second sampling of k the same atoms gave this.

```
   1 F= -.13813247E+04 E0= -.13813247E+04  d E =-.531642E-17  mag=     0.0000
```

There the difference is −1381.3247 − (−1401.6177) = 20.293 eV. The error bar is √(0.001² + 0.000²), which is rounded to 0.01 eV.

Against the pure elements, with E_F = 0, E_f = 20.292 + (−12.697) = 7.59 ± 0.01 eV. It becomes 7.59 + (−6.65) = 0.94 eV when fixed by the rival phases.

##### Charge −1

VASP printed this energy after each step of the relaxation, in eV, and then these last iterations.

```
   1 F= -.13783474E+04 E0= -.13783439E+04  d E =-.709539E-02  mag=     1.4094
   1 F= -.13791066E+04 E0= -.13791066E+04  d E =-.137911E+04  mag=     1.0003
   2 F= -.13798349E+04 E0= -.13798311E+04  d E =-.137983E+04  mag=     1.0005
   1 F= -.13791409E+04 E0= -.13791348E+04  d E =-.122784E-01  mag=     0.2037
   1 F= -.13801278E+04 E0= -.13801224E+04  d E =-.106970E-01  mag=    -0.2254
   1 F= -.13804715E+04 E0= -.13804666E+04  d E =-.996514E-02  mag=     0.9998
   1 F= -.13805433E+04 E0= -.13805383E+04  d E =-.998314E-02  mag=     0.9999
   1 F= -.13806656E+04 E0= -.13806606E+04  d E =-.983453E-02  mag=     1.0009
   1 F= -.13806656E+04 E0= -.13806606E+04  d E =-.989269E-02  mag=     1.0002
   1 F= -.13806989E+04 E0= -.13806939E+04  d E =-.999422E-02  mag=     1.0000
   1 F= -.13807009E+04 E0= -.13806959E+04  d E =-.100795E-01  mag=     1.0000
   1 F= -.13807062E+04 E0= -.13807012E+04  d E =-.100961E-01  mag=     1.0000
   1 F= -.13807072E+04 E0= -.13807022E+04  d E =-.100078E-01  mag=     1.0000

       N       E                     dE             d eps       ncg     rms          rms(c)
...
DAV:  16    -0.138070663070E+04    0.18876E-02   -0.92183E-03  1240   0.786E-02    0.913E-02
DAV:  17    -0.138070836466E+04   -0.17340E-02   -0.29223E-03  1200   0.631E-02    0.341E-01
DAV:  18    -0.138070789761E+04    0.46705E-03   -0.52772E-04   984   0.391E-02    0.416E-01
DAV:  19    -0.138070755531E+04    0.34230E-03   -0.89869E-05   864   0.208E-02    0.433E-01
DAV:  20    -0.138070732930E+04    0.22601E-03   -0.87496E-05   848   0.161E-02    0.379E-01
DAV:  21    -0.138070715963E+04    0.16967E-03   -0.14161E-03   856   0.277E-02
   1 F= -.13807072E+04 E0= -.13807022E+04  d E =-.100078E-01  mag=     1.0000

  free  energy   TOTEN  =     -1380.70715963 eV
  energy  without entropy=    -1380.69715184  energy(sigma->0) =    -1380.70215573
```

It started from the perfect crystal's positions, with the bonds round one or two ions bent to hold the extra charge, slightly shaken. In 13 steps F fell by 2.36 eV, E0 ended at −1380.7022 eV, and the largest force ended at 0.063 eV/Å. The cell's moment is 1.00 μB. The relaxation and the second sampling of k took 187 min of wall time on 16 CPU cores.

Its atoms are Ti 1 to 11, Br 12 to 83, Sn 84 to 87 and Pb 88 to 89. These are the relaxed atoms nearest to the defect, and any others that moved far or hold much spin, with the moments that VASP found in their spheres.

| Atom | From the defect (Å) | Offset x, y, z (Å) | Moved (Å) | Moment (μB) |
|---|---|---|---|---|
| Br60 | 1.99 | −1.66 −0.05 1.08 | 0.85 | 0.00 |
| Br83 | 2.02 | 1.63 1.18 −0.02 | 0.78 | 0.00 |
| Br73 | 2.04 | 1.71 −1.11 0.00 | 0.85 | 0.00 |
| Br18 | 2.07 | −1.67 −0.10 −1.22 | 0.78 | 0.00 |
| Br81 | 4.35 | 1.44 −1.82 3.67 | 0.19 | 0.07 |
| Br71 | 4.51 | 1.34 −1.91 −3.86 | 0.13 | 0.00 |
| Br66 | 4.51 | −1.34 3.87 1.89 | 0.12 | 0.00 |
| Br64 | 4.57 | −1.29 3.91 −1.98 | 0.09 | 0.00 |
| Br56 | 4.58 | −1.32 −3.95 1.90 | 0.09 | 0.00 |
| Br41 | 4.58 | 1.30 1.97 −3.93 | 0.07 | 0.00 |
| Br49 | 4.68 | 1.46 1.99 3.98 | 0.06 | 0.00 |
| Br12 | 4.70 | −1.42 −4.04 −1.92 | 0.07 | 0.00 |
| Br82 | 4.83 | 4.36 0.09 2.08 | 0.21 | 0.00 |
| Br17 | 4.84 | −4.34 −2.14 −0.01 | 0.22 | 0.00 |

These pairs are much closer than any of their kind in the perfect crystal: Br–Br at 2.29 Å and Br–Br at 2.30 Å.

VASP's levels round the last filled one were these, in eV.

```
 spin component 1
 k-point     1 :       0.2300    0.2700    0.3330
  band No.  band energies     occupation
    345      -1.0729      1.00000
    346      -1.0094      1.00000
    347      -0.9794      1.00000
    348      -0.9528      1.00000
    349      -0.8335      1.00000
    350       0.5854      0.68790
    351       0.5993      0.31210
    352       1.4473      0.00000
    353       1.4970      0.00000
    354       1.5570      0.00000
    355       1.5881      0.00000
    356       1.5971      0.00000
 spin component 2
 k-point     1 :       0.2300    0.2700    0.3330
  band No.  band energies     occupation
    344      -1.0470      1.00000
    345      -1.0362      1.00000
    346      -1.0065      1.00000
    347      -0.9690      1.00000
    348      -0.9473      1.00000
    349      -0.8279      1.00000
    350       0.8536      0.00000
    351       0.8769      0.00000
    352       1.4496      0.00000
    353       1.5085      0.00000
    354       1.5590      0.00000
    355       1.5904      0.00000
```

The mean potential at the atoms differs from the perfect cell's so that +0.062 eV is added to each, and the perfect cell's highest filled level, −1.221 eV, is taken away. The shares are from VASP's projections on the atoms.

| Spin | Band | Level (eV) | Filling | Atoms spanned | Largest shares |
|---|---|---|---|---|---|
| up | 345 | 0.21 | 1.00 | 5.5 | Br32 31%, Br19 27%, Br42 6% |
| up | 346 | 0.27 | 1.00 | 3 | Br73 41%, Br83 40%, Br18 3% |
| up | 347 | 0.30 | 1.00 | 7.6 | Br60 19%, Br73 19%, Br18 17% |
| up | 348 | 0.33 | 1.00 | 3 | Br18 42%, Br60 40%, Br73 3% |
| up | 349 | 0.45 | 1.00 | 5.6 | Br60 22%, Br18 22%, Br83 21% |
| up | 350 | 1.87 | 0.69 | 10 | Pb88 16%, Br19 12%, Br26 11% |
| up | 351 | 1.88 | 0.31 | 10 | Pb89 16%, Br55 12%, Br81 11% |
| down | 344 | 0.24 | 1.00 | 7.3 | Br26 31%, Br45 15%, Br32 10% |
| down | 345 | 0.25 | 1.00 | 5.4 | Br32 34%, Br19 25%, Br42 6% |
| down | 346 | 0.28 | 1.00 | 3.2 | Br83 40%, Br73 39%, Br82 3% |
| down | 347 | 0.31 | 1.00 | 8.1 | Br60 19%, Br18 18%, Br73 17% |
| down | 348 | 0.34 | 1.00 | 3.1 | Br18 41%, Br60 39%, Br19 4% |
| down | 349 | 0.46 | 1.00 | 5.7 | Br83 21%, Br60 21%, Br18 21% |
| down | 350 | 2.14 | 0.00 | 6.6 | Pb89 23%, Br55 16%, Br62 15% |

The defect, or an ion beside it, has given up one or more of the electrons that its nominal charge would keep. The orbital that holds the electron, or part of it, spans 10 atoms and lies near the conduction band's edge, so the electron has gone to the band. From this start the defect doesn't localise that carrier, so this isn't counted as a charge state of its own. The carrier is taken as free, which leaves out any weaker binding.

##### Charge −2

VASP printed this energy after each step of the relaxation, in eV, and then these last iterations.

```
   1 F= -.13784075E+04 E0= -.13784072E+04  d E =-.652117E-03  mag=     2.0078
   1 F= -.13787873E+04 E0= -.13787865E+04  d E =-.137879E+04  mag=     2.0724
   2 F= -.13793359E+04 E0= -.13793344E+04  d E =-.137934E+04  mag=     0.0428
   3 F= -.13793548E+04 E0= -.13793536E+04  d E =-.137935E+04  mag=     0.0110
   4 F= -.13796126E+04 E0= -.13796101E+04  d E =-.137961E+04  mag=    -0.0060
   5 F= -.13794369E+04 E0= -.13794369E+04  d E =-.137944E+04  mag=    -0.0038
   6 F= -.13798857E+04 E0= -.13798842E+04  d E =-.137989E+04  mag=    -0.0019
   7 F= -.13800403E+04 E0= -.13800403E+04  d E =-.138004E+04  mag=     0.0074
   8 F= -.13800962E+04 E0= -.13800960E+04  d E =-.138010E+04  mag=     0.0014
   9 F= -.13801300E+04 E0= -.13801292E+04  d E =-.138013E+04  mag=    -0.0014
  10 F= -.13801419E+04 E0= -.13801417E+04  d E =-.138014E+04  mag=     0.0011
  11 F= -.13801520E+04 E0= -.13801520E+04  d E =-.138015E+04  mag=    -0.0015
  12 F= -.13801592E+04 E0= -.13801592E+04  d E =-.138016E+04  mag=     0.0001
  13 F= -.13801643E+04 E0= -.13801643E+04  d E =-.138016E+04  mag=     0.0002
  14 F= -.13801672E+04 E0= -.13801672E+04  d E =-.138017E+04  mag=    -0.0010
  15 F= -.13801686E+04 E0= -.13801686E+04  d E =-.138017E+04  mag=     0.0003
  16 F= -.13801693E+04 E0= -.13801693E+04  d E =-.138017E+04  mag=    -0.0006
  17 F= -.13801701E+04 E0= -.13801701E+04  d E =-.138017E+04  mag=     0.0003
   1 F= -.13801705E+04 E0= -.13801705E+04  d E =-.235994E-17  mag=     0.0000

       N       E                     dE             d eps       ncg     rms          rms(c)
...
DAV:   7    -0.138017142033E+04    0.71819E-03   -0.58424E-03  1856   0.144E-01    0.120E-01
DAV:   8    -0.138017109068E+04    0.32965E-03   -0.15012E-03  1432   0.871E-02    0.121E-01
DAV:   9    -0.138017091048E+04    0.18020E-03   -0.79254E-04  1200   0.521E-02    0.791E-02
DAV:  10    -0.138017071444E+04    0.19604E-03   -0.30117E-04   920   0.518E-02    0.394E-02
DAV:  11    -0.138017051475E+04    0.19969E-03   -0.10644E-03  1456   0.748E-02    0.387E-02
DAV:  12    -0.138017051714E+04   -0.23904E-05   -0.77983E-04  1184   0.458E-02
   1 F= -.13801705E+04 E0= -.13801705E+04  d E =-.235994E-17  mag=     0.0000

  free  energy   TOTEN  =     -1380.17051714 eV
  energy  without entropy=    -1380.17051714  energy(sigma->0) =    -1380.17051714
```

It started from the perfect crystal's positions, with the bonds round one or two ions bent to hold the extra charge, slightly shaken. In 19 steps F fell by 1.76 eV, E0 ended at −1380.1705 eV, and the largest force ended at 0.027 eV/Å. The cell's moment is 0.00 μB. The relaxation and the second sampling of k took 144 min of wall time on 16 CPU cores.

Its atoms are Ti 1 to 11, Br 12 to 83, Sn 84 to 87 and Pb 88 to 89. These are the relaxed atoms nearest to the defect, and any others that moved far or hold much spin, with the moments that VASP found in their spheres.

| Atom | From the defect (Å) | Offset x, y, z (Å) | Moved (Å) | Moment (μB) |
|---|---|---|---|---|
| Br83 | 1.98 | 1.59 1.18 −0.19 | 0.79 | 0.00 |
| Br60 | 1.98 | −1.65 0.05 1.09 | 0.85 | −0.04 |
| Br73 | 2.00 | 1.66 −1.11 −0.06 | 0.84 | 0.01 |
| Br18 | 2.26 | −1.89 −0.26 −1.21 | 0.92 | −0.02 |
| Br81 | 4.33 | 1.54 −1.85 3.61 | 0.26 | 0.15 |
| Br64 | 4.48 | −1.24 3.83 −1.97 | 0.17 | 0.00 |
| Br71 | 4.51 | 1.29 −1.92 −3.88 | 0.15 | 0.00 |
| Br56 | 4.54 | −1.33 −3.89 1.92 | 0.15 | 0.00 |
| Br49 | 4.58 | 1.39 1.95 3.90 | 0.17 | 0.00 |
| Br66 | 4.59 | −1.38 3.95 1.89 | 0.08 | 0.00 |
| Br41 | 4.69 | 1.34 2.00 −4.02 | 0.07 | 0.00 |
| Br12 | 4.73 | −1.42 −4.11 −1.87 | 0.13 | 0.00 |
| Br82 | 4.81 | 4.37 0.09 2.02 | 0.21 | 0.00 |
| Br31 | 4.89 | −4.35 2.23 −0.04 | 0.32 | 0.00 |
| Br74 | 4.93 | 4.43 −0.04 −2.17 | 0.33 | 0.00 |
| Br19 | 5.31 | −3.56 −1.61 −3.59 | 0.66 | −0.15 |
| Br68 | 6.08 | −1.58 0.28 5.86 | 0.16 | 0.14 |
| Pb89 | 6.16 | 0.03 −1.90 5.86 | 0.08 | 0.14 |
| Br62 | 7.34 | −1.61 −4.06 5.91 | 0.15 | 0.15 |
| Pb88 | 8.05 | −5.30 −1.97 −5.72 | 0.29 | −0.14 |
| Br55 | 8.41 | 7.22 −1.97 −3.84 | 0.20 | 0.16 |
| Br32 | 9.13 | −6.98 0.12 −5.89 | 0.08 | −0.12 |
| Br45 | 9.19 | −3.94 −2.03 −8.04 | 0.09 | −0.13 |
| Br26 | 9.99 | −6.94 −4.12 −5.88 | 0.05 | −0.15 |

These pairs are much closer than any of their kind in the perfect crystal: Br–Br at 2.29 Å and Br–Br at 2.34 Å.

VASP's levels round the last filled one were these, in eV.

```
 spin component 1
 k-point     1 :       0.2300    0.2700    0.3330
  band No.  band energies     occupation
    345      -0.7771      1.00000
    346      -0.7690      1.00000
    347      -0.7526      1.00000
    348      -0.7341      1.00000
    349      -0.6698      1.00000
    350       0.5458      1.00000
    351       0.7866      0.00000
    352       1.4105      0.00000
    353       1.4901      0.00000
    354       1.5326      0.00000
    355       1.5351      0.00000
    356       1.5563      0.00000
 spin component 2
 k-point     1 :       0.2300    0.2700    0.3330
  band No.  band energies     occupation
    345      -0.7605      1.00000
    346      -0.7363      1.00000
    347      -0.7149      1.00000
    348      -0.6819      1.00000
    349      -0.6621      1.00000
    350       0.3241      1.00000
    351       1.0518      0.00000
    352       1.4168      0.00000
    353       1.4901      0.00000
    354       1.5331      0.00000
    355       1.5345      0.00000
    356       1.5573      0.00000
```

The mean potential at the atoms differs from the perfect cell's so that +0.042 eV is added to each, and the perfect cell's highest filled level, −1.221 eV, is taken away. The shares are from VASP's projections on the atoms.

| Spin | Band | Level (eV) | Filling | Atoms spanned | Largest shares |
|---|---|---|---|---|---|
| up | 345 | 0.49 | 1.00 | 10 | Br68 21%, Br81 16%, Br62 11% |
| up | 346 | 0.49 | 1.00 | 5.4 | Br26 36%, Br45 18%, Br32 10% |
| up | 347 | 0.51 | 1.00 | 8.1 | Br55 25%, Br68 17%, Br60 10% |
| up | 348 | 0.53 | 1.00 | 9 | Br18 18%, Br60 18%, Br19 13% |
| up | 349 | 0.59 | 1.00 | 5.9 | Br18 27%, Br60 25%, Br19 15% |
| up | 350 | 1.81 | 1.00 | 5.6 | Pb89 23%, Br55 18%, Br62 18% |
| up | 351 | 2.05 | 0.00 | 6.6 | Pb88 21%, Br26 17%, Br19 17% |
| down | 345 | 0.50 | 1.00 | 8.3 | Br18 20%, Br60 18%, Br19 14% |
| down | 346 | 0.53 | 1.00 | 4.2 | Br62 42%, Br81 23%, Br68 6% |
| down | 347 | 0.55 | 1.00 | 5.6 | Br68 27%, Br62 23%, Br55 21% |
| down | 348 | 0.58 | 1.00 | 6.6 | Br68 29%, Br81 18%, Br55 17% |
| down | 349 | 0.60 | 1.00 | 5.9 | Br55 33%, Br81 20%, Br73 8% |
| down | 350 | 1.59 | 1.00 | 6.3 | Pb88 22%, Br19 18%, Br26 18% |
| down | 351 | 2.31 | 0.00 | 6 | Pb89 22%, Br55 18%, Br62 17% |

The defect, or an ion beside it, has given up one or more of the electrons that its nominal charge would keep. The orbital that holds the electron, or part of it, spans 5.6 atoms and lies near the conduction band's edge, so the electron has gone to the band. From this start the defect doesn't localise that carrier, so this isn't counted as a charge state of its own. The carrier is taken as free, which leaves out any weaker binding.

##### Charge −3

VASP printed this energy after each step of the relaxation, in eV, and then these last iterations.

```
   1 F= -.13773228E+04 E0= -.13773216E+04  d E =-.235052E-02  mag=     1.0000
   1 F= -.13777531E+04 E0= -.13777515E+04  d E =-.137775E+04  mag=     0.8883
   2 F= -.13781616E+04 E0= -.13781561E+04  d E =-.137816E+04  mag=    -0.2097
   3 F= -.13782323E+04 E0= -.13782282E+04  d E =-.137823E+04  mag=    -0.5869
   4 F= -.13784952E+04 E0= -.13784904E+04  d E =-.137850E+04  mag=    -0.4295
   5 F= -.13787510E+04 E0= -.13787483E+04  d E =-.137875E+04  mag=    -0.7725
   6 F= -.13788815E+04 E0= -.13788779E+04  d E =-.137888E+04  mag=    -0.6562
   7 F= -.13788902E+04 E0= -.13788865E+04  d E =-.137889E+04  mag=    -0.6481
   8 F= -.13789730E+04 E0= -.13789696E+04  d E =-.137897E+04  mag=    -0.7158
   9 F= -.13789641E+04 E0= -.13789622E+04  d E =-.137896E+04  mag=    -0.8580
  10 F= -.13790044E+04 E0= -.13790026E+04  d E =-.137900E+04  mag=    -0.8747
  11 F= -.13790281E+04 E0= -.13790261E+04  d E =-.137903E+04  mag=    -0.8515
  12 F= -.13790116E+04 E0= -.13790095E+04  d E =-.137901E+04  mag=    -0.8392
  13 F= -.13783204E+04 E0= -.13783168E+04  d E =-.137832E+04  mag=    -0.6554
  14 F= -.13789798E+04 E0= -.13789776E+04  d E =-.137898E+04  mag=    -0.8347
  15 F= -.13790302E+04 E0= -.13790279E+04  d E =-.137903E+04  mag=    -0.8204
  16 F= -.13789794E+04 E0= -.13789784E+04  d E =-.137898E+04  mag=    -0.9401
  17 F= -.13790449E+04 E0= -.13790439E+04  d E =-.137904E+04  mag=    -0.9315
  18 F= -.13790395E+04 E0= -.13790388E+04  d E =-.137904E+04  mag=    -0.9826
  19 F= -.13790375E+04 E0= -.13790370E+04  d E =-.137904E+04  mag=    -0.9990
  20 F= -.13790515E+04 E0= -.13790512E+04  d E =-.137905E+04  mag=    -0.9830
  21 F= -.13790554E+04 E0= -.13790551E+04  d E =-.137906E+04  mag=    -0.9946
  22 F= -.13790612E+04 E0= -.13790611E+04  d E =-.137906E+04  mag=    -0.9987
  23 F= -.13790607E+04 E0= -.13790607E+04  d E =-.137906E+04  mag=    -0.9992
  24 F= -.13790636E+04 E0= -.13790635E+04  d E =-.137906E+04  mag=    -0.9993
  25 F= -.13790643E+04 E0= -.13790643E+04  d E =-.137906E+04  mag=    -0.9995
  26 F= -.13790650E+04 E0= -.13790649E+04  d E =-.137906E+04  mag=    -0.9994
  27 F= -.13790648E+04 E0= -.13790647E+04  d E =-.137906E+04  mag=    -0.9995
  28 F= -.13790657E+04 E0= -.13790656E+04  d E =-.137907E+04  mag=    -0.9998
  29 F= -.13790657E+04 E0= -.13790657E+04  d E =-.137907E+04  mag=    -0.9999
   1 F= -.13790670E+04 E0= -.13790669E+04  d E =-.708048E-04  mag=    -0.9999

       N       E                     dE             d eps       ncg     rms          rms(c)
DAV:   1    -0.137906696798E+04   -0.13791E+04   -0.30074E-04   824   0.335E-02    0.260E-02
DAV:   2    -0.137906697528E+04   -0.72952E-05   -0.79893E-05   760   0.210E-02    0.168E-02
DAV:   3    -0.137906697845E+04   -0.31670E-05   -0.32704E-05   752   0.130E-02
   1 F= -.13790670E+04 E0= -.13790669E+04  d E =-.708048E-04  mag=    -0.9999

  free  energy   TOTEN  =     -1379.06697845 eV
  energy  without entropy=    -1379.06690764  energy(sigma->0) =    -1379.06694304
```

It has 1 hole more than the nominal charges would give. It started from the perfect crystal's positions, with the bonds round one or two ions bent to hold the extra charge, slightly shaken. In 31 steps F fell by 1.74 eV, E0 ended at −1379.0669 eV, and the largest force ended at 0.053 eV/Å. The cell's moment is −1.00 μB. The relaxation and the second sampling of k took 299 min of wall time on 16 CPU cores.

Its atoms are Ti 1 to 11, Br 12 to 83, Sn 84 to 87 and Pb 88 to 89. These are the relaxed atoms nearest to the defect, and any others that moved far or hold much spin, with the moments that VASP found in their spheres.

| Atom | From the defect (Å) | Offset x, y, z (Å) | Moved (Å) | Moment (μB) |
|---|---|---|---|---|
| Br60 | 1.89 | −1.49 −0.06 1.16 | 0.72 | −0.01 |
| Br18 | 1.94 | −1.57 −0.13 −1.13 | 0.82 | −0.01 |
| Br73 | 2.25 | 1.85 −1.27 0.03 | 0.78 | 0.28 |
| Br83 | 2.35 | 1.73 1.59 0.00 | 0.52 | 0.35 |
| Br81 | 4.11 | 1.38 −1.81 3.42 | 0.44 | −0.18 |
| Br71 | 4.49 | 1.34 −1.90 −3.84 | 0.14 | 0.00 |
| Br64 | 4.54 | −1.30 3.89 −1.96 | 0.12 | 0.00 |
| Br66 | 4.56 | −1.41 3.90 1.90 | 0.07 | 0.00 |
| Br41 | 4.56 | 1.29 1.97 −3.91 | 0.08 | 0.00 |
| Br56 | 4.59 | −1.35 −3.96 1.89 | 0.09 | 0.00 |
| Br49 | 4.61 | 1.40 1.92 3.96 | 0.15 | 0.00 |
| Br12 | 4.72 | −1.41 −4.08 −1.89 | 0.12 | 0.00 |
| Br17 | 4.78 | −4.28 −2.13 0.05 | 0.17 | 0.00 |
| Br82 | 4.78 | 4.33 0.11 2.03 | 0.19 | 0.00 |
| Br19 | 5.54 | −3.76 −1.81 −3.65 | 0.40 | −0.17 |
| Br68 | 6.09 | −1.60 0.24 5.87 | 0.14 | −0.11 |
| Pb89 | 6.11 | 0.09 −1.89 5.81 | 0.15 | −0.12 |
| Br62 | 7.31 | −1.61 −4.03 5.88 | 0.15 | −0.12 |
| Pb88 | 8.19 | −5.41 −1.99 −5.82 | 0.16 | −0.14 |
| Br55 | 8.39 | 7.21 −1.97 −3.81 | 0.21 | −0.15 |
| Br32 | 9.17 | −7.05 0.17 −5.87 | 0.14 | −0.14 |
| Br45 | 9.22 | −3.93 −2.04 −8.09 | 0.13 | −0.14 |
| Br26 | 10.08 | −7.02 −4.17 −5.92 | 0.08 | −0.15 |

These pairs are much closer than any of their kind in the perfect crystal: Br–Br at 2.30 Å and Br–Br at 2.86 Å.

VASP's levels round the last filled one were these, in eV.

```
 spin component 1
 k-point     1 :       0.2300    0.2700    0.3330
  band No.  band energies     occupation
    345      -0.6043      1.00000
    346      -0.3537      1.00000
    347      -0.2126      1.00000
    348       0.1443      1.00000
    349       0.2323      1.00000
    350       0.7410      0.99931
    351       0.8313      0.00072
    352       1.1332      0.00000
    353       1.3726      0.00000
    354       1.4146      0.00000
    355       1.4350      0.00000
    356       1.4561      0.00000
 spin component 2
 k-point     1 :       0.2300    0.2700    0.3330
  band No.  band energies     occupation
    346      -0.2238      1.00000
    347      -0.1315      1.00000
    348       0.2816      1.00000
    349       0.3169      1.00000
    350       0.3308      1.00000
    351       0.7296      0.99997
    352       1.3683      0.00000
    353       1.4065      0.00000
    354       1.4322      0.00000
    355       1.4507      0.00000
    356       1.4680      0.00000
    357       1.4784      0.00000
```

The mean potential at the atoms differs from the perfect cell's so that +0.028 eV is added to each, and the perfect cell's highest filled level, −1.221 eV, is taken away. The shares are from VASP's projections on the atoms.

| Spin | Band | Level (eV) | Filling | Atoms spanned | Largest shares |
|---|---|---|---|---|---|
| up | 345 | 0.65 | 1.00 | 6.1 | Br68 26%, Br81 21%, Br60 15% |
| up | 346 | 0.90 | 1.00 | 3.3 | Br83 40%, Br73 36%, Br18 8% |
| up | 347 | 1.04 | 1.00 | 4.4 | Br83 36%, Br73 28%, Br60 8% |
| up | 348 | 1.39 | 1.00 | 2.3 | Br83 47%, Br73 45% |
| up | 349 | 1.48 | 1.00 | 3 | Br83 41%, Br73 41%, Br55 3% |
| up | 350 | 1.99 | 1.00 | 2.2 | Br73 48%, Br83 47% |
| up | 351 | 2.08 | 0.00 | 5.8 | Pb88 23%, Br19 19%, Br26 18% |
| down | 346 | 1.03 | 1.00 | 3.5 | Br73 40%, Br83 34%, Br18 8% |
| down | 347 | 1.12 | 1.00 | 3.7 | Br73 43%, Br83 28%, Br60 7% |
| down | 348 | 1.53 | 1.00 | 3.6 | Br83 47%, Br73 22%, Br55 5% |
| down | 349 | 1.57 | 1.00 | 2.7 | Br83 50%, Br73 34% |
| down | 350 | 1.58 | 1.00 | 6.5 | Pb88 21%, Br19 18%, Br26 17% |
| down | 351 | 1.98 | 1.00 | 6.9 | Br81 19%, Br73 18%, Pb89 17% |
| down | 352 | 2.62 | 0.00 | 3.3 | Ti6 53%, Ti5 10%, Ti2 8% |

VASP's potentials at the atoms were these, in eV.

```
       1 -62.7960       2 -62.8208       3 -62.4276       4 -62.7429       5 -62.8154
       6 -62.8634       7 -62.5842       8 -62.4717       9 -62.7009      10 -62.7477
      11 -62.6578      12 -69.9768      13 -70.2133      14 -70.0352      15 -70.1785
      16 -70.0101      17 -70.1525      18 -70.2632      19 -68.9115      20 -70.0631
      21 -70.1134      22 -70.1674      23 -70.0122      24 -70.1176      25 -70.0601
      26 -68.8818      27 -70.1656      28 -70.2097      29 -69.7877      30 -70.2387
      31 -70.1446      32 -68.8851      33 -70.0496      34 -70.1380      35 -70.0882
      36 -70.2001      37 -70.1439      38 -70.1253      39 -69.8551      40 -69.8756
      41 -69.9528      42 -70.0364      43 -70.0604      44 -69.8029      45 -68.9043
      46 -70.0512      47 -70.1679      48 -70.0677      49 -69.9533      50 -70.0789
      51 -69.9665      52 -69.8117      53 -69.9113      54 -70.1274      55 -68.5501
      56 -70.0176      57 -69.8194      58 -69.9937      59 -70.1957      60 -70.2417
      61 -70.0134      62 -68.5831      63 -69.9049      64 -69.9813      65 -69.9817
      66 -69.9971      67 -69.8717      68 -68.5597      69 -70.0932      70 -69.8625
      71 -69.9627      72 -70.0008      73 -68.0714      74 -69.7638      75 -70.0212
      76 -70.1438      77 -70.1919      78 -70.0888      79 -70.0245      80 -70.1659
      81 -68.6750      82 -69.7883      83 -67.9572      84-113.1170      85-113.2225
      86-113.3330      87-113.1330      88-102.5123      89-102.1784
```

The point-charge model gives +2.914 eV for the images. Beyond 6.55 Å the 54 far atoms' potentials differ from the model's by −0.292 V, with a scatter of 0.447 V. So E_corr = 2.914 − (−3)(−0.292) = +2.039 eV.

E_defect − E_perfect = −1379.0669 − (−1401.6158) = 22.549 eV.

With the second sampling of k the same atoms gave this.

```
   1 F= -.13790668E+04 E0= -.13790668E+04  d E =-.522132E-04  mag=    -1.0000
```

There the difference is −1379.0668 − (−1401.6177) = 22.551 eV. The error bar is √(0.002² + 1.341² + 0.002²), which is rounded to 1.34 eV.

Against the pure elements, with E_F = 0, E_f = 22.549 + (2.039) + (−12.697) + (−3)(−1.643) = 16.82 ± 1.34 eV. It becomes 16.82 + (−6.65) = 10.17 eV when fixed by the rival phases.

##### Charge −4

VASP printed this energy after each step of the relaxation, in eV, and then these last iterations.

```
   1 F= -.13757468E+04 E0= -.13757404E+04  d E =-.126406E-01
   1 F= -.13765427E+04 E0= -.13765332E+04  d E =-.137654E+04
   2 F= -.13767620E+04 E0= -.13767548E+04  d E =-.137676E+04
   3 F= -.13771602E+04 E0= -.13771557E+04  d E =-.137716E+04
   4 F= -.13774234E+04 E0= -.13774234E+04  d E =-.137742E+04
   5 F= -.13774256E+04 E0= -.13774256E+04  d E =-.137743E+04
   6 F= -.13779082E+04 E0= -.13779082E+04  d E =-.137791E+04
   7 F= -.13782660E+04 E0= -.13782660E+04  d E =-.137827E+04
   8 F= -.13785699E+04 E0= -.13785699E+04  d E =-.137857E+04
   9 F= -.13785836E+04 E0= -.13785836E+04  d E =-.137858E+04
  10 F= -.13787821E+04 E0= -.13787821E+04  d E =-.137878E+04
  11 F= -.13788274E+04 E0= -.13788274E+04  d E =-.137883E+04
  12 F= -.13788660E+04 E0= -.13788660E+04  d E =-.137887E+04
  13 F= -.13788714E+04 E0= -.13788714E+04  d E =-.137887E+04
  14 F= -.13789024E+04 E0= -.13789024E+04  d E =-.137890E+04
  15 F= -.13789156E+04 E0= -.13789156E+04  d E =-.137892E+04
  16 F= -.13789364E+04 E0= -.13789364E+04  d E =-.137894E+04
  17 F= -.13790121E+04 E0= -.13790121E+04  d E =-.137901E+04
  18 F= -.13791218E+04 E0= -.13791218E+04  d E =-.137912E+04
  19 F= -.13790254E+04 E0= -.13790254E+04  d E =-.137903E+04
  20 F= -.13792451E+04 E0= -.13792451E+04  d E =-.137925E+04
  21 F= -.13793213E+04 E0= -.13793213E+04  d E =-.137932E+04
  22 F= -.13794583E+04 E0= -.13794583E+04  d E =-.137946E+04
  23 F= -.13795732E+04 E0= -.13795732E+04  d E =-.137957E+04
  24 F= -.13796493E+04 E0= -.13796493E+04  d E =-.137965E+04
  25 F= -.13796958E+04 E0= -.13796958E+04  d E =-.137970E+04
  26 F= -.13797328E+04 E0= -.13797328E+04  d E =-.137973E+04
  27 F= -.13797438E+04 E0= -.13797438E+04  d E =-.137974E+04
  28 F= -.13797624E+04 E0= -.13797624E+04  d E =-.137976E+04
  29 F= -.13797683E+04 E0= -.13797683E+04  d E =-.137977E+04
  30 F= -.13797790E+04 E0= -.13797790E+04  d E =-.137978E+04
  31 F= -.13797847E+04 E0= -.13797847E+04  d E =-.137978E+04
  32 F= -.13797886E+04 E0= -.13797886E+04  d E =-.137979E+04
  33 F= -.13797904E+04 E0= -.13797904E+04  d E =-.137979E+04
  34 F= -.13797943E+04 E0= -.13797943E+04  d E =-.137979E+04
  35 F= -.13797953E+04 E0= -.13797953E+04  d E =-.137980E+04
  36 F= -.13797961E+04 E0= -.13797961E+04  d E =-.137980E+04
  37 F= -.13797982E+04 E0= -.13797982E+04  d E =-.137980E+04
  38 F= -.13797978E+04 E0= -.13797978E+04  d E =-.137980E+04
  39 F= -.13798003E+04 E0= -.13798003E+04  d E =-.137980E+04
  40 F= -.13798014E+04 E0= -.13798014E+04  d E =-.137980E+04
  41 F= -.13798022E+04 E0= -.13798022E+04  d E =-.137980E+04
  42 F= -.13798028E+04 E0= -.13798028E+04  d E =-.137980E+04
  43 F= -.13798028E+04 E0= -.13798028E+04  d E =-.137980E+04
  44 F= -.13798032E+04 E0= -.13798032E+04  d E =-.137980E+04
   1 F= -.13798041E+04 E0= -.13798041E+04  d E =-.347396E-37

       N       E                     dE             d eps       ncg     rms          rms(c)
DAV:   1    -0.137980412238E+04   -0.13798E+04   -0.33811E-04   424   0.349E-02    0.211E-02
DAV:   2    -0.137980413061E+04   -0.82239E-05   -0.86638E-05   376   0.197E-02    0.171E-02
DAV:   3    -0.137980413429E+04   -0.36821E-05   -0.36106E-05   376   0.137E-02
   1 F= -.13798041E+04 E0= -.13798041E+04  d E =-.347396E-37

  free  energy   TOTEN  =     -1379.80413429 eV
  energy  without entropy=    -1379.80413429  energy(sigma->0) =    -1379.80413429
```

At this charge every ion could keep its nominal one. It started from the perfect crystal's positions, slightly shaken. In 46 steps F fell by 4.06 eV, E0 ended at −1379.8041 eV, and the largest force ended at 0.059 eV/Å. Its electrons are even in number, and this run had no unpaired spins. The relaxation and the second sampling of k took 262 min of wall time on 16 CPU cores.

Its atoms are Ti 1 to 11, Br 12 to 83, Sn 84 to 87 and Pb 88 to 89. These are the relaxed atoms nearest to the defect, and any others that moved far.

| Atom | From the defect (Å) | Offset x, y, z (Å) | Moved (Å) |
|---|---|---|---|
| Br18 | 1.71 | −1.55 −0.37 −0.61 | 1.39 |
| Br60 | 2.32 | −1.55 0.13 1.73 | 0.27 |
| Br73 | 2.60 | 1.72 −1.88 0.48 | 0.61 |
| Br83 | 3.16 | 1.36 2.67 1.00 | 1.29 |
| Br81 | 3.76 | 1.32 −1.92 2.95 | 0.85 |
| Br19 | 4.07 | −2.13 −1.22 −3.24 | 2.16 |
| Br71 | 4.25 | 1.41 −1.81 −3.58 | 0.44 |
| Br74 | 4.45 | 4.06 0.10 −1.83 | 0.23 |
| Br64 | 4.64 | −1.28 3.97 −2.04 | 0.08 |
| Br41 | 4.65 | 1.25 1.98 −4.01 | 0.07 |
| Br31 | 4.73 | −4.23 2.10 −0.15 | 0.16 |
| Br56 | 4.76 | −1.54 −4.04 1.99 | 0.21 |
| Sn84 | 4.76 | 0.23 3.53 3.19 | 0.89 |
| Br82 | 4.80 | 4.33 0.12 2.06 | 0.21 |
| Br66 | 4.82 | −1.78 4.13 1.74 | 0.45 |
| Br49 | 4.95 | 1.53 1.70 4.39 | 0.53 |
| Br12 | 5.00 | −1.71 −4.38 −1.70 | 0.54 |
| Sn87 | 5.02 | −0.48 −3.42 −3.65 | 0.85 |
| Pb89 | 5.85 | 0.20 −1.88 5.54 | 0.40 |
| Br14 | 6.36 | 4.46 4.03 2.07 | 0.34 |
| Br16 | 6.43 | −1.37 0.17 −6.28 | 0.31 |
| Br72 | 6.63 | −1.29 3.80 5.28 | 0.66 |
| Br61 | 6.78 | 1.04 −5.47 −3.87 | 0.67 |
| Br23 | 6.88 | 1.51 5.64 3.64 | 0.49 |

These pairs are much closer than any of their kind in the perfect crystal: Br–Br at 2.39 Å, Br–Br at 2.50 Å and Br–Br at 2.82 Å.

VASP's levels round the last filled one were these, in eV.

```
 k-point     1 :       0.2300    0.2700    0.3330
  band No.  band energies     occupation
    346      -0.4095      2.00000
    347      -0.3920      2.00000
    348      -0.3819      2.00000
    349      -0.3217      2.00000
    350      -0.2935      2.00000
    351      -0.1415      2.00000
    352       1.3057      0.00000
    353       1.3325      0.00000
    354       1.3627      0.00000
    355       1.3816      0.00000
    356       1.3926      0.00000
    357       1.4252      0.00000
```

The mean potential at the atoms differs from the perfect cell's so that +0.008 eV is added to each, and the perfect cell's highest filled level, −1.221 eV, is taken away. The shares are from VASP's projections on the atoms.

| Band | Level (eV) | Filling | Atoms spanned | Largest shares |
|---|---|---|---|---|
| 346 | 0.82 | 1.00 | 5.2 | Br26 37%, Br45 19%, Br32 11% |
| 347 | 0.84 | 1.00 | 7.5 | Br26 25%, Br32 23%, Br18 6% |
| 348 | 0.85 | 1.00 | 7.6 | Br26 23%, Br45 22%, Br32 14% |
| 349 | 0.91 | 1.00 | 5.7 | Br83 30%, Br49 18%, Br72 17% |
| 350 | 0.93 | 1.00 | 8.5 | Br73 22%, Br18 14%, Br81 13% |
| 351 | 1.09 | 1.00 | 5 | Br26 25%, Br32 24%, Br45 22% |
| 352 | 2.53 | 0.00 | 4.6 | Ti6 33%, Ti5 26%, Ti1 19% |

VASP's potentials at the atoms were these, in eV.

```
       1 -62.8755       2 -62.8327       3 -62.6447       4 -62.7155       5 -62.9264
       6 -62.8924       7 -62.5760       8 -62.7518       9 -62.5988      10 -62.7442
      11 -62.7058      12 -69.6010      13 -70.2423      14 -70.0763      15 -70.2489
      16 -69.9971      17 -70.2353      18 -70.0227      19 -69.3176      20 -70.0240
      21 -70.1585      22 -70.2016      23 -69.1932      24 -70.2228      25 -70.0830
      26 -68.1848      27 -70.2623      28 -70.2836      29 -69.9644      30 -70.2923
      31 -70.1680      32 -68.2312      33 -70.0299      34 -70.2663      35 -70.1475
      36 -70.2187      37 -70.2474      38 -70.2042      39 -70.0403      40 -69.8900
      41 -70.0068      42 -69.6965      43 -70.0541      44 -70.0921      45 -68.2645
      46 -70.0085      47 -70.2954      48 -70.1408      49 -69.0745      50 -70.1063
      51 -70.0177      52 -70.0309      53 -69.9797      54 -70.2536      55 -68.7473
      56 -70.0347      57 -70.0542      58 -70.0502      59 -70.2323      60 -69.5397
      61 -69.0440      62 -68.6205      63 -69.9430      64 -70.0124      65 -69.9142
      66 -69.0609      67 -70.1452      68 -68.6608      69 -70.1301      70 -69.8893
      71 -69.5819      72 -68.7025      73 -69.2285      74 -70.0645      75 -69.9277
      76 -70.2320      77 -70.2425      78 -70.1413      79 -70.0264      80 -70.1918
      81 -70.0753      82 -69.9917      83 -68.7084      84-112.3811      85-113.2700
      86-113.3684      87-112.7702      88-102.0006      89-102.4265
```

Br26, 10.1 Å away, lies 2.1 V from the far atoms' median. So the alignment leaves out Br26 and Pb88. Br32, 9.1 Å away, lies 2.0 V from the far atoms' median. So the alignment leaves out Br32. Br45, 9.3 Å away, lies 2.0 V from the far atoms' median. So the alignment leaves out Br45.

The point-charge model gives +5.180 eV for the images. Beyond 6.55 Å the 50 remaining far atoms' potentials differ from the model's by −0.321 V, with a scatter of 0.328 V. So E_corr = 5.180 − (−4)(−0.321) = +3.897 eV.

E_defect − E_perfect = −1379.8041 − (−1401.6158) = 21.812 eV.

With the second sampling of k the same atoms gave this.

```
   1 F= -.13798079E+04 E0= -.13798079E+04  d E =-.755517E-42
```

There the difference is −1379.8079 − (−1401.6177) = 21.810 eV. The error bar is √(0.002² + 1.311² + 0.003²), which is rounded to 1.31 eV.

Against the pure elements, with E_F = 0, E_f = 21.812 + (3.897) + (−12.697) + (−4)(−1.643) = 19.58 ± 1.31 eV. It becomes 19.58 + (−6.65) = 12.93 eV when fixed by the rival phases.

##### Its transition levels

Of these states, that at 0 is lowest for every Fermi level in the gap.

#### The Ti interstitial, from void 5

##### Charge +4

VASP printed this energy after each step of the relaxation, in eV, and then these last iterations.

```
   1 F= -.14169591E+04 E0= -.14169436E+04  d E =-.310154E-01
   1 F= -.14171061E+04 E0= -.14170916E+04  d E =-.141711E+04
   2 F= -.14172675E+04 E0= -.14172527E+04  d E =-.141727E+04
   3 F= -.14172957E+04 E0= -.14172808E+04  d E =-.141730E+04
   4 F= -.14173141E+04 E0= -.14172993E+04  d E =-.141731E+04
   5 F= -.14173216E+04 E0= -.14173069E+04  d E =-.141732E+04
   6 F= -.14173261E+04 E0= -.14173116E+04  d E =-.141733E+04
   7 F= -.14173287E+04 E0= -.14173142E+04  d E =-.141733E+04
   8 F= -.14173300E+04 E0= -.14173155E+04  d E =-.141733E+04
   1 F= -.14173307E+04 E0= -.14173163E+04  d E =-.287977E-01
   1 F= -.14173320E+04 E0= -.14173175E+04  d E =-.289342E-01

       N       E                     dE             d eps       ncg     rms          rms(c)
...
DAV:   8    -0.141733624500E+04   -0.22406E-02   -0.12398E-01   880   0.336E-01    0.814E-01
DAV:   9    -0.141733350801E+04    0.27370E-02   -0.11522E-01   720   0.242E-01    0.586E-01
DAV:  10    -0.141733252905E+04    0.97897E-03   -0.79413E-02   736   0.221E-01    0.333E-01
DAV:  11    -0.141733205361E+04    0.47544E-03   -0.10986E-02   800   0.150E-01    0.146E-01
DAV:  12    -0.141733198082E+04    0.72789E-04   -0.37518E-03   760   0.899E-02    0.104E-01
DAV:  13    -0.141733199884E+04   -0.18015E-04   -0.61104E-04   456   0.537E-02
   1 F= -.14173320E+04 E0= -.14173175E+04  d E =-.289342E-01

  free  energy   TOTEN  =     -1417.33199884 eV
  energy  without entropy=    -1417.30306459  energy(sigma->0) =    -1417.31753172
```

It started from PET-MAD's structure, slightly shaken. In 11 steps F fell by 0.37 eV, E0 ended at −1417.3175 eV, and the largest force ended at 0.032 eV/Å. Its electrons are even in number, and this run had no unpaired spins. The relaxation and the second sampling of k took 83 min of wall time on 16 CPU cores.

Its atoms are Ti 1 to 13, Br 14 to 85, Sn 86 to 89 and Pb 90 to 91. These are the relaxed atoms nearest to the defect, and any others that moved far.

| Atom | From the defect (Å) | Offset x, y, z (Å) | Moved (Å) |
|---|---|---|---|
| Ti13 (the defect's) | 0.00 | 0.00 0.00 0.00 |  |
| Br70 | 2.30 | −0.16 1.73 1.51 | 0.32 |
| Br64 | 2.40 | −0.26 −1.86 1.49 | 0.52 |
| Br83 | 2.41 | 2.39 −0.09 −0.25 | 0.44 |
| Br62 | 2.71 | −0.16 1.64 −2.15 | 0.20 |
| Br67 | 2.72 | −2.68 −0.17 −0.41 | 0.23 |
| Br58 | 2.99 | −0.12 −2.06 −2.17 | 0.25 |
| Pb91 | 3.98 | 2.73 −1.83 2.24 | 2.22 |
| Ti9 | 4.52 | −4.12 1.83 −0.29 | 0.09 |
| Ti11 | 4.63 | 1.34 1.68 −4.10 | 0.08 |
| Br51 | 4.66 | 2.76 3.75 −0.13 | 0.08 |
| Br73 | 4.69 | −2.81 −0.12 3.75 | 0.04 |
| Br77 | 4.73 | −2.86 3.76 −0.29 | 0.09 |
| Br57 | 4.75 | 2.75 0.29 3.86 | 0.47 |
| Br53 | 6.60 | 2.89 −4.37 4.00 | 0.36 |

VASP's levels round the last filled one were these, in eV.

```
 k-point     1 :       0.2300    0.2700    0.3330
  band No.  band energies     occupation
    352      -1.1508      2.00000
    353      -1.1272      1.99999
    354      -1.1224      1.99996
    355      -1.0930      1.95634
    356      -1.0805      1.74104
    357      -1.0708      1.34361
    358      -1.0638      0.95906
    359       0.5191      0.00000
    360       0.6310      0.00000
    361       0.7228      0.00000
    362       0.8680      0.00000
    363       1.2373      0.00000
```

The mean potential at the atoms differs from the perfect cell's so that −0.010 eV is added to each, and the perfect cell's highest filled level, −1.221 eV, is taken away. The shares are from VASP's projections on the atoms.

| Band | Level (eV) | Filling | Atoms spanned | Largest shares |
|---|---|---|---|---|
| 355 | 0.12 | 0.98 | 31.2 | Br36 6%, Br79 6%, Br39 5% |
| 356 | 0.13 | 0.87 | 33.2 | Br57 8%, Br79 5%, Br49 5% |
| 357 | 0.14 | 0.67 | 30.7 | Br57 10%, Br59 6%, Br34 4% |
| 358 | 0.15 | 0.48 | 36.4 | Br57 8%, Br59 5%, Br45 4% |
| 359 | 1.73 | 0.00 | 1.5 | Ti13 82%, Br64 5%, Br83 4% |
| 360 | 1.84 | 0.00 | 1.6 | Ti13 79%, Br70 8%, Ti9 4% |

The defect, or an ion beside it, has taken one or more electrons from the host, each of which leaves a hole. The orbital that holds the hole, or part of it, spans 30.7 atoms and lies near the valence band's edge, so the hole has gone to the band. From this start the defect doesn't localise that carrier, so this isn't counted as a charge state of its own. The carrier is taken as free, which leaves out any weaker binding.

##### Charge +3

VASP printed this energy after each step of the relaxation, in eV, and then these last iterations.

```
   1 F= -.14176027E+04 E0= -.14175962E+04  d E =-.129777E-01  mag=     1.0049
   1 F= -.14180783E+04 E0= -.14180722E+04  d E =-.122406E-01  mag=     0.9974
   1 F= -.14182656E+04 E0= -.14182600E+04  d E =-.112136E-01  mag=     1.0055
   1 F= -.14183182E+04 E0= -.14183123E+04  d E =-.118438E-01  mag=     0.9994
   1 F= -.14183611E+04 E0= -.14183551E+04  d E =-.120219E-01  mag=     1.0036
   1 F= -.14183730E+04 E0= -.14183670E+04  d E =-.119691E-01  mag=     1.0137
   1 F= -.14183784E+04 E0= -.14183725E+04  d E =-.117945E-01  mag=     1.0051
   1 F= -.14183817E+04 E0= -.14183757E+04  d E =-.118576E-01  mag=     1.0011
   1 F= -.14183838E+04 E0= -.14183778E+04  d E =-.118952E-01  mag=     1.0013

       N       E                     dE             d eps       ncg     rms          rms(c)
...
DAV:   6    -0.141839252960E+04   -0.68546E-02   -0.17627E-01  1880   0.452E-01    0.105E+00
DAV:   7    -0.141838178011E+04    0.10749E-01   -0.31222E-02  1792   0.323E-01    0.407E-01
DAV:   8    -0.141838496782E+04   -0.31877E-02   -0.11114E-02  1920   0.209E-01    0.253E-01
DAV:   9    -0.141838456435E+04    0.40346E-03   -0.60074E-03  1872   0.146E-01    0.268E-01
DAV:  10    -0.141838375069E+04    0.81367E-03   -0.34853E-03  1776   0.961E-02    0.830E-02
DAV:  11    -0.141838379726E+04   -0.46570E-04   -0.99013E-04  1320   0.671E-02
   1 F= -.14183838E+04 E0= -.14183778E+04  d E =-.118952E-01  mag=     1.0013

  free  energy   TOTEN  =     -1418.38379726 eV
  energy  without entropy=    -1418.37190207  energy(sigma->0) =    -1418.37784966
```

It has 1 electron more than the nominal charges would give. It started from PET-MAD's structure, with the bonds round one or two ions bent to hold the extra charge, slightly shaken. In 9 steps F fell by 0.78 eV, E0 ended at −1418.3779 eV, and the largest force ended at 0.051 eV/Å. The cell's moment is 1.00 μB. The relaxation and the second sampling of k took 313 min of wall time on 16 CPU cores.

Its atoms are Ti 1 to 13, Br 14 to 85, Sn 86 to 89 and Pb 90 to 91. These are the relaxed atoms nearest to the defect, and any others that moved far or hold much spin, with the moments that VASP found in their spheres.

| Atom | From the defect (Å) | Offset x, y, z (Å) | Moved (Å) | Moment (μB) |
|---|---|---|---|---|
| Ti13 (the defect's) | 0.00 | 0.00 0.00 0.00 |  | 0.00 |
| Br70 | 2.30 | −0.16 1.73 1.50 | 0.33 | 0.00 |
| Br64 | 2.39 | −0.27 −1.86 1.48 | 0.53 | 0.00 |
| Br83 | 2.40 | 2.39 −0.08 −0.25 | 0.44 | 0.00 |
| Br62 | 2.71 | −0.16 1.63 −2.16 | 0.19 | 0.00 |
| Br67 | 2.72 | −2.69 −0.17 −0.42 | 0.25 | 0.00 |
| Br58 | 3.00 | −0.11 −2.07 −2.17 | 0.24 | 0.00 |
| Pb91 | 3.99 | 2.74 −1.84 2.24 | 2.23 | 0.00 |
| Ti9 | 4.52 | −4.12 1.82 −0.29 | 0.10 | 0.00 |
| Ti11 | 4.63 | 1.34 1.67 −4.10 | 0.08 | 0.00 |
| Br51 | 4.66 | 2.76 3.75 −0.12 | 0.07 | 0.00 |
| Br73 | 4.68 | −2.79 −0.13 3.76 | 0.04 | 0.00 |
| Br77 | 4.73 | −2.87 3.75 −0.30 | 0.10 | 0.00 |
| Ti10 | 4.77 | 1.27 −4.03 −2.21 | 0.16 | 0.00 |
| Br57 | 4.78 | 2.76 0.24 3.89 | 0.42 | 0.12 |
| Br53 | 6.60 | 2.88 −4.38 4.01 | 0.36 | 0.00 |

VASP's levels round the last filled one were these, in eV.

```
 spin component 1
 k-point     1 :       0.2300    0.2700    0.3330
  band No.  band energies     occupation
    353      -1.1045      1.00000
    354      -1.0888      1.00000
    355      -1.0785      1.00000
    356      -1.0482      1.00000
    357      -1.0405      0.99998
    358      -1.0278      0.99927
    359       0.4723      0.00000
    360       0.5779      0.00000
    361       0.6718      0.00000
    362       0.9519      0.00000
    363       1.1780      0.00000
    364       1.2175      0.00000
 spin component 2
 k-point     1 :       0.2300    0.2700    0.3330
  band No.  band energies     occupation
    352      -1.0886      1.00000
    353      -1.0740      1.00000
    354      -1.0575      1.00000
    355      -1.0246      0.99845
    356      -1.0084      0.96488
    357      -0.9881      0.64601
    358      -0.9789      0.39141
    359       0.4740      0.00000
    360       0.5771      0.00000
    361       0.6716      0.00000
    362       0.9668      0.00000
    363       1.1783      0.00000
```

The mean potential at the atoms differs from the perfect cell's so that −0.033 eV is added to each, and the perfect cell's highest filled level, −1.221 eV, is taken away. The shares are from VASP's projections on the atoms.

| Spin | Band | Level (eV) | Filling | Atoms spanned | Largest shares |
|---|---|---|---|---|---|
| up | 355 | 0.11 | 1.00 | 32 | Br30 7%, Br24 7%, Br17 5% |
| up | 356 | 0.14 | 1.00 | 25.4 | Br79 7%, Br21 7%, Br26 6% |
| up | 357 | 0.15 | 1.00 | 26.4 | Br56 7%, Br32 7%, Br45 6% |
| up | 358 | 0.16 | 1.00 | 29.8 | Br34 7%, Br21 6%, Br40 5% |
| up | 359 | 1.66 | 0.00 | 1.5 | Ti13 82%, Br64 5%, Br83 4% |
| up | 360 | 1.77 | 0.00 | 1.6 | Ti13 79%, Br70 8%, Ti9 4% |
| down | 353 | 0.11 | 1.00 | 33.6 | Br28 7%, Br61 6%, Br31 4% |
| down | 354 | 0.13 | 1.00 | 24.3 | Br30 11%, Br24 10%, Br41 5% |
| down | 355 | 0.16 | 1.00 | 26.4 | Br79 7%, Br30 6%, Br41 6% |
| down | 356 | 0.18 | 0.96 | 25.9 | Br21 9%, Br49 7%, Br40 6% |
| down | 357 | 0.20 | 0.65 | 19.9 | Br57 16%, Br59 7%, Br45 5% |
| down | 358 | 0.21 | 0.39 | 20.9 | Br57 16%, Br56 5%, Br59 5% |
| down | 359 | 1.66 | 0.00 | 1.5 | Ti13 82%, Br64 5%, Br83 4% |
| down | 360 | 1.77 | 0.00 | 1.6 | Ti13 79%, Br70 8%, Ti9 4% |

Some of these orbitals are only partly filled, so a further distortion or another spin state could lower the energy.

VASP's potentials at the atoms were these, in eV.

```
       1 -62.2924       2 -62.2765       3 -62.2718       4 -62.2527       5 -62.2405
       6 -62.2389       7 -62.3888       8 -62.3517       9 -62.9209      10 -62.9405
      11 -62.9336      12 -62.7363      13 -63.7591      14 -69.7088      15 -69.6006
      16 -69.5193      17 -69.5291      18 -70.0643      19 -69.5953      20 -70.0950
      21 -69.5690      22 -69.5499      23 -69.5117      24 -69.4900      25 -69.7104
      26 -69.5064      27 -69.8848      28 -69.6198      29 -69.5364      30 -69.5203
      31 -69.5162      32 -69.5892      33 -69.5587      34 -69.6464      35 -70.0718
      36 -69.5209      37 -69.8945      38 -69.6746      39 -69.5217      40 -69.5040
      41 -69.5094      42 -69.6477      43 -69.9480      44 -69.7216      45 -69.5707
      46 -69.6506      47 -69.6302      48 -70.0900      49 -69.5115      50 -69.9425
      51 -69.7295      52 -70.0737      53 -70.2904      54 -69.5518      55 -69.6136
      56 -69.5781      57 -69.3328      58 -70.4323      59 -69.6919      60 -69.9693
      61 -69.5970      62 -70.7418      63 -69.6795      64 -70.6152      65 -69.6238
      66 -69.9162      67 -70.6999      68 -69.7372      69 -69.5643      70 -70.5589
      71 -69.5252      72 -69.6652      73 -69.7236      74 -69.7500      75 -70.1541
      76 -69.6526      77 -70.1600      78 -69.5524      79 -69.5548      80 -70.3704
      81 -70.2810      82 -69.4971      83 -70.6351      84 -69.5422      85 -70.0746
      86-112.8013      87-113.0610      88-112.6821      89-112.7779      90-103.3020
      91-103.2911
```

The point-charge model gives +2.914 eV for the images. Beyond 6.55 Å the 47 far atoms' potentials differ from the model's by +0.254 V, with a scatter of 0.146 V. So E_corr = 2.914 − (+3)(0.254) = +2.151 eV.

E_defect − E_perfect = −1418.3779 − (−1401.6158) = −16.762 eV.

With the second sampling of k the same atoms gave this.

```
   1 F= -.14183823E+04 E0= -.14183771E+04  d E =-.103544E-01  mag=     1.0001
```

There the difference is −1418.3771 − (−1401.6177) = −16.759 eV. The error bar is √(0.003² + 0.439² + 0.002²), which is rounded to 0.44 eV.

Against the pure elements, with E_F = 0, E_f = −16.762 + (2.151) − (−12.697) + (+3)(−1.643) = −6.84 ± 0.44 eV. It becomes −6.84 − (−6.65) = −0.19 eV when fixed by the rival phases.

##### Charge +2

VASP printed this energy after each step of the relaxation, in eV, and then these last iterations.

```
   1 F= -.14188979E+04 E0= -.14188979E+04  d E =-.107847E-29
   1 F= -.14191182E+04 E0= -.14191182E+04  d E =-.141912E+04
   2 F= -.14192619E+04 E0= -.14192619E+04  d E =-.141926E+04
   3 F= -.14192869E+04 E0= -.14192869E+04  d E =-.141929E+04
   4 F= -.14193048E+04 E0= -.14193048E+04  d E =-.141930E+04
   5 F= -.14193105E+04 E0= -.14193105E+04  d E =-.141931E+04
   6 F= -.14193143E+04 E0= -.14193143E+04  d E =-.141931E+04
   7 F= -.14193172E+04 E0= -.14193172E+04  d E =-.141932E+04
   8 F= -.14193185E+04 E0= -.14193185E+04  d E =-.141932E+04
   1 F= -.14193191E+04 E0= -.14193191E+04  d E =-.343566E-39

       N       E                     dE             d eps       ncg     rms          rms(c)
...
DAV:   3    -0.141933645950E+04    0.59140E-01   -0.30465E-01   976   0.146E+00    0.123E+00
DAV:   4    -0.141932440323E+04    0.12056E-01   -0.16053E-01  1052   0.900E-01    0.720E-01
DAV:   5    -0.141931968810E+04    0.47151E-02   -0.25353E-02  1012   0.374E-01    0.322E-01
DAV:   6    -0.141931966092E+04    0.27179E-04   -0.80438E-03   960   0.179E-01    0.269E-01
DAV:   7    -0.141931916721E+04    0.49372E-03   -0.38866E-03   936   0.131E-01    0.934E-02
DAV:   8    -0.141931912044E+04    0.46768E-04   -0.64097E-04   520   0.550E-02
   1 F= -.14193191E+04 E0= -.14193191E+04  d E =-.343566E-39

  free  energy   TOTEN  =     -1419.31912044 eV
  energy  without entropy=    -1419.31912044  energy(sigma->0) =    -1419.31912044
```

It has 2 electrons more than the nominal charges would give. It started from PET-MAD's structure, slightly shaken. In 10 steps F fell by 0.42 eV, E0 ended at −1419.3191 eV, and the largest force ended at 0.033 eV/Å. Its electrons are even in number, and this run had no unpaired spins. The relaxation and the second sampling of k took 35 min of wall time on 16 CPU cores.

Its atoms are Ti 1 to 13, Br 14 to 85, Sn 86 to 89 and Pb 90 to 91. These are the relaxed atoms nearest to the defect, and any others that moved far.

| Atom | From the defect (Å) | Offset x, y, z (Å) | Moved (Å) |
|---|---|---|---|
| Ti13 (the defect's) | 0.00 | 0.00 0.00 0.00 |  |
| Br70 | 2.30 | −0.15 1.73 1.51 | 0.34 |
| Br64 | 2.38 | −0.27 −1.86 1.47 | 0.55 |
| Br83 | 2.39 | 2.37 −0.08 −0.27 | 0.45 |
| Br62 | 2.72 | −0.18 1.64 −2.16 | 0.19 |
| Br67 | 2.73 | −2.70 −0.16 −0.41 | 0.25 |
| Br58 | 3.01 | −0.12 −2.07 −2.18 | 0.24 |
| Pb91 | 4.01 | 2.76 −1.84 2.25 | 2.24 |
| Ti9 | 4.53 | −4.14 1.83 −0.28 | 0.11 |
| Ti11 | 4.62 | 1.33 1.68 −4.09 | 0.07 |
| Br51 | 4.65 | 2.74 3.75 −0.10 | 0.09 |
| Br73 | 4.69 | −2.79 −0.13 3.78 | 0.04 |
| Br77 | 4.74 | −2.87 3.76 −0.28 | 0.11 |
| Br57 | 4.78 | 2.76 0.18 3.89 | 0.35 |
| Br53 | 6.62 | 2.87 −4.38 4.05 | 0.37 |

VASP's levels round the last filled one were these, in eV.

```
 k-point     1 :       0.2300    0.2700    0.3330
  band No.  band energies     occupation
    353      -0.9920      2.00000
    354      -0.9718      2.00000
    355      -0.9542      2.00000
    356      -0.9337      2.00000
    357      -0.9117      2.00000
    358      -0.8959      2.00000
    359       0.4499      0.00000
    360       0.5343      0.00000
    361       0.6318      0.00000
    362       1.0591      0.00000
    363       1.1036      0.00000
    364       1.1281      0.00000
```

The mean potential at the atoms differs from the perfect cell's so that −0.054 eV is added to each, and the perfect cell's highest filled level, −1.221 eV, is taken away. The shares are from VASP's projections on the atoms.

| Band | Level (eV) | Filling | Atoms spanned | Largest shares |
|---|---|---|---|---|
| 353 | 0.18 | 1.00 | 7.4 | Br57 35%, Br50 6%, Br26 4% |
| 354 | 0.20 | 1.00 | 19.9 | Br30 13%, Br24 10%, Br17 7% |
| 355 | 0.21 | 1.00 | 25.8 | Br57 9%, Br79 6%, Br32 5% |
| 356 | 0.23 | 1.00 | 20.6 | Br49 11%, Br79 9%, Br26 8% |
| 357 | 0.26 | 1.00 | 11.9 | Br57 24%, Br59 8%, Br56 7% |
| 358 | 0.27 | 1.00 | 21.8 | Br45 10%, Br56 8%, Br28 7% |
| 359 | 1.62 | 0.00 | 1.5 | Ti13 80%, Br64 5%, Br83 4% |
| 360 | 1.70 | 0.00 | 1.6 | Ti13 79%, Br70 7%, Ti9 4% |
| 361 | 1.80 | 0.00 | 1.5 | Ti13 81%, Br70 7%, Br64 4% |

VASP's potentials at the atoms were these, in eV.

```
       1 -62.3195       2 -62.3489       3 -62.2008       4 -62.0978       5 -62.0997
       6 -62.1070       7 -62.3785       8 -62.2248       9 -63.0274      10 -63.0306
      11 -63.0435      12 -62.8464      13 -63.7720      14 -69.7854      15 -69.5792
      16 -69.3472      17 -69.3539      18 -70.1819      19 -69.6472      20 -70.2242
      21 -69.4540      22 -69.3505      23 -69.5925      24 -69.3675      25 -69.7617
      26 -69.3360      27 -69.8311      28 -69.4647      29 -69.5704      30 -69.3513
      31 -69.4417      32 -69.5159      33 -69.6524      34 -69.4750      35 -70.1795
      36 -69.5414      37 -69.8383      38 -69.5538      39 -69.3805      40 -69.5674
      41 -69.4403      42 -69.6532      43 -70.0631      44 -69.7452      45 -69.3371
      46 -69.5038      47 -69.4710      48 -70.1994      49 -69.3591      50 -69.8864
      51 -69.7988      52 -70.1809      53 -70.3736      54 -69.4676      55 -69.5842
      56 -69.3423      57 -68.9400      58 -70.5341      59 -69.4709      60 -70.0963
      61 -69.5927      62 -70.8483      63 -69.7602      64 -70.6681      65 -69.6309
      66 -70.0366      67 -70.7939      68 -69.8349      69 -69.4529      70 -70.5944
      71 -69.3503      72 -69.6487      73 -69.8040      74 -69.8316      75 -70.2734
      76 -69.5051      77 -70.2839      78 -69.5721      79 -69.3637      80 -70.3258
      81 -70.3741      82 -69.5849      83 -70.6781      84 -69.4821      85 -70.1962
      86-112.8896      87-113.0196      88-112.6575      89-112.8560      90-103.2008
      91-103.1471
```

The point-charge model gives +1.295 eV for the images. Beyond 6.55 Å the 47 far atoms' potentials differ from the model's by +0.033 V, with a scatter of 0.151 V. So E_corr = 1.295 − (+2)(0.033) = +1.230 eV.

E_defect − E_perfect = −1419.3191 − (−1401.6158) = −17.703 eV.

With the second sampling of k the same atoms gave this.

```
   1 F= -.14193207E+04 E0= -.14193207E+04  d E =-.886378E-14
```

There the difference is −1419.3207 − (−1401.6177) = −17.703 eV. The error bar is √(0.000² + 0.302² + 0.002²), which is rounded to 0.30 eV.

Against the pure elements, with E_F = 0, E_f = −17.703 + (1.230) − (−12.697) + (+2)(−1.643) = −7.06 ± 0.30 eV. It becomes −7.06 − (−6.65) = −0.41 eV when fixed by the rival phases.

##### Its transition levels

Of these states, that at +2 is lowest for every Fermi level in the gap.

#### The Ti-on-Sn antisite, on site Sn1

##### Charge 0

VASP printed this energy after each step of the relaxation, in eV, and then these last iterations.

```
   1 F= -.13928448E+04 E0= -.13928448E+04  d E =-.176806E-28
   1 F= -.13928501E+04 E0= -.13928501E+04  d E =-.139285E+04
   2 F= -.13929054E+04 E0= -.13929054E+04  d E =-.139291E+04
   3 F= -.13929034E+04 E0= -.13929034E+04  d E =-.139290E+04
   4 F= -.13929093E+04 E0= -.13929093E+04  d E =-.139291E+04
   1 F= -.13929094E+04 E0= -.13929094E+04  d E =-.114423E-21

       N       E                     dE             d eps       ncg     rms          rms(c)
...
DAV:   2    -0.139293003126E+04    0.45926E-01   -0.26182E-01   772   0.129E+00    0.839E-01
DAV:   3    -0.139290973290E+04    0.20298E-01   -0.72580E-02   832   0.614E-01    0.362E-01
DAV:   4    -0.139290971893E+04    0.13963E-04   -0.32415E-02   964   0.314E-01    0.270E-01
DAV:   5    -0.139290977735E+04   -0.58419E-04   -0.56107E-03   944   0.133E-01    0.185E-01
DAV:   6    -0.139290949585E+04    0.28151E-03   -0.29799E-03   808   0.109E-01    0.118E-01
DAV:   7    -0.139290939097E+04    0.10488E-03   -0.12684E-03   704   0.649E-02
   1 F= -.13929094E+04 E0= -.13929094E+04  d E =-.114423E-21

  free  energy   TOTEN  =     -1392.90939097 eV
  energy  without entropy=    -1392.90939097  energy(sigma->0) =    -1392.90939097
```

At this charge every ion could keep its nominal one. It started from PET-MAD's structure, slightly shaken. In 6 steps F fell by 0.06 eV, E0 ended at −1392.9094 eV, and the largest force ended at 0.034 eV/Å. Its electrons are even in number, and this run had no unpaired spins. The relaxation and the second sampling of k took 66 min of wall time on 16 CPU cores.

Its atoms are Ti 1 to 13, Br 14 to 85, Sn 86 to 88 and Pb 89 to 90. These are the relaxed atoms nearest to the defect, and any others that moved far.

| Atom | From the defect (Å) | Offset x, y, z (Å) | Moved (Å) |
|---|---|---|---|
| Ti13 (the defect's) | 0.00 | 0.00 0.00 0.00 | 0.01 |
| Br32 | 2.32 | −1.32 −0.05 −1.91 | 0.14 |
| Br38 | 2.32 | −1.38 −0.02 1.87 | 0.14 |
| Br61 | 2.32 | 1.31 1.92 0.00 | 0.14 |
| Br15 | 2.33 | 1.39 −1.86 0.04 | 0.12 |
| Br34 | 4.53 | −1.47 −3.82 1.94 | 0.01 |
| Br52 | 4.61 | 4.16 0.08 −1.98 | 0.01 |
| Br45 | 4.62 | −4.18 1.97 −0.08 | 0.01 |
| Br60 | 4.63 | 4.14 0.05 2.06 | 0.01 |
| Br44 | 4.63 | −1.42 3.96 1.92 | 0.01 |
| Br41 | 4.63 | −4.15 −2.05 −0.07 | 0.01 |
| Br49 | 4.64 | 1.33 −2.08 −3.93 | 0.01 |
| Br29 | 4.65 | 1.30 2.02 −3.98 | 0.00 |
| Br23 | 4.66 | 1.34 −1.92 4.03 | 0.00 |

VASP's levels round the last filled one were these, in eV.

```
 k-point     1 :       0.2300    0.2700    0.3330
  band No.  band energies     occupation
    347      -1.3433      2.00000
    348      -1.3326      2.00000
    349      -1.3265      2.00000
    350      -1.3183      2.00000
    351      -1.2893      2.00000
    352      -1.2718      2.00000
    353       0.6735      0.00000
    354       0.6959      0.00000
    355       1.6219      0.00000
    356       1.6453      0.00000
    357       1.6499      0.00000
    358       1.6718      0.00000
```

The mean potential at the atoms differs from the perfect cell's so that +0.048 eV is added to each, and the perfect cell's highest filled level, −1.221 eV, is taken away. The shares are from VASP's projections on the atoms.

| Band | Level (eV) | Filling | Atoms spanned | Largest shares |
|---|---|---|---|---|
| 352 | 0.00 | 1.00 | 62.8 | none above 3% |
| 353 | 1.94 | 0.00 | 7.6 | Pb89 22%, Br21 14%, Br28 14% |

E_defect − E_perfect = −1392.9094 − (−1401.6158) = 8.706 eV.

With the second sampling of k the same atoms gave this.

```
   1 F= -.13929112E+04 E0= -.13929112E+04  d E =-.414859E-41
```

There the difference is −1392.9112 − (−1401.6177) = 8.706 eV. The error bar is √(0.000² + 0.000²), which is rounded to 0.01 eV.

Against the pure elements, with E_F = 0, E_f = 8.706 − (−12.697) + (−24.336) = −2.93 ± 0.01 eV. It becomes −2.93 − (−6.65) + (−3.71) = 0.01 eV when fixed by the rival phases.

##### Its transition levels

Only charge 0 counts as a state of its own, so no level is found.

#### The Ti-on-Pb antisite, on site Pb1

##### Charge 0

VASP printed this energy after each step of the relaxation, in eV, and then these last iterations.

```
   1 F= -.13625655E+04 E0= -.13625655E+04  d E =-.566810E-34
   1 F= -.13625537E+04 E0= -.13625537E+04  d E =-.136255E+04
   2 F= -.13625980E+04 E0= -.13625980E+04  d E =-.136260E+04
   3 F= -.13625972E+04 E0= -.13625972E+04  d E =-.136260E+04
   4 F= -.13625997E+04 E0= -.13625997E+04  d E =-.136260E+04
   5 F= -.13625995E+04 E0= -.13625995E+04  d E =-.136260E+04
   6 F= -.13625999E+04 E0= -.13625999E+04  d E =-.136260E+04
   1 F= -.13626001E+04 E0= -.13626001E+04  d E =-.135313E-22

       N       E                     dE             d eps       ncg     rms          rms(c)
...
DAV:   2    -0.136262780228E+04    0.45105E-01   -0.27767E-01   748   0.122E+00    0.881E-01
DAV:   3    -0.136260088183E+04    0.26920E-01   -0.72412E-02   896   0.605E-01    0.365E-01
DAV:   4    -0.136260021814E+04    0.66369E-03   -0.46085E-02   868   0.367E-01    0.247E-01
DAV:   5    -0.136260080183E+04   -0.58369E-03   -0.11187E-02   928   0.171E-01    0.233E-01
DAV:   6    -0.136260023173E+04    0.57010E-03   -0.30292E-03   836   0.103E-01    0.134E-01
DAV:   7    -0.136260010773E+04    0.12399E-03   -0.14934E-03   720   0.624E-02
   1 F= -.13626001E+04 E0= -.13626001E+04  d E =-.135313E-22

  free  energy   TOTEN  =     -1362.60010773 eV
  energy  without entropy=    -1362.60010773  energy(sigma->0) =    -1362.60010773
```

At this charge every ion could keep its nominal one. It started from PET-MAD's structure, slightly shaken. In 8 steps F fell by 0.03 eV, E0 ended at −1362.6001 eV, and the largest force ended at 0.024 eV/Å. Its electrons are even in number, and this run had no unpaired spins. The relaxation and the second sampling of k took 24 min of wall time on 16 CPU cores.

Its atoms are Ti 1 to 13, Br 14 to 85, Sn 86 to 89 and Pb 90. These are the relaxed atoms nearest to the defect, and any others that moved far.

| Atom | From the defect (Å) | Offset x, y, z (Å) | Moved (Å) |
|---|---|---|---|
| Ti13 (the defect's) | 0.00 | 0.00 0.00 0.00 | 0.01 |
| Br70 | 2.32 | −1.35 1.89 −0.01 | 0.24 |
| Br83 | 2.32 | 1.35 −0.01 −1.89 | 0.23 |
| Br64 | 2.32 | −1.34 −1.90 0.01 | 0.23 |
| Br57 | 2.32 | 1.34 0.01 1.90 | 0.24 |
| Br80 | 4.57 | 4.12 −2.00 −0.04 | 0.01 |
| Br73 | 4.58 | −4.12 0.05 2.00 | 0.01 |
| Br51 | 4.63 | 1.46 3.95 −1.91 | 0.02 |
| Br67 | 4.63 | −4.18 0.06 −2.00 | 0.01 |
| Br54 | 4.65 | 4.20 1.99 −0.07 | 0.01 |
| Br62 | 4.65 | −1.36 1.89 −4.03 | 0.01 |
| Br81 | 4.68 | 1.36 −3.98 −2.05 | 0.00 |
| Br58 | 4.68 | −1.33 −2.10 −3.97 | 0.00 |
| Br59 | 4.68 | 1.34 3.98 2.08 | 0.01 |

VASP's levels round the last filled one were these, in eV.

```
 k-point     1 :       0.2300    0.2700    0.3330
  band No.  band energies     occupation
    347      -1.3476      2.00000
    348      -1.3407      2.00000
    349      -1.3317      2.00000
    350      -1.3246      2.00000
    351      -1.2989      2.00000
    352      -1.2739      2.00000
    353       0.6824      0.00000
    354       1.5990      0.00000
    355       1.6443      0.00000
    356       1.6509      0.00000
    357       1.6646      0.00000
    358       1.6829      0.00000
```

The mean potential at the atoms differs from the perfect cell's so that +0.051 eV is added to each, and the perfect cell's highest filled level, −1.221 eV, is taken away. The shares are from VASP's projections on the atoms.

| Band | Level (eV) | Filling | Atoms spanned | Largest shares |
|---|---|---|---|---|
| 352 | 0.00 | 1.00 | 62.4 | Br34 3%, Br45 3% |
| 353 | 1.95 | 0.00 | 5.4 | Pb90 27%, Br21 17%, Br34 17% |

E_defect − E_perfect = −1362.6001 − (−1401.6158) = 39.016 eV.

With the second sampling of k the same atoms gave this.

```
   1 F= -.13626023E+04 E0= -.13626023E+04  d E =-.742275E-40
```

There the difference is −1362.6023 − (−1401.6177) = 39.015 eV. The error bar is √(0.000² + 0.001²), which is rounded to 0.01 eV.

Against the pure elements, with E_F = 0, E_f = 39.016 − (−12.697) + (−55.900) = −4.19 ± 0.01 eV. It becomes −4.19 − (−6.65) + (−3.16) = −0.70 eV when fixed by the rival phases.

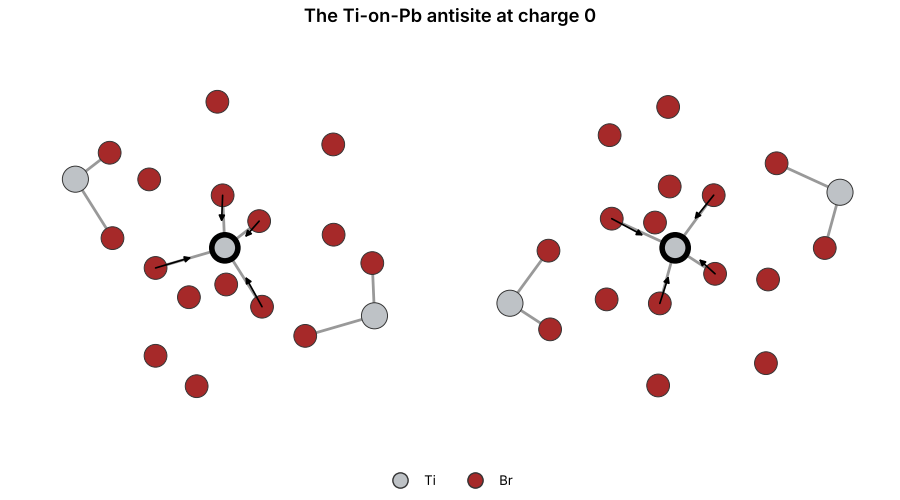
The relaxed atoms within 5.7 Å of the Ti-on-Pb antisite at charge 0, in two views. The defect's own atom has a thick black ring. An arrow starts at an atom's new place and shows the move that brought it there, 5 times enlarged, where that is over 0.1 Å.

##### Its transition levels

Only charge 0 counts as a state of its own, so no level is found.

#### The Sn vacancy, on site Sn1

##### Charge 0

VASP printed this energy after each step of the relaxation, in eV, and then these last iterations.

```
   1 F= -.13725024E+04 E0= -.13725024E+04  d E =-.930159E-11  mag=     0.0009
   1 F= -.13725521E+04 E0= -.13725521E+04  d E =-.137255E+04  mag=     0.0000
   2 F= -.13725900E+04 E0= -.13725900E+04  d E =-.137259E+04  mag=     0.0000
   3 F= -.13726010E+04 E0= -.13726010E+04  d E =-.137260E+04  mag=     0.0000
   4 F= -.13726099E+04 E0= -.13726099E+04  d E =-.137261E+04  mag=     0.0000
   5 F= -.13726123E+04 E0= -.13726123E+04  d E =-.137261E+04  mag=     0.0000
   6 F= -.13726144E+04 E0= -.13726144E+04  d E =-.137261E+04  mag=     0.0000
   1 F= -.13726149E+04 E0= -.13726149E+04  d E =-.252236E-47  mag=     0.0000
   1 F= -.13726162E+04 E0= -.13726162E+04  d E =-.175408E-16  mag=     0.0000

       N       E                     dE             d eps       ncg     rms          rms(c)
...
DAV:   3    -0.137262192704E+04    0.46777E-01   -0.16510E-01  1696   0.947E-01    0.580E-01
DAV:   4    -0.137261835886E+04    0.35682E-02   -0.66218E-02  1944   0.481E-01    0.354E-01
DAV:   5    -0.137261773644E+04    0.62242E-03   -0.13024E-02  1992   0.209E-01    0.280E-01
DAV:   6    -0.137261696390E+04    0.77253E-03   -0.57079E-03  1820   0.157E-01    0.155E-01
DAV:   7    -0.137261629334E+04    0.67056E-03   -0.20467E-03  1632   0.110E-01    0.546E-02
DAV:   8    -0.137261617887E+04    0.11447E-03   -0.12661E-03  1400   0.637E-02
   1 F= -.13726162E+04 E0= -.13726162E+04  d E =-.175408E-16  mag=     0.0000

  free  energy   TOTEN  =     -1372.61617887 eV
  energy  without entropy=    -1372.61617887  energy(sigma->0) =    -1372.61617887
```

It has 4 holes more than the nominal charges would give. It started from PET-MAD's structure, slightly shaken. In 9 steps F fell by 0.11 eV, E0 ended at −1372.6162 eV, and the largest force ended at 0.024 eV/Å. The cell's moment is 0.00 μB. The relaxation and the second sampling of k took 55 min of wall time on 16 CPU cores.

Its atoms are Ti 1 to 12, Br 13 to 84, Sn 85 to 87 and Pb 88 to 89. These are the relaxed atoms nearest to the defect, and any others that moved far or hold much spin, with the moments that VASP found in their spheres.

| Atom | From the defect (Å) | Offset x, y, z (Å) | Moved (Å) | Moment (μB) |
|---|---|---|---|---|
| Br60 | 2.01 | 1.64 1.16 0.03 | 0.89 | 0.00 |
| Br31 | 2.02 | −1.65 −0.05 −1.16 | 0.88 | 0.00 |
| Br14 | 2.04 | 1.70 −1.13 0.03 | 0.86 | 0.00 |
| Br37 | 2.05 | −1.71 −0.07 1.13 | 0.88 | 0.00 |
| Br33 | 4.36 | −1.40 −3.71 1.82 | 0.18 | 0.00 |
| Br43 | 4.49 | −1.34 3.85 1.87 | 0.15 | 0.00 |
| Br48 | 4.54 | 1.28 −2.01 −3.86 | 0.13 | 0.00 |
| Br28 | 4.55 | 1.26 1.94 −3.92 | 0.10 | 0.00 |
| Br22 | 4.58 | 1.33 −1.90 3.95 | 0.10 | 0.00 |
| Br77 | 4.58 | −1.32 3.92 −1.98 | 0.09 | 0.00 |
| Br62 | 4.66 | 1.44 1.96 3.97 | 0.05 | 0.00 |
| Br25 | 4.71 | −1.41 −3.99 −2.08 | 0.05 | 0.00 |
| Br59 | 4.84 | 4.35 0.04 2.12 | 0.20 | 0.00 |
| Br40 | 4.85 | −4.37 −2.12 −0.08 | 0.21 | 0.00 |

These pairs are much closer than any of their kind in the perfect crystal: Br–Br at 2.29 Å and Br–Br at 2.29 Å.

VASP's levels round the last filled one were these, in eV. The second spin's were the same.

```
 spin component 1
 k-point     1 :       0.2300    0.2700    0.3330
  band No.  band energies     occupation
    342      -1.3433      1.00000
    343      -1.3278      1.00000
    344      -1.0587      1.00000
    345      -1.0282      1.00000
    346      -0.9857      1.00000
    347      -0.8674      1.00000
    348       0.5966      0.00000
    349       0.6419      0.00000
    350       1.4183      0.00000
    351       1.4828      0.00000
    352       1.5625      0.00000
    353       1.5816      0.00000
```

The mean potential at the atoms differs from the perfect cell's so that +0.136 eV is added to each, and the perfect cell's highest filled level, −1.221 eV, is taken away. The shares are from VASP's projections on the atoms.

| Band | Level (eV) | Filling | Atoms spanned | Largest shares |
|---|---|---|---|---|
| 344 | 0.30 | 1.00 | 5.4 | Br37 28%, Br31 23%, Br60 18% |
| 345 | 0.33 | 1.00 | 2.7 | Br31 43%, Br37 42%, Br40 4% |
| 346 | 0.37 | 1.00 | 2.5 | Br60 45%, Br14 44% |
| 347 | 0.49 | 1.00 | 4.9 | Br60 27%, Br14 26%, Br31 19% |
| 348 | 1.95 | 0.00 | 5.6 | Pb88 26%, Br27 17%, Br33 17% |

E_defect − E_perfect = −1372.6162 − (−1401.6158) = 29.000 eV.

With the second sampling of k the same atoms gave this.

```
   1 F= -.13726176E+04 E0= -.13726176E+04  d E =-.352236E-11  mag=     0.0000
```

There the difference is −1372.6176 − (−1401.6177) = 29.000 eV. The error bar is √(0.000² + 0.003²), which is rounded to 0.01 eV.

Against the pure elements, with E_F = 0, E_f = 29.000 + (−24.336) = 4.66 ± 0.01 eV. It becomes 4.66 + (−3.71) = 0.95 eV when fixed by the rival phases.

##### Charge −1

VASP printed this energy after each step of the relaxation, in eV, and then these last iterations.

```
   1 F= -.13685539E+04 E0= -.13685534E+04  d E =-.949485E-03  mag=     2.9994
   1 F= -.13694430E+04 E0= -.13694430E+04  d E =-.136944E+04  mag=     0.9932
   2 F= -.13701472E+04 E0= -.13701472E+04  d E =-.137015E+04  mag=     1.0077
   3 F= -.13705099E+04 E0= -.13705099E+04  d E =-.137051E+04  mag=     0.9974
   4 F= -.13706039E+04 E0= -.13706036E+04  d E =-.137060E+04  mag=     0.8890
   5 F= -.13707395E+04 E0= -.13707395E+04  d E =-.137074E+04  mag=     0.9028
   6 F= -.13710106E+04 E0= -.13710106E+04  d E =-.137101E+04  mag=     1.0706
   1 F= -.13710299E+04 E0= -.13710299E+04  d E =-.429875E-10  mag=     1.0000
   1 F= -.13714126E+04 E0= -.13714126E+04  d E =-.137141E+04  mag=     1.0001
   2 F= -.13714866E+04 E0= -.13714866E+04  d E =-.137149E+04  mag=     1.0000
   3 F= -.13715370E+04 E0= -.13715370E+04  d E =-.137154E+04  mag=     1.0000
   4 F= -.13715724E+04 E0= -.13715724E+04  d E =-.137157E+04  mag=     1.0000
   5 F= -.13716105E+04 E0= -.13716105E+04  d E =-.137161E+04  mag=     1.0000
   6 F= -.13716645E+04 E0= -.13716645E+04  d E =-.137166E+04  mag=     1.0000
   7 F= -.13717224E+04 E0= -.13717224E+04  d E =-.137172E+04  mag=     1.0000
   8 F= -.13717624E+04 E0= -.13717624E+04  d E =-.137176E+04  mag=     1.0000
   9 F= -.13718031E+04 E0= -.13718031E+04  d E =-.137180E+04  mag=     1.0000
  10 F= -.13718633E+04 E0= -.13718633E+04  d E =-.137186E+04  mag=     1.0000
  11 F= -.13719074E+04 E0= -.13719074E+04  d E =-.137191E+04  mag=     1.0000
  12 F= -.13719670E+04 E0= -.13719670E+04  d E =-.137197E+04  mag=     1.0000
  13 F= -.13720068E+04 E0= -.13720068E+04  d E =-.137201E+04  mag=     1.0000
  14 F= -.13720454E+04 E0= -.13720454E+04  d E =-.137205E+04  mag=     1.0000
  15 F= -.13720776E+04 E0= -.13720776E+04  d E =-.137208E+04  mag=     1.0000
  16 F= -.13721037E+04 E0= -.13721037E+04  d E =-.137210E+04  mag=     1.0000
  17 F= -.13721283E+04 E0= -.13721283E+04  d E =-.137213E+04  mag=     1.0000
  18 F= -.13721395E+04 E0= -.13721395E+04  d E =-.137214E+04  mag=     1.0000
  19 F= -.13721487E+04 E0= -.13721487E+04  d E =-.137215E+04  mag=     1.0000
  20 F= -.13721551E+04 E0= -.13721551E+04  d E =-.137216E+04  mag=     1.0000
  21 F= -.13721583E+04 E0= -.13721583E+04  d E =-.137216E+04  mag=     1.0000
   1 F= -.13721607E+04 E0= -.13721607E+04  d E =-.468548E-18  mag=     1.0000

       N       E                     dE             d eps       ncg     rms          rms(c)
...
DAV:   6    -0.137216339912E+04    0.45628E-02   -0.22341E-02  1995   0.324E-01    0.352E-01
DAV:   7    -0.137216179574E+04    0.16034E-02   -0.12749E-02  1980   0.207E-01    0.160E-01
DAV:   8    -0.137216132643E+04    0.46931E-03   -0.31401E-03  1995   0.113E-01    0.147E-01
DAV:   9    -0.137216107935E+04    0.24709E-03   -0.13550E-03  1680   0.604E-02    0.876E-02
DAV:  10    -0.137216082688E+04    0.25247E-03   -0.54881E-04  1155   0.724E-02    0.403E-02
DAV:  11    -0.137216069180E+04    0.13508E-03   -0.97871E-04  1395   0.630E-02
   1 F= -.13721607E+04 E0= -.13721607E+04  d E =-.468548E-18  mag=     1.0000

  free  energy   TOTEN  =     -1372.16069180 eV
  energy  without entropy=    -1372.16069180  energy(sigma->0) =    -1372.16069180
```

It has 3 holes more than the nominal charges would give. It started from the perfect crystal's positions, with the bonds round one or two ions bent to hold the extra charge, slightly shaken. In 30 steps F fell by 3.61 eV, E0 ended at −1372.1607 eV, and the largest force ended at 0.052 eV/Å. The cell's moment is 1.00 μB. The last 23 of those steps, a run of their own, and the second sampling of k took 20 min of wall time on 60 CPU cores.

Its atoms are Ti 1 to 12, Br 13 to 84, Sn 85 to 87 and Pb 88 to 89. These are the relaxed atoms nearest to the defect, and any others that moved far or hold much spin, with the moments that VASP found in their spheres.

| Atom | From the defect (Å) | Offset x, y, z (Å) | Moved (Å) | Moment (μB) |
|---|---|---|---|---|
| Br37 | 0.79 | 0.19 −0.40 −0.65 | 3.16 | 0.20 |
| Br60 | 2.72 | 1.73 2.07 0.31 | 0.45 | 0.04 |
| Br14 | 2.74 | 1.81 −2.03 0.34 | 0.44 | 0.14 |
| Br31 | 2.74 | −1.73 0.20 −2.12 | 0.41 | 0.14 |
| Br33 | 4.47 | −1.48 −3.76 1.91 | 0.08 | 0.00 |
| Br43 | 4.50 | −1.40 3.81 1.93 | 0.16 | 0.00 |
| Br28 | 4.53 | 1.30 1.98 −3.87 | 0.10 | 0.00 |
| Br48 | 4.60 | 1.32 −2.07 −3.89 | 0.04 | 0.00 |
| Br51 | 4.60 | 4.15 0.09 −1.98 | 0.03 | 0.00 |
| Br77 | 4.62 | −1.32 3.97 −1.96 | 0.08 | 0.00 |
| Br22 | 4.63 | 1.25 −1.88 4.04 | 0.09 | 0.00 |
| Br40 | 4.64 | −4.17 −2.04 −0.02 | 0.03 | 0.00 |
| Br25 | 4.64 | −1.38 −3.95 −2.02 | 0.09 | 0.00 |
| Br59 | 4.67 | 4.17 −0.04 2.12 | 0.10 | 0.00 |
| Br63 | 5.20 | 3.47 3.59 1.44 | 0.83 | 0.00 |
| Pb89 | 7.98 | 5.25 5.66 2.00 | 0.38 | 0.05 |

These pairs are much closer than any of their kind in the perfect crystal: Br–Br at 2.49 Å, Br–Br at 2.50 Å, Br–Br at 2.58 Å and Br–Br at 3.07 Å.

VASP's levels round the last filled one were these, in eV.

```
 spin component 1
 k-point     1 :       0.2300    0.2700    0.3330
  band No.  band energies     occupation
    343      -0.9231      1.00000
    344      -0.9159      1.00000
    345      -0.8498      1.00000
    346      -0.7717      1.00000
    347      -0.6275      1.00000
    348      -0.3178      1.00000
    349       0.5023      0.00000
    350       1.3275      0.00000
    351       1.4808      0.00000
    352       1.5122      0.00000
    353       1.5306      0.00000
    354       1.5397      0.00000
 spin component 2
 k-point     1 :       0.2300    0.2700    0.3330
  band No.  band energies     occupation
    342      -0.9158      1.00000
    343      -0.8895      1.00000
    344      -0.8705      1.00000
    345      -0.7971      1.00000
    346      -0.5877      1.00000
    347      -0.5064      1.00000
    348       0.0850      0.00000
    349       0.5028      0.00000
    350       1.3974      0.00000
    351       1.4835      0.00000
    352       1.5134      0.00000
    353       1.5329      0.00000
```

The mean potential at the atoms differs from the perfect cell's so that +0.119 eV is added to each, and the perfect cell's highest filled level, −1.221 eV, is taken away. The shares are from VASP's projections on the atoms.

| Spin | Band | Level (eV) | Filling | Atoms spanned | Largest shares |
|---|---|---|---|---|---|
| up | 343 | 0.42 | 1.00 | 5.3 | Br60 37%, Br56 14%, Br82 12% |
| up | 344 | 0.42 | 1.00 | 5.3 | Br56 33%, Br69 22%, Br82 12% |
| up | 345 | 0.49 | 1.00 | 7 | Br60 28%, Br14 16%, Br31 12% |
| up | 346 | 0.57 | 1.00 | 8.5 | Br60 24%, Br31 14%, Br14 13% |
| up | 347 | 0.71 | 1.00 | 5.4 | Br14 24%, Br31 23%, Br37 21% |
| up | 348 | 1.02 | 1.00 | 9.2 | Br37 16%, Br60 14%, Br56 11% |
| up | 349 | 1.84 | 0.00 | 5.3 | Pb88 27%, Br33 17%, Br46 17% |
| down | 342 | 0.42 | 1.00 | 3.7 | Br82 37%, Br56 34%, Br69 13% |
| down | 343 | 0.45 | 1.00 | 3.6 | Br56 41%, Br69 29%, Br82 13% |
| down | 344 | 0.47 | 1.00 | 3.3 | Br60 52%, Br63 16%, Br69 7% |
| down | 345 | 0.54 | 1.00 | 3.2 | Br60 52%, Br63 18%, Br14 9% |
| down | 346 | 0.75 | 1.00 | 6.8 | Br14 21%, Br31 20%, Br60 18% |
| down | 347 | 0.83 | 1.00 | 8.6 | Br14 19%, Br31 18%, Br60 13% |
| down | 348 | 1.43 | 0.00 | 7.2 | Br37 24%, Br31 17%, Br14 17% |
| down | 349 | 1.84 | 0.00 | 5.3 | Pb88 27%, Br33 17%, Br46 17% |

VASP's potentials at the atoms were these, in eV.

```
       1 -62.7092       2 -62.7221       3 -62.6839       4 -62.7551       5 -62.7167
       6 -62.7494       7 -62.6880       8 -62.6317       9 -62.6004      10 -62.5807
      11 -62.6629      12 -62.6022      13 -70.0066      14 -69.4888      15 -70.0397
      16 -70.0293      17 -69.9328      18 -69.9982      19 -69.9538      20 -70.0798
      21 -70.0490      22 -69.9983      23 -70.0489      24 -70.0320      25 -69.9951
      26 -70.0590      27 -70.0390      28 -69.9696      29 -70.0329      30 -69.9731
      31 -69.5130      32 -70.0078      33 -70.0713      34 -69.8944      35 -69.9963
      36 -70.0390      37 -71.0724      38 -70.0165      39 -70.0157      40 -69.9774
      41 -69.9624      42 -69.9100      43 -69.9943      44 -70.0150      45 -69.9297
      46 -70.0543      47 -69.9085      48 -69.9977      49 -70.0162      50 -69.9993
      51 -69.8559      52 -69.9297      53 -69.9428      54 -69.9699      55 -69.9878
      56 -69.0172      57 -69.8536      58 -69.9028      59 -69.9255      60 -69.4243
      61 -69.9309      62 -69.9610      63 -70.0831      64 -69.9816      65 -69.9268
      66 -69.8868      67 -70.0134      68 -69.9302      69 -68.9770      70 -70.0560
      71 -69.9673      72 -70.0268      73 -70.0081      74 -69.9407      75 -69.9021
      76 -69.9001      77 -69.9782      78 -70.0403      79 -70.0077      80 -69.8691
      81 -70.0058      82 -68.9775      83 -69.9668      84 -69.9510      85-113.1232
      86-113.1479      87-113.1076      88-103.8350      89-102.7156
```

The point-charge model gives +0.324 eV for the images. Beyond 6.55 Å the 54 far atoms' potentials differ from the model's by −0.039 V, with a scatter of 0.292 V. So E_corr = 0.324 − (−1)(−0.039) = +0.285 eV.

E_defect − E_perfect = −1372.1607 − (−1401.6158) = 29.455 eV.

With the second sampling of k the same atoms gave this.

```
   1 F= -.13721639E+04 E0= -.13721639E+04  d E =-.454066E-11  mag=     1.0000
```

There the difference is −1372.1639 − (−1401.6177) = 29.454 eV. The error bar is √(0.001² + 0.292² + 0.003²), which is rounded to 0.29 eV.

Against the pure elements, with E_F = 0, E_f = 29.455 + (0.285) + (−24.336) + (−1)(−1.643) = 7.05 ± 0.29 eV. It becomes 7.05 + (−3.71) = 3.34 eV when fixed by the rival phases.

##### Charge −1, another start, from the atoms of charge −2

VASP printed this energy after each step of the relaxation, in eV, and then these last iterations.

```
   1 F= -.13713867E+04 E0= -.13713824E+04  d E =-.855251E-02  mag=     1.0002
   1 F= -.13715636E+04 E0= -.13715636E+04  d E =-.137156E+04  mag=     0.9998
   2 F= -.13717142E+04 E0= -.13717122E+04  d E =-.137171E+04  mag=     1.0001
   3 F= -.13717278E+04 E0= -.13717256E+04  d E =-.137173E+04  mag=     0.9970
   4 F= -.13717508E+04 E0= -.13717501E+04  d E =-.137175E+04  mag=     0.9995
   5 F= -.13717577E+04 E0= -.13717577E+04  d E =-.137176E+04  mag=     1.0073
   6 F= -.13717679E+04 E0= -.13717679E+04  d E =-.137177E+04  mag=     0.9903
   7 F= -.13717655E+04 E0= -.13717655E+04  d E =-.137177E+04  mag=     0.8614
   8 F= -.13717735E+04 E0= -.13717735E+04  d E =-.137177E+04  mag=     0.9036
   9 F= -.13717771E+04 E0= -.13717771E+04  d E =-.137178E+04  mag=     0.8791
  10 F= -.13717742E+04 E0= -.13717742E+04  d E =-.137177E+04  mag=     0.9392
  11 F= -.13717753E+04 E0= -.13717753E+04  d E =-.137178E+04  mag=     0.9323
  12 F= -.13717747E+04 E0= -.13717747E+04  d E =-.137177E+04  mag=     0.9947
  13 F= -.13717737E+04 E0= -.13717737E+04  d E =-.137177E+04  mag=     0.9982
  14 F= -.13717758E+04 E0= -.13717758E+04  d E =-.137178E+04  mag=     0.9991
   1 F= -.13717760E+04 E0= -.13717760E+04  d E =-.454999E-14  mag=     1.0000

       N       E                     dE             d eps       ncg     rms          rms(c)
...
DAV:   2    -0.137178945995E+04    0.29963E-01   -0.14759E-01  1520   0.101E+00    0.679E-01
DAV:   3    -0.137177680903E+04    0.12651E-01   -0.45448E-02  1632   0.480E-01    0.295E-01
DAV:   4    -0.137177648315E+04    0.32589E-03   -0.18313E-02  1864   0.250E-01    0.205E-01
DAV:   5    -0.137177629843E+04    0.18471E-03   -0.37423E-03  1816   0.117E-01    0.137E-01
DAV:   6    -0.137177609076E+04    0.20767E-03   -0.10785E-03  1256   0.800E-02    0.764E-02
DAV:   7    -0.137177597198E+04    0.11878E-03   -0.49359E-04   920   0.548E-02
   1 F= -.13717760E+04 E0= -.13717760E+04  d E =-.454999E-14  mag=     1.0000

  free  energy   TOTEN  =     -1371.77597198 eV
  energy  without entropy=    -1371.77597198  energy(sigma->0) =    -1371.77597198
```

It has 3 holes more than the nominal charges would give. It started from an earlier relaxed structure of charge −2, whose atoms had ended in other places. In 16 steps F fell by 0.39 eV, E0 ended at −1371.7760 eV, and the largest force ended at 0.021 eV/Å. The cell's moment is 1.00 μB. The relaxation and the second sampling of k took 129 min of wall time on 16 CPU cores.

Its atoms are Ti 1 to 12, Br 13 to 84, Sn 85 to 87 and Pb 88 to 89. These are the relaxed atoms nearest to the defect, and any others that moved far or hold much spin, with the moments that VASP found in their spheres.

| Atom | From the defect (Å) | Offset x, y, z (Å) | Moved (Å) | Moment (μB) |
|---|---|---|---|---|
| Br60 | 1.91 | 1.53 1.15 0.05 | 0.88 | 0.00 |
| Br14 | 2.03 | 1.68 −1.14 0.00 | 0.85 | 0.00 |
| Br37 | 2.19 | −1.70 −0.47 1.30 | 0.84 | 0.30 |
| Br31 | 2.27 | −1.68 −0.13 −1.52 | 0.57 | 0.43 |
| Br33 | 3.75 | −1.18 −3.13 1.69 | 0.79 | 0.01 |
| Br43 | 4.36 | −1.33 3.72 1.84 | 0.27 | 0.00 |
| Br28 | 4.54 | 1.26 1.94 −3.91 | 0.11 | 0.00 |
| Br48 | 4.57 | 1.30 −2.01 −3.89 | 0.10 | 0.00 |
| Br77 | 4.59 | −1.34 3.91 −2.00 | 0.07 | 0.00 |
| Br22 | 4.65 | 1.46 −1.88 4.00 | 0.14 | 0.00 |
| Br25 | 4.69 | −1.37 −3.99 −2.07 | 0.05 | 0.00 |
| Br62 | 4.70 | 1.49 1.96 4.01 | 0.08 | 0.00 |
| Br44 | 4.80 | −4.35 2.04 −0.01 | 0.18 | 0.00 |
| Br59 | 4.82 | 4.32 0.04 2.13 | 0.17 | 0.00 |
| Br40 | 4.89 | −4.44 −2.04 −0.15 | 0.30 | 0.00 |
| Pb88 | 5.93 | −0.15 −5.61 1.92 | 0.35 | 0.00 |

These pairs are much closer than any of their kind in the perfect crystal: Br–Br at 2.29 Å, Br–Br at 2.74 Å and Br–Br at 2.84 Å.

VASP's levels round the last filled one were these, in eV.

```
 spin component 1
 k-point     1 :       0.2300    0.2700    0.3330
  band No.  band energies     occupation
    343      -0.8988      1.00000
    344      -0.8235      1.00000
    345      -0.6991      1.00000
    346      -0.3809      1.00000
    347      -0.3400      1.00000
    348       0.1107      1.00000
    349       0.4303      0.00000
    350       1.1208      0.00000
    351       1.4363      0.00000
    352       1.4724      0.00000
    353       1.4908      0.00000
    354       1.4995      0.00000
 spin component 2
 k-point     1 :       0.2300    0.2700    0.3330
  band No.  band energies     occupation
    342      -0.9151      1.00000
    343      -0.8277      1.00000
    344      -0.7974      1.00000
    345      -0.6103      1.00000
    346      -0.1781      1.00000
    347      -0.1403      1.00000
    348       0.4303      0.00000
    349       1.0998      0.00000
    350       1.4360      0.00000
    351       1.4568      0.00000
    352       1.4760      0.00000
    353       1.4925      0.00000
```

The mean potential at the atoms differs from the perfect cell's so that +0.120 eV is added to each, and the perfect cell's highest filled level, −1.221 eV, is taken away. The shares are from VASP's projections on the atoms.

| Spin | Band | Level (eV) | Filling | Atoms spanned | Largest shares |
|---|---|---|---|---|---|
| up | 343 | 0.44 | 1.00 | 8.9 | Br37 19%, Br60 16%, Br46 15% |
| up | 344 | 0.52 | 1.00 | 2.9 | Br14 42%, Br60 42%, Br33 4% |
| up | 345 | 0.64 | 1.00 | 8.4 | Br37 22%, Br14 16%, Br60 13% |
| up | 346 | 0.96 | 1.00 | 2 | Br31 69%, Br37 14%, Br60 5% |
| up | 347 | 1.00 | 1.00 | 2.2 | Br31 66%, Br37 12%, Br27 3% |
| up | 348 | 1.45 | 1.00 | 2.5 | Br31 47%, Br37 43%, Br33 3% |
| up | 349 | 1.77 | 0.00 | 5.3 | Pb89 27%, Br56 17%, Br63 17% |
| down | 342 | 0.43 | 1.00 | 5 | Br46 39%, Br20 14%, Br14 14% |
| down | 343 | 0.51 | 1.00 | 3.5 | Br14 40%, Br60 34%, Br37 10% |
| down | 344 | 0.54 | 1.00 | 4 | Br37 44%, Br60 19%, Br33 11% |
| down | 345 | 0.73 | 1.00 | 7.7 | Br37 28%, Br27 10%, Br20 10% |
| down | 346 | 1.16 | 1.00 | 1.9 | Br31 72%, Br37 10%, Br60 4% |
| down | 347 | 1.20 | 1.00 | 1.8 | Br31 73%, Br37 11%, Br44 3% |
| down | 348 | 1.77 | 0.00 | 5.3 | Pb89 27%, Br56 17%, Br63 17% |

VASP's potentials at the atoms were these, in eV.

```
       1 -62.5727       2 -62.6894       3 -62.5565       4 -62.4895       5 -62.5644
       6 -62.5550       7 -62.8062       8 -62.7177       9 -62.7106      10 -62.7468
      11 -62.7739      12 -62.7805      13 -70.0471      14 -70.3885      15 -69.8120
      16 -69.8120      17 -69.9590      18 -69.8771      19 -70.0435      20 -69.0389
      21 -69.7890      22 -69.9529      23 -69.8636      24 -70.1085      25 -69.8324
      26 -70.0624      27 -69.1048      28 -69.8609      29 -69.8514      30 -69.8746
      31 -68.5052      32 -69.9834      33 -69.9399      34 -70.0470      35 -69.8479
      36 -70.0663      37 -69.3593      38 -69.8437      39 -69.9589      40 -69.8911
      41 -70.0956      42 -70.0942      43 -70.0111      44 -69.7359      45 -70.0123
      46 -68.9886      47 -69.9842      48 -69.8425      49 -70.0699      50 -70.1211
      51 -70.0432      52 -70.0955      53 -69.8949      54 -70.0974      55 -69.8727
      56 -70.1267      57 -70.0329      58 -70.0072      59 -70.1096      60 -70.3813
      61 -70.0618      62 -70.0324      63 -70.1463      64 -70.0877      65 -70.0816
      66 -69.9918      67 -70.1333      68 -69.9830      69 -70.1346      70 -69.7749
      71 -70.0965      72 -70.0529      73 -70.1417      74 -70.0787      75 -70.0245
      76 -70.0237      77 -69.8474      78 -69.8369      79 -70.0820      80 -70.0462
      81 -69.9547      82 -70.1270      83 -69.9354      84 -70.0551      85-113.2346
      86-113.1989      87-113.1496      88-102.7804      89-103.8983
```

The point-charge model gives +0.324 eV for the images. Beyond 6.55 Å the 54 far atoms' potentials differ from the model's by +0.044 V, with a scatter of 0.177 V. So E_corr = 0.324 − (−1)(0.044) = +0.367 eV.

E_defect − E_perfect = −1371.7760 − (−1401.6158) = 29.840 eV.

With the second sampling of k the same atoms gave this.

```
   1 F= -.13717748E+04 E0= -.13717748E+04  d E =-.236281E-19  mag=     1.0001
```

There the difference is −1371.7748 − (−1401.6177) = 29.843 eV. The error bar is √(0.003² + 0.177² + 0.002²), which is rounded to 0.18 eV.

Against the pure elements, with E_F = 0, E_f = 29.840 + (0.367) + (−24.336) + (−1)(−1.643) = 7.51 ± 0.18 eV. It becomes 7.51 + (−3.71) = 3.81 eV when fixed by the rival phases. The first start shown for this charge has a formation energy lower by 0.467 eV, and that one counts.

##### Charge −2, from the atoms of charge −3

VASP printed this energy after each step of the relaxation, in eV, and then these last iterations.

```
   1 F= -.13712191E+04 E0= -.13712191E+04  d E =-.345512E-07
   1 F= -.13717705E+04 E0= -.13717705E+04  d E =-.137177E+04
   2 F= -.13713840E+04 E0= -.13713840E+04  d E =-.137138E+04
   3 F= -.13718862E+04 E0= -.13718862E+04  d E =-.137189E+04
   4 F= -.13720162E+04 E0= -.13720162E+04  d E =-.137202E+04
   5 F= -.13720590E+04 E0= -.13720590E+04  d E =-.137206E+04
   6 F= -.13720814E+04 E0= -.13720814E+04  d E =-.137208E+04
   7 F= -.13720996E+04 E0= -.13720996E+04  d E =-.137210E+04
   8 F= -.13721149E+04 E0= -.13721149E+04  d E =-.137211E+04
   9 F= -.13721239E+04 E0= -.13721239E+04  d E =-.137212E+04
  10 F= -.13721334E+04 E0= -.13721334E+04  d E =-.137213E+04
  11 F= -.13721381E+04 E0= -.13721381E+04  d E =-.137214E+04
  12 F= -.13721412E+04 E0= -.13721412E+04  d E =-.137214E+04
  13 F= -.13721424E+04 E0= -.13721424E+04  d E =-.137214E+04
  14 F= -.13721435E+04 E0= -.13721435E+04  d E =-.137214E+04
   1 F= -.13721442E+04 E0= -.13721442E+04  d E =-.247995E-42
   1 F= -.13720533E+04 E0= -.13720533E+04  d E =-.311754E-33
   1 F= -.13721431E+04 E0= -.13721431E+04  d E =-.959674E-41

       N       E                     dE             d eps       ncg     rms          rms(c)
...
DAV:  11    -0.137214344190E+04    0.74544E-02   -0.63621E-02  1024   0.422E-01    0.600E-01
DAV:  12    -0.137214443821E+04   -0.99631E-03   -0.26039E-02   920   0.277E-01    0.496E-01
DAV:  13    -0.137214402483E+04    0.41338E-03   -0.21290E-03   848   0.968E-02    0.377E-01
DAV:  14    -0.137214348282E+04    0.54202E-03   -0.12144E-03   696   0.718E-02    0.236E-01
DAV:  15    -0.137214314805E+04    0.33477E-03   -0.15422E-03   704   0.748E-02    0.923E-02
DAV:  16    -0.137214313182E+04    0.16221E-04   -0.64697E-04   488   0.536E-02
   1 F= -.13721431E+04 E0= -.13721431E+04  d E =-.959674E-41

  free  energy   TOTEN  =     -1372.14313182 eV
  energy  without entropy=    -1372.14313182  energy(sigma->0) =    -1372.14313182
```

It has 2 holes more than the nominal charges would give. It started from an earlier relaxed structure of charge −3, whose atoms had ended in other places. In 18 steps F fell by 0.92 eV, E0 ended at −1372.1431 eV, and the largest force ended at 0.046 eV/Å. Its electrons are even in number, and this run had no unpaired spins. The relaxation and the second sampling of k took 85 min of wall time on 16 CPU cores.

Its atoms are Ti 1 to 12, Br 13 to 84, Sn 85 to 87 and Pb 88 to 89. These are the relaxed atoms nearest to the defect, and any others that moved far.

| Atom | From the defect (Å) | Offset x, y, z (Å) | Moved (Å) |
|---|---|---|---|
| Br14 | 1.09 | 0.31 0.46 −0.94 | 2.90 |
| Br37 | 2.65 | −1.61 −0.50 2.05 | 0.48 |
| Br31 | 2.71 | −1.57 −0.39 −2.17 | 0.40 |
| Br60 | 2.94 | 1.75 2.34 0.30 | 0.56 |
| Br33 | 3.64 | −1.12 −2.95 1.81 | 0.97 |
| Br43 | 4.47 | −1.45 3.78 1.91 | 0.16 |
| Br44 | 4.55 | −4.17 1.83 −0.09 | 0.12 |
| Br77 | 4.57 | −1.29 3.86 −2.09 | 0.11 |
| Br51 | 4.58 | 4.14 0.10 −1.97 | 0.08 |
| Br48 | 4.60 | 1.37 −2.14 −3.84 | 0.09 |
| Br59 | 4.61 | 4.10 −0.07 2.10 | 0.11 |
| Br40 | 4.70 | −4.23 −2.05 −0.08 | 0.10 |
| Br62 | 4.74 | 1.41 1.88 4.12 | 0.14 |
| Br28 | 4.77 | 1.37 2.03 −4.09 | 0.14 |
| Br63 | 5.44 | 3.72 3.67 1.52 | 0.61 |
| Pb88 | 5.90 | −0.16 −5.61 1.81 | 0.41 |

These pairs are much closer than any of their kind in the perfect crystal: Br–Br at 2.40 Å, Br–Br at 2.51 Å, Br–Br at 2.67 Å and Br–Br at 2.68 Å.

VASP's levels round the last filled one were these, in eV.

```
 k-point     1 :       0.2300    0.2700    0.3330
  band No.  band energies     occupation
    343      -0.6607      2.00000
    344      -0.6431      2.00000
    345      -0.6255      2.00000
    346      -0.3574      2.00000
    347      -0.3230      2.00000
    348      -0.2787      2.00000
    349       0.8333      0.00000
    350       1.3625      0.00000
    351       1.3956      0.00000
    352       1.4189      0.00000
    353       1.4346      0.00000
    354       1.4588      0.00000
```

The mean potential at the atoms differs from the perfect cell's so that +0.099 eV is added to each, and the perfect cell's highest filled level, −1.221 eV, is taken away. The shares are from VASP's projections on the atoms.

| Band | Level (eV) | Filling | Atoms spanned | Largest shares |
|---|---|---|---|---|
| 343 | 0.66 | 1.00 | 4 | Br37 45%, Br33 15%, Br60 10% |
| 344 | 0.68 | 1.00 | 3.7 | Br46 36%, Br20 35%, Br37 8% |
| 345 | 0.69 | 1.00 | 3.6 | Br37 48%, Br33 17%, Br20 11% |
| 346 | 0.96 | 1.00 | 7.6 | Br37 18%, Br20 18%, Br27 16% |
| 347 | 1.00 | 1.00 | 6.8 | Br14 27%, Br31 20%, Br60 12% |
| 348 | 1.04 | 1.00 | 6.6 | Br14 27%, Br37 18%, Br31 15% |
| 349 | 2.15 | 0.00 | 8 | Br63 20%, Pb89 15%, Br31 13% |

VASP's potentials at the atoms were these, in eV.

```
       1 -62.6012       2 -62.7005       3 -62.6701       4 -62.6588       5 -62.6912
       6 -62.6106       7 -62.8830       8 -62.8342       9 -62.6082      10 -62.7559
      11 -62.8012      12 -62.8628      13 -69.9306      14 -70.1511      15 -69.9888
      16 -69.8793      17 -69.8921      18 -69.9129      19 -70.0801      20 -68.5959
      21 -69.9489      22 -69.9821      23 -69.9471      24 -70.1536      25 -69.9748
      26 -70.1052      27 -68.7098      28 -69.9160      29 -69.9442      30 -70.0018
      31 -69.6367      32 -70.0185      33 -70.0690      34 -70.0741      35 -69.8935
      36 -70.1271      37 -69.1388      38 -69.9838      39 -69.9995      40 -69.9941
      41 -70.1761      42 -70.1677      43 -69.9209      44 -69.8990      45 -70.1440
      46 -68.6324      47 -69.9197      48 -69.9717      49 -70.0947      50 -70.1505
      51 -70.0325      52 -70.1818      53 -69.9803      54 -70.1798      55 -70.0106
      56 -69.2152      57 -70.0181      58 -70.1097      59 -70.1449      60 -69.4057
      61 -70.0751      62 -69.9337      63 -70.0374      64 -70.1930      65 -70.1846
      66 -69.9117      67 -70.1856      68 -70.1591      69 -69.1471      70 -69.9671
      71 -70.1743      72 -70.0081      73 -70.1670      74 -70.1000      75 -70.1179
      76 -69.9426      77 -69.8815      78 -69.9101      79 -70.1256      80 -70.0524
      81 -69.9769      82 -69.1408      83 -70.0214      84 -70.1172      85-113.2783
      86-113.2507      87-113.0693      88-102.3818      89-102.8753
```

The point-charge model gives +1.295 eV for the images. Beyond 6.55 Å the 54 far atoms' potentials differ from the model's by −0.122 V, with a scatter of 0.356 V. So E_corr = 1.295 − (−2)(−0.122) = +1.051 eV.

E_defect − E_perfect = −1372.1431 − (−1401.6158) = 29.473 eV.

With the second sampling of k the same atoms gave this.

```
   1 F= -.13721351E+04 E0= -.13721351E+04  d E =-.319464E-42
```

There the difference is −1372.1351 − (−1401.6177) = 29.483 eV. The error bar is √(0.010² + 0.713² + 0.002²), which is rounded to 0.71 eV.

Against the pure elements, with E_F = 0, E_f = 29.473 + (1.051) + (−24.336) + (−2)(−1.643) = 9.47 ± 0.71 eV. It becomes 9.47 + (−3.71) = 5.77 eV when fixed by the rival phases.

Another start, from the atoms of charge −1, ended at nearly the same energy, in 68 min of wall time on 16 CPU cores.

```
1 F= -.13721359E+04 E0= -.13721359E+04  d E =-.445386E-35
```

##### Charge −2, another start

VASP printed this energy after each step of the relaxation, in eV, and then these last iterations.

```
   1 F= -.13685666E+04 E0= -.13685666E+04  d E =-.472704E-05  mag=     2.0027
   1 F= -.13697640E+04 E0= -.13697640E+04  d E =-.136976E+04  mag=     1.9992
   2 F= -.13702237E+04 E0= -.13702237E+04  d E =-.137022E+04  mag=     2.0004
   3 F= -.13705362E+04 E0= -.13705347E+04  d E =-.137054E+04  mag=     1.8416
   4 F= -.13707933E+04 E0= -.13707916E+04  d E =-.137079E+04  mag=     1.3806
   5 F= -.13710293E+04 E0= -.13710293E+04  d E =-.137103E+04  mag=     1.9745
   6 F= -.13710886E+04 E0= -.13710886E+04  d E =-.137109E+04  mag=     2.0619
   7 F= -.13709129E+04 E0= -.13709129E+04  d E =-.137091E+04  mag=     2.1015
   8 F= -.13712730E+04 E0= -.13712730E+04  d E =-.137127E+04  mag=     2.0972
   9 F= -.13712960E+04 E0= -.13712960E+04  d E =-.137130E+04  mag=     2.0251
  10 F= -.13713248E+04 E0= -.13713248E+04  d E =-.137132E+04  mag=     1.9878
  11 F= -.13713309E+04 E0= -.13713309E+04  d E =-.137133E+04  mag=     1.9934
  12 F= -.13713360E+04 E0= -.13713360E+04  d E =-.137134E+04  mag=     1.9761
  13 F= -.13713377E+04 E0= -.13713377E+04  d E =-.137134E+04  mag=     1.9578
  14 F= -.13713384E+04 E0= -.13713384E+04  d E =-.137134E+04  mag=     1.9561
  15 F= -.13713392E+04 E0= -.13713392E+04  d E =-.137134E+04  mag=     1.9954
   1 F= -.13713397E+04 E0= -.13713397E+04  d E =-.574106E-16  mag=     2.0000

       N       E                     dE             d eps       ncg     rms          rms(c)
...
DAV:   3    -0.137134081260E+04    0.55828E-01   -0.20689E-01  1632   0.916E-01    0.518E-01
DAV:   4    -0.137134101670E+04   -0.20410E-03   -0.73715E-02  1928   0.473E-01    0.418E-01
DAV:   5    -0.137134092894E+04    0.87759E-04   -0.12438E-02  1936   0.195E-01    0.288E-01
DAV:   6    -0.137134027750E+04    0.65144E-03   -0.43852E-03  1888   0.144E-01    0.175E-01
DAV:   7    -0.137133984811E+04    0.42939E-03   -0.18612E-03  1544   0.884E-02    0.613E-02
DAV:   8    -0.137133973612E+04    0.11199E-03   -0.73000E-04  1188   0.581E-02
   1 F= -.13713397E+04 E0= -.13713397E+04  d E =-.574106E-16  mag=     2.0000

  free  energy   TOTEN  =     -1371.33973612 eV
  energy  without entropy=    -1371.33973612  energy(sigma->0) =    -1371.33973612
```

It has 2 holes more than the nominal charges would give. It started from the perfect crystal's positions, with the bonds round one or two ions bent to hold the extra charge, slightly shaken. In 17 steps F fell by 2.77 eV, E0 ended at −1371.3397 eV, and the largest force ended at 0.035 eV/Å. The cell's moment is 2.00 μB. The relaxation and the second sampling of k took 216 min of wall time on 16 CPU cores.

Its atoms are Ti 1 to 12, Br 13 to 84, Sn 85 to 87 and Pb 88 to 89. These are the relaxed atoms nearest to the defect, and any others that moved far or hold much spin, with the moments that VASP found in their spheres.

| Atom | From the defect (Å) | Offset x, y, z (Å) | Moved (Å) | Moment (μB) |
|---|---|---|---|---|
| Br60 | 2.01 | 1.65 1.13 0.18 | 0.95 | 0.01 |
| Br14 | 2.04 | 1.67 −1.16 −0.06 | 0.83 | 0.01 |
| Br37 | 2.17 | −1.67 −0.45 1.30 | 0.82 | 0.30 |
| Br31 | 2.22 | −1.63 −0.07 −1.51 | 0.55 | 0.43 |
| Br33 | 3.74 | −1.18 −3.12 1.69 | 0.80 | 0.01 |
| Br43 | 4.34 | −1.27 3.71 1.85 | 0.30 | 0.00 |
| Br28 | 4.52 | 1.26 1.95 −3.88 | 0.13 | 0.00 |
| Br48 | 4.58 | 1.30 −2.03 −3.89 | 0.09 | 0.00 |
| Br77 | 4.60 | −1.33 3.93 −1.99 | 0.07 | 0.00 |
| Br22 | 4.67 | 1.42 −1.87 4.04 | 0.10 | 0.00 |
| Br25 | 4.70 | −1.37 −3.99 −2.06 | 0.04 | 0.00 |
| Br62 | 4.77 | 1.44 1.89 4.14 | 0.18 | 0.00 |
| Br44 | 4.79 | −4.34 2.03 0.00 | 0.18 | 0.00 |
| Br59 | 4.82 | 4.31 −0.04 2.16 | 0.19 | 0.00 |
| Br63 | 5.44 | 3.65 3.64 1.71 | 0.52 | 0.17 |
| Pb88 | 5.92 | −0.16 −5.60 1.92 | 0.35 | 0.00 |
| Pb89 | 8.13 | 5.35 5.80 1.97 | 0.22 | 0.14 |
| Br82 | 9.13 | 6.99 5.88 −0.17 | 0.09 | 0.13 |
| Br69 | 9.19 | 3.91 8.09 1.97 | 0.12 | 0.14 |
| Br56 | 10.07 | 7.02 5.94 4.12 | 0.07 | 0.16 |

These pairs are much closer than any of their kind in the perfect crystal: Br–Br at 2.31 Å, Br–Br at 2.75 Å and Br–Br at 2.83 Å.

VASP's levels round the last filled one were these, in eV.

```
 spin component 1
 k-point     1 :       0.2300    0.2700    0.3330
  band No.  band energies     occupation
    344      -0.8446      1.00000
    345      -0.7673      1.00000
    346      -0.5529      1.00000
    347      -0.4899      1.00000
    348      -0.0465      1.00000
    349       0.3894      1.00000
    350       0.9322      0.00000
    351       1.4169      0.00000
    352       1.4488      0.00000
    353       1.4910      0.00000
    354       1.4983      0.00000
    355       1.5173      0.00000
 spin component 2
 k-point     1 :       0.2300    0.2700    0.3330
  band No.  band energies     occupation
    342      -0.8017      1.00000
    343      -0.7794      1.00000
    344      -0.7667      1.00000
    345      -0.7041      1.00000
    346      -0.3537      1.00000
    347      -0.2944      1.00000
    348       0.8839      0.00000
    349       0.9120      0.00000
    350       1.3083      0.00000
    351       1.4233      0.00000
    352       1.4512      0.00000
    353       1.4947      0.00000
```

The mean potential at the atoms differs from the perfect cell's so that +0.095 eV is added to each, and the perfect cell's highest filled level, −1.221 eV, is taken away. The shares are from VASP's projections on the atoms.

| Spin | Band | Level (eV) | Filling | Atoms spanned | Largest shares |
|---|---|---|---|---|---|
| up | 344 | 0.47 | 1.00 | 3.5 | Br56 46%, Br69 24%, Br82 12% |
| up | 345 | 0.55 | 1.00 | 5.8 | Br60 27%, Br14 26%, Br37 12% |
| up | 346 | 0.76 | 1.00 | 2.1 | Br31 66%, Br37 14%, Br60 6% |
| up | 347 | 0.83 | 1.00 | 2.3 | Br31 65%, Br37 10%, Br14 7% |
| up | 348 | 1.27 | 1.00 | 2.5 | Br31 47%, Br37 43%, Br33 3% |
| up | 349 | 1.71 | 1.00 | 5.7 | Pb89 22%, Br63 19%, Br56 19% |
| up | 350 | 2.25 | 0.00 | 5.9 | Br33 26%, Br37 19%, Pb88 18% |
| down | 342 | 0.51 | 1.00 | 5.6 | Br56 34%, Br82 19%, Br63 13% |
| down | 343 | 0.54 | 1.00 | 5.2 | Br82 30%, Br63 29%, Br69 10% |
| down | 344 | 0.55 | 1.00 | 2.8 | Br56 53%, Br69 26%, Br82 5% |
| down | 345 | 0.61 | 1.00 | 7.1 | Br60 22%, Br14 21%, Br37 15% |
| down | 346 | 0.96 | 1.00 | 2 | Br31 70%, Br37 11%, Br60 4% |
| down | 347 | 1.02 | 1.00 | 1.9 | Br31 73%, Br37 10%, Br14 4% |
| down | 348 | 2.20 | 0.00 | 6.3 | Pb89 22%, Br63 18%, Br56 18% |

VASP's potentials at the atoms were these, in eV.

```
       1 -62.7471       2 -62.8430       3 -62.5774       4 -62.6558       5 -62.6971
       6 -62.7503       7 -62.7432       8 -62.7004       9 -62.6804      10 -62.6868
      11 -62.7511      12 -62.6814      13 -70.0457      14 -70.3370      15 -69.9722
      16 -70.0261      17 -69.9556      18 -70.0608      19 -70.0501      20 -69.2258
      21 -69.9648      22 -70.1104      23 -70.0594      24 -70.1104      25 -69.9935
      26 -70.0998      27 -69.3006      28 -70.0331      29 -70.0533      30 -69.9328
      31 -68.6784      32 -70.1368      33 -70.1161      34 -70.0257      35 -70.0471
      36 -70.1106      37 -69.5268      38 -70.0059      39 -70.1395      40 -69.9348
      41 -70.0499      42 -70.0194      43 -70.0433      44 -69.9240      45 -70.0249
      46 -69.1720      47 -70.0005      48 -70.0036      49 -70.0614      50 -70.1057
      51 -70.0099      52 -70.0087      53 -69.8848      54 -70.0496      55 -70.0008
      56 -68.7652      57 -69.9730      58 -69.9830      59 -70.0363      60 -70.3585
      61 -70.0346      62 -70.0048      63 -68.8286      64 -70.0670      65 -70.0428
      66 -69.9700      67 -70.1383      68 -70.0023      69 -68.7882      70 -69.9510
      71 -70.0354      72 -70.0532      73 -70.1105      74 -70.0475      75 -69.9837
      76 -69.9834      77 -70.0244      78 -70.0382      79 -70.0834      80 -69.9655
      81 -70.1189      82 -68.7890      83 -69.9200      84 -70.0594      85-113.2346
      86-113.2256      87-113.1637      88-102.9810      89-102.4096
```

The point-charge model gives +1.295 eV for the images. Beyond 6.55 Å the 54 far atoms' potentials differ from the model's by −0.164 V, with a scatter of 0.399 V. So E_corr = 1.295 − (−2)(−0.164) = +0.967 eV.

E_defect − E_perfect = −1371.3397 − (−1401.6158) = 30.276 eV.

With the second sampling of k the same atoms gave this.

```
   1 F= -.13713368E+04 E0= -.13713368E+04  d E =-.176902E-18  mag=     2.0001
```

There the difference is −1371.3368 − (−1401.6177) = 30.281 eV. The error bar is √(0.005² + 0.798² + 0.004²), which is rounded to 0.80 eV.

Against the pure elements, with E_F = 0, E_f = 30.276 + (0.967) + (−24.336) + (−2)(−1.643) = 10.19 ± 0.80 eV. It becomes 10.19 + (−3.71) = 6.48 eV when fixed by the rival phases. The first start shown for this charge has a formation energy lower by 0.719 eV, and that one counts.

##### Charge −3

VASP printed this energy after each step of the relaxation, in eV, and then these last iterations.

```
   1 F= -.13686743E+04 E0= -.13686743E+04  d E =-.269974E-07  mag=     0.9998
   1 F= -.13694377E+04 E0= -.13694377E+04  d E =-.136944E+04  mag=     1.0199
   2 F= -.13697265E+04 E0= -.13697265E+04  d E =-.136973E+04  mag=     1.0208
   3 F= -.13700500E+04 E0= -.13700500E+04  d E =-.137005E+04  mag=     0.9999
   4 F= -.13703277E+04 E0= -.13703277E+04  d E =-.137033E+04  mag=     1.0008
   5 F= -.13705870E+04 E0= -.13705870E+04  d E =-.137059E+04  mag=     0.9996
   6 F= -.13706710E+04 E0= -.13706710E+04  d E =-.137067E+04  mag=     0.9979
   7 F= -.13708896E+04 E0= -.13708896E+04  d E =-.137089E+04  mag=     1.0016
   8 F= -.13710029E+04 E0= -.13710029E+04  d E =-.137100E+04  mag=     0.9974
   9 F= -.13710967E+04 E0= -.13710967E+04  d E =-.137110E+04  mag=     1.0008
  10 F= -.13711635E+04 E0= -.13711635E+04  d E =-.137116E+04  mag=     1.0000
  11 F= -.13712056E+04 E0= -.13712056E+04  d E =-.137121E+04  mag=     1.0001
  12 F= -.13712444E+04 E0= -.13712444E+04  d E =-.137124E+04  mag=     1.0005
  13 F= -.13712595E+04 E0= -.13712595E+04  d E =-.137126E+04  mag=     0.9997
  14 F= -.13712719E+04 E0= -.13712719E+04  d E =-.137127E+04  mag=     1.0004
  15 F= -.13712791E+04 E0= -.13712791E+04  d E =-.137128E+04  mag=     1.0004
  16 F= -.13712835E+04 E0= -.13712835E+04  d E =-.137128E+04  mag=     1.0000
  17 F= -.13712872E+04 E0= -.13712872E+04  d E =-.137129E+04  mag=     1.0000
  18 F= -.13712902E+04 E0= -.13712902E+04  d E =-.137129E+04  mag=     1.0000
  19 F= -.13712917E+04 E0= -.13712917E+04  d E =-.137129E+04  mag=     0.9997
  20 F= -.13712937E+04 E0= -.13712937E+04  d E =-.137129E+04  mag=     1.0000
   1 F= -.13712948E+04 E0= -.13712948E+04  d E =-.355852E-46  mag=     1.0000
   1 F= -.13712389E+04 E0= -.13712389E+04  d E =-.311990E-22  mag=     1.0003
   1 F= -.13712951E+04 E0= -.13712951E+04  d E =-.233442E-12  mag=     1.0000

       N       E                     dE             d eps       ncg     rms          rms(c)
...
DAV:  13    -0.137129932118E+04    0.14192E-02   -0.39478E-03  1856   0.121E-01    0.150E-01
DAV:  14    -0.137129720506E+04    0.21161E-02   -0.24394E-03  1688   0.172E-01    0.888E-02
DAV:  15    -0.137129489372E+04    0.23113E-02   -0.44715E-03  1504   0.264E-01    0.127E-01
DAV:  16    -0.137129505166E+04   -0.15794E-03   -0.10596E-02  1688   0.168E-01    0.123E-01
DAV:  17    -0.137129519715E+04   -0.14548E-03   -0.31916E-03  1640   0.855E-02    0.108E-01
DAV:  18    -0.137129512473E+04    0.72417E-04   -0.20475E-04   848   0.323E-02
   1 F= -.13712951E+04 E0= -.13712951E+04  d E =-.233442E-12  mag=     1.0000

  free  energy   TOTEN  =     -1371.29512473 eV
  energy  without entropy=    -1371.29512473  energy(sigma->0) =    -1371.29512473
```

It has 1 hole more than the nominal charges would give. It started from the perfect crystal's positions, with the bonds round one or two ions bent to hold the extra charge, slightly shaken. In 24 steps F fell by 2.62 eV, E0 ended at −1371.2951 eV, and the largest force ended at 0.062 eV/Å. The cell's moment is 1.00 μB. The relaxation and the second sampling of k took 124 min of wall time on 16 CPU cores.

Its atoms are Ti 1 to 12, Br 13 to 84, Sn 85 to 87 and Pb 88 to 89. These are the relaxed atoms nearest to the defect, and any others that moved far or hold much spin, with the moments that VASP found in their spheres.

| Atom | From the defect (Å) | Offset x, y, z (Å) | Moved (Å) | Moment (μB) |
|---|---|---|---|---|
| Br14 | 1.27 | 0.71 −0.49 −0.94 | 1.95 | 0.27 |
| Br60 | 2.32 | 1.70 1.57 0.21 | 0.56 | 0.03 |
| Br37 | 2.58 | −1.55 −0.42 2.02 | 0.40 | 0.00 |
| Br31 | 2.90 | −1.69 −0.16 −2.35 | 0.48 | 0.40 |
| Br33 | 3.59 | −1.11 −2.87 1.84 | 1.03 | 0.00 |
| Br43 | 4.30 | −1.24 3.67 1.88 | 0.34 | 0.00 |
| Br77 | 4.56 | −1.28 3.89 −2.03 | 0.09 | 0.00 |
| Br44 | 4.59 | −4.17 1.91 −0.07 | 0.05 | 0.00 |
| Br28 | 4.61 | 1.35 1.93 −3.96 | 0.09 | 0.00 |
| Br25 | 4.65 | −1.24 −4.01 −2.00 | 0.13 | 0.00 |
| Br40 | 4.65 | −4.21 −1.98 −0.11 | 0.13 | 0.00 |
| Br59 | 4.69 | 4.16 −0.07 2.16 | 0.13 | 0.00 |
| Br51 | 4.70 | 4.24 0.08 −2.04 | 0.10 | 0.00 |
| Br63 | 4.77 | 3.00 3.44 1.37 | 1.29 | 0.02 |
| Br62 | 4.88 | 1.46 1.82 4.29 | 0.33 | 0.00 |
| Pb88 | 5.86 | −0.16 −5.56 1.85 | 0.42 | 0.00 |
| Pb89 | 7.97 | 5.29 5.57 2.12 | 0.46 | 0.00 |

These pairs are much closer than any of their kind in the perfect crystal: Br–Br at 2.49 Å, Br–Br at 2.56 Å, Br–Br at 2.56 Å and Br–Br at 2.80 Å.

VASP's levels round the last filled one were these, in eV.

```
 spin component 1
 k-point     1 :       0.2300    0.2700    0.3330
  band No.  band energies     occupation
    344      -0.4587      1.00000
    345      -0.3976      1.00000
    346      -0.3798      1.00000
    347      -0.3119      1.00000
    348       0.0194      1.00000
    349       0.2608      1.00000
    350       1.3339      0.00000
    351       1.3624      0.00000
    352       1.3851      0.00000
    353       1.3994      0.00000
    354       1.4172      0.00000
    355       1.4252      0.00000
 spin component 2
 k-point     1 :       0.2300    0.2700    0.3330
  band No.  band energies     occupation
    343      -0.4582      1.00000
    344      -0.3998      1.00000
    345      -0.3954      1.00000
    346      -0.3735      1.00000
    347      -0.1836      1.00000
    348       0.0825      1.00000
    349       1.2369      0.00000
    350       1.3353      0.00000
    351       1.3629      0.00000
    352       1.3861      0.00000
    353       1.4003      0.00000
    354       1.4184      0.00000
```

The mean potential at the atoms differs from the perfect cell's so that +0.077 eV is added to each, and the perfect cell's highest filled level, −1.221 eV, is taken away. The shares are from VASP's projections on the atoms.

| Spin | Band | Level (eV) | Filling | Atoms spanned | Largest shares |
|---|---|---|---|---|---|
| up | 344 | 0.84 | 1.00 | 2.7 | Br69 49%, Br82 37% |
| up | 345 | 0.90 | 1.00 | 2.4 | Br56 50%, Br82 41% |
| up | 346 | 0.92 | 1.00 | 2.4 | Br56 51%, Br69 39% |
| up | 347 | 0.99 | 1.00 | 4.7 | Br14 30%, Br31 24%, Br60 21% |
| up | 348 | 1.32 | 1.00 | 7.9 | Br56 18%, Br69 17%, Pb89 14% |
| up | 349 | 1.56 | 1.00 | 4.5 | Br31 33%, Br14 31%, Br60 8% |
| up | 350 | 2.63 | 0.00 | 6.8 | Ti12 30%, Ti7 19%, Ti2 9% |
| down | 343 | 0.84 | 1.00 | 3 | Br69 46%, Br82 35% |
| down | 344 | 0.90 | 1.00 | 3.4 | Br31 50%, Br56 19%, Br69 7% |
| down | 345 | 0.90 | 1.00 | 2.7 | Br56 47%, Br82 39%, Br31 5% |
| down | 346 | 0.92 | 1.00 | 3.5 | Br56 37%, Br69 36%, Br31 14% |
| down | 347 | 1.11 | 1.00 | 3.7 | Br31 39%, Br14 30%, Br60 15% |
| down | 348 | 1.38 | 1.00 | 6.6 | Br56 22%, Br69 18%, Pb89 18% |
| down | 349 | 2.54 | 0.00 | 4.3 | Br31 38%, Br14 26%, Ti8 9% |

VASP's potentials at the atoms were these, in eV.

```
       1 -62.7177       2 -62.8463       3 -62.6507       4 -62.7256       5 -62.6765
       6 -62.6877       7 -62.8904       8 -62.7207       9 -62.6501      10 -62.7712
      11 -62.8228      12 -62.8629      13 -69.9746      14 -69.5285      15 -70.0703
      16 -69.9765      17 -69.9578      18 -70.0477      19 -70.1415      20 -68.6989
      21 -70.0262      22 -70.1421      23 -70.0338      24 -70.1930      25 -69.9818
      26 -70.1297      27 -68.7924      28 -70.0084      29 -70.0179      30 -70.0160
      31 -68.6107      32 -70.1866      33 -70.1980      34 -70.1332      35 -70.0254
      36 -70.1502      37 -69.3132      38 -70.0049      39 -70.1567      40 -69.9841
      41 -70.1927      42 -70.1921      43 -70.0302      44 -69.9700      45 -70.0816
      46 -68.7159      47 -69.9939      48 -70.0135      49 -70.0999      50 -70.1688
      51 -70.0869      52 -70.2171      53 -69.9496      54 -70.1908      55 -69.9999
      56 -68.1455      57 -70.0526      58 -70.0064      59 -70.1838      60 -69.8345
      61 -70.1086      62 -70.0100      63 -69.0884      64 -70.2322      65 -70.2349
      66 -69.9696      67 -70.2478      68 -70.0625      69 -68.2001      70 -70.0500
      71 -70.2096      72 -70.1033      73 -70.1897      74 -70.1319      75 -70.0265
      76 -70.0002      77 -69.9997      78 -70.0015      79 -70.1436      80 -70.0931
      81 -70.1362      82 -68.2437      83 -70.0069      84 -70.1682      85-113.3224
      86-113.2773      87-113.1663      88-102.4968      89-101.9244
```

Br56, 10.3 Å away, lies 2.1 V from the far atoms' median. So the alignment leaves out Br56 and Pb89. Br69, 9.1 Å away, lies 2.0 V from the far atoms' median. So the alignment leaves out Br69. Br82, 9.2 Å away, lies 2.0 V from the far atoms' median. So the alignment leaves out Br82.

The point-charge model gives +2.914 eV for the images. Beyond 6.55 Å the 50 remaining far atoms' potentials differ from the model's by −0.141 V, with a scatter of 0.266 V. So E_corr = 2.914 − (−3)(−0.141) = +2.490 eV.

E_defect − E_perfect = −1371.2951 − (−1401.6158) = 30.321 eV.

With the second sampling of k the same atoms gave this.

```
   1 F= -.13712875E+04 E0= -.13712875E+04  d E =-.956058E-13  mag=     1.0001
```

There the difference is −1371.2875 − (−1401.6177) = 30.330 eV. The error bar is √(0.010² + 0.799² + 0.002²), which is rounded to 0.80 eV.

Against the pure elements, with E_F = 0, E_f = 30.321 + (2.490) + (−24.336) + (−3)(−1.643) = 13.41 ± 0.80 eV. It becomes 13.41 + (−3.71) = 9.70 eV when fixed by the rival phases.

##### Charge −3, another start, from the atoms of charge −2

VASP printed this energy after each step of the relaxation, in eV, and then these last iterations.

```
   1 F= -.13703385E+04 E0= -.13703331E+04  d E =-.107520E-01  mag=     0.9988
   1 F= -.13702274E+04 E0= -.13702223E+04  d E =-.137023E+04  mag=     0.9996
   2 F= -.13704790E+04 E0= -.13704744E+04  d E =-.137048E+04  mag=     1.0007
   3 F= -.13705879E+04 E0= -.13705842E+04  d E =-.137059E+04  mag=     0.9989
   4 F= -.13707099E+04 E0= -.13707099E+04  d E =-.137071E+04  mag=     1.0012
   5 F= -.13707280E+04 E0= -.13707280E+04  d E =-.137073E+04  mag=     0.9983
   6 F= -.13708397E+04 E0= -.13708397E+04  d E =-.137084E+04  mag=     0.9989
   7 F= -.13709126E+04 E0= -.13709126E+04  d E =-.137091E+04  mag=     0.9989
   8 F= -.13709586E+04 E0= -.13709586E+04  d E =-.137096E+04  mag=     0.9997
   9 F= -.13709900E+04 E0= -.13709900E+04  d E =-.137099E+04  mag=     1.0007
  10 F= -.13710384E+04 E0= -.13710384E+04  d E =-.137104E+04  mag=     0.9997
  11 F= -.13710460E+04 E0= -.13710460E+04  d E =-.137105E+04  mag=     0.9984
  12 F= -.13710899E+04 E0= -.13710899E+04  d E =-.137109E+04  mag=     1.0004
  13 F= -.13711151E+04 E0= -.13711151E+04  d E =-.137112E+04  mag=     0.9999
  14 F= -.13711096E+04 E0= -.13711096E+04  d E =-.137111E+04  mag=     1.0003
  15 F= -.13711394E+04 E0= -.13711394E+04  d E =-.137114E+04  mag=     1.0001
  16 F= -.13711438E+04 E0= -.13711438E+04  d E =-.137114E+04  mag=     1.0000
  17 F= -.13711475E+04 E0= -.13711475E+04  d E =-.137115E+04  mag=     1.0004
  18 F= -.13711493E+04 E0= -.13711493E+04  d E =-.137115E+04  mag=     1.0001
  19 F= -.13711510E+04 E0= -.13711510E+04  d E =-.137115E+04  mag=     1.0002
  20 F= -.13711534E+04 E0= -.13711534E+04  d E =-.137115E+04  mag=     1.0002
   1 F= -.13711547E+04 E0= -.13711547E+04  d E =-.350758E-35  mag=     1.0000

       N       E                     dE             d eps       ncg     rms          rms(c)
...
DAV:   7    -0.137115570974E+04    0.13987E-02   -0.13457E-02  1800   0.197E-01    0.135E-01
DAV:   8    -0.137115542175E+04    0.28799E-03   -0.30632E-03  1720   0.111E-01    0.155E-01
DAV:   9    -0.137115519847E+04    0.22328E-03   -0.88240E-04  1312   0.488E-02    0.102E-01
DAV:  10    -0.137115487226E+04    0.32621E-03   -0.51330E-04  1128   0.591E-02    0.661E-02
DAV:  11    -0.137115466306E+04    0.20920E-03   -0.16430E-03  1704   0.779E-02    0.507E-02
DAV:  12    -0.137115466859E+04   -0.55381E-05   -0.71673E-04  1144   0.466E-02
   1 F= -.13711547E+04 E0= -.13711547E+04  d E =-.350758E-35  mag=     1.0000

  free  energy   TOTEN  =     -1371.15466859 eV
  energy  without entropy=    -1371.15466859  energy(sigma->0) =    -1371.15466859
```

It has 1 hole more than the nominal charges would give. It started from an earlier relaxed structure of charge −2, whose atoms had ended in other places. In 22 steps F fell by 0.82 eV, E0 ended at −1371.1547 eV, and the largest force ended at 0.040 eV/Å. The cell's moment is 1.00 μB. The relaxation and the second sampling of k took 138 min of wall time on 16 CPU cores.

Its atoms are Ti 1 to 12, Br 13 to 84, Sn 85 to 87 and Pb 88 to 89. These are the relaxed atoms nearest to the defect, and any others that moved far or hold much spin, with the moments that VASP found in their spheres.

| Atom | From the defect (Å) | Offset x, y, z (Å) | Moved (Å) | Moment (μB) |
|---|---|---|---|---|
| Br60 | 1.95 | 1.71 0.82 0.43 | 1.32 | 0.00 |
| Br31 | 2.17 | −1.62 0.02 −1.45 | 0.60 | 0.42 |
| Br37 | 2.19 | −1.68 −0.49 1.32 | 0.85 | 0.29 |
| Br14 | 2.25 | 1.66 −1.51 −0.13 | 0.50 | 0.00 |
| Br33 | 3.81 | −1.25 −3.14 1.75 | 0.73 | 0.01 |
| Br43 | 4.20 | −1.38 3.55 1.77 | 0.45 | 0.00 |
| Br63 | 4.27 | 2.22 3.40 1.32 | 2.00 | 0.00 |
| Br28 | 4.51 | 1.24 1.95 −3.88 | 0.15 | 0.00 |
| Br25 | 4.60 | −1.35 −3.90 −2.05 | 0.12 | 0.00 |
| Br48 | 4.62 | 1.30 −1.98 −3.97 | 0.12 | 0.00 |
| Br77 | 4.70 | −1.28 4.05 −2.01 | 0.09 | 0.00 |
| Br22 | 4.71 | 1.47 −1.98 4.01 | 0.13 | 0.00 |
| Br51 | 4.76 | 4.22 0.12 −2.20 | 0.24 | 0.00 |
| Br44 | 4.81 | −4.34 2.06 0.04 | 0.22 | 0.00 |
| Br40 | 4.87 | −4.43 −2.01 −0.15 | 0.31 | 0.00 |
| Br62 | 4.99 | 1.64 1.73 4.39 | 0.51 | 0.00 |
| Sn87 | 5.08 | 0.46 3.71 3.44 | 0.75 | 0.00 |
| Pb88 | 5.95 | −0.18 −5.61 1.97 | 0.35 | 0.00 |
| Br66 | 6.44 | 1.32 6.30 −0.26 | 0.36 | 0.00 |
| Br13 | 6.81 | −1.12 3.92 5.45 | 0.59 | 0.00 |
| Pb89 | 7.88 | 5.19 5.55 2.09 | 0.54 | 0.00 |

These pairs are much closer than any of their kind in the perfect crystal: Br–Br at 2.40 Å, Br–Br at 2.73 Å, Br–Br at 2.78 Å and Br–Br at 2.82 Å.

VASP's levels round the last filled one were these, in eV.

```
 spin component 1
 k-point     1 :       0.2300    0.2700    0.3330
  band No.  band energies     occupation
    344      -0.3323      1.00000
    345      -0.3146      1.00000
    346      -0.3018      1.00000
    347      -0.2789      1.00000
    348      -0.0848      1.00000
    349      -0.0017      1.00000
    350       0.9337      0.00000
    351       1.3724      0.00000
    352       1.4042      0.00000
    353       1.4190      0.00000
    354       1.4306      0.00000
    355       1.4478      0.00000
 spin component 2
 k-point     1 :       0.2300    0.2700    0.3330
  band No.  band energies     occupation
    343      -0.3503      1.00000
    344      -0.3313      1.00000
    345      -0.3135      1.00000
    346      -0.2842      1.00000
    347      -0.2485      1.00000
    348      -0.0016      1.00000
    349       0.8661      0.00000
    350       1.2834      0.00000
    351       1.3800      0.00000
    352       1.4063      0.00000
    353       1.4224      0.00000
    354       1.4354      0.00000
```

The mean potential at the atoms differs from the perfect cell's so that +0.075 eV is added to each, and the perfect cell's highest filled level, −1.221 eV, is taken away. The shares are from VASP's projections on the atoms.

| Spin | Band | Level (eV) | Filling | Atoms spanned | Largest shares |
|---|---|---|---|---|---|
| up | 344 | 0.96 | 1.00 | 3.3 | Br69 44%, Br82 25%, Br56 22% |
| up | 345 | 0.98 | 1.00 | 3 | Br56 46%, Br82 33%, Br69 7% |
| up | 346 | 0.99 | 1.00 | 5.6 | Br14 28%, Br60 27%, Br56 10% |
| up | 347 | 1.02 | 1.00 | 4.3 | Br69 41%, Br56 21%, Br82 12% |
| up | 348 | 1.21 | 1.00 | 2.6 | Br31 46%, Br37 41%, Br33 3% |
| up | 349 | 1.29 | 1.00 | 4.9 | Br69 26%, Br56 23%, Br82 22% |
| up | 350 | 2.23 | 0.00 | 6 | Br33 26%, Br37 20%, Pb88 17% |
| down | 343 | 0.95 | 1.00 | 3.1 | Br31 54%, Br60 13%, Br37 12% |
| down | 344 | 0.97 | 1.00 | 3.4 | Br69 43%, Br82 24%, Br56 21% |
| down | 345 | 0.98 | 1.00 | 2.7 | Br56 49%, Br82 37%, Br69 6% |
| down | 346 | 1.01 | 1.00 | 3.4 | Br69 45%, Br56 26%, Br82 15% |
| down | 347 | 1.05 | 1.00 | 4.8 | Br31 28%, Br14 28%, Br60 22% |
| down | 348 | 1.29 | 1.00 | 4.9 | Br69 26%, Br56 23%, Br82 23% |
| down | 349 | 2.16 | 0.00 | 6.7 | Br37 22%, Br33 21%, Pb88 14% |

VASP's potentials at the atoms were these, in eV.

```
       1 -62.7783       2 -62.8776       3 -62.6392       4 -62.7828       5 -62.7682
       6 -62.8275       7 -62.8287       8 -62.7609       9 -62.6048      10 -62.7242
      11 -62.7248      12 -62.7268      13 -69.0337      14 -69.3834      15 -70.1322
      16 -70.0990      17 -69.8845      18 -70.0914      19 -70.0373      20 -69.2207
      21 -70.1110      22 -70.1420      23 -70.1683      24 -70.2028      25 -70.0703
      26 -70.1816      27 -69.2994      28 -70.0763      29 -70.1615      30 -70.0171
      31 -68.7591      32 -70.1965      33 -70.1375      34 -70.0683      35 -70.1043
      36 -70.2084      37 -69.6314      38 -70.1046      39 -70.1975      40 -70.0249
      41 -70.1365      42 -70.0718      43 -69.5261      44 -70.0602      45 -70.1119
      46 -69.1612      47 -69.9642      48 -70.0901      49 -70.1390      50 -70.1759
      51 -70.0522      52 -70.1201      53 -69.9579      54 -70.1482      55 -70.0867
      56 -68.0889      57 -70.0333      58 -70.0475      59 -70.1067      60 -69.9016
      61 -70.0274      62 -69.5196      63 -69.2969      64 -70.1844      65 -70.1076
      66 -69.9529      67 -70.2363      68 -70.0937      69 -68.0970      70 -70.0968
      71 -70.1444      72 -69.5890      73 -70.1899      74 -70.0281      75 -70.0459
      76 -69.9644      77 -70.0675      78 -70.1432      79 -70.1635      80 -70.0572
      81 -70.1499      82 -68.1338      83 -70.0052      84 -70.0832      85-113.3298
      86-113.3123      87-112.7043      88-102.9764      89-101.8732
```

Br56, 10.2 Å away, lies 2.1 V from the far atoms' median. So the alignment leaves out Br56 and Pb89. Br69, 9.2 Å away, lies 2.1 V from the far atoms' median. So the alignment leaves out Br69. Br82, 9.1 Å away, lies 2.0 V from the far atoms' median. So the alignment leaves out Br82.

The point-charge model gives +2.914 eV for the images. Beyond 6.55 Å the 50 remaining far atoms' potentials differ from the model's by −0.157 V, with a scatter of 0.241 V. So E_corr = 2.914 − (−3)(−0.157) = +2.443 eV.

E_defect − E_perfect = −1371.1547 − (−1401.6158) = 30.461 eV.

With the second sampling of k the same atoms gave this.

```
   1 F= -.13711524E+04 E0= -.13711524E+04  d E =-.852185E-11  mag=     1.0000
```

There the difference is −1371.1524 − (−1401.6177) = 30.465 eV. The error bar is √(0.004² + 0.723² + 0.001²), which is rounded to 0.73 eV.

Against the pure elements, with E_F = 0, E_f = 30.461 + (2.443) + (−24.336) + (−3)(−1.643) = 13.50 ± 0.73 eV. It becomes 13.50 + (−3.71) = 9.79 eV when fixed by the rival phases. The first start shown for this charge has a formation energy lower by 0.093 eV, and that one counts.

##### Charge −4

VASP printed this energy after each step of the relaxation, in eV, and then these last iterations.

```
   1 F= -.13673481E+04 E0= -.13673410E+04  d E =-.142212E-01
   1 F= -.13680861E+04 E0= -.13680778E+04  d E =-.136809E+04
   2 F= -.13683806E+04 E0= -.13683751E+04  d E =-.136838E+04
   3 F= -.13686187E+04 E0= -.13686160E+04  d E =-.136862E+04
   4 F= -.13681796E+04 E0= -.13681796E+04  d E =-.136818E+04
   5 F= -.13688653E+04 E0= -.13688651E+04  d E =-.136887E+04
   6 F= -.13691431E+04 E0= -.13691431E+04  d E =-.136914E+04
   7 F= -.13691860E+04 E0= -.13691860E+04  d E =-.136919E+04
   8 F= -.13694579E+04 E0= -.13694579E+04  d E =-.136946E+04
   9 F= -.13696288E+04 E0= -.13696288E+04  d E =-.136963E+04
  10 F= -.13698263E+04 E0= -.13698263E+04  d E =-.136983E+04
  11 F= -.13698224E+04 E0= -.13698224E+04  d E =-.136982E+04
  12 F= -.13699908E+04 E0= -.13699908E+04  d E =-.136999E+04
  13 F= -.13700875E+04 E0= -.13700875E+04  d E =-.137009E+04
  14 F= -.13701838E+04 E0= -.13701838E+04  d E =-.137018E+04
  15 F= -.13702149E+04 E0= -.13702149E+04  d E =-.137021E+04
  16 F= -.13702798E+04 E0= -.13702798E+04  d E =-.137028E+04
  17 F= -.13703091E+04 E0= -.13703091E+04  d E =-.137031E+04
  18 F= -.13703433E+04 E0= -.13703433E+04  d E =-.137034E+04
  19 F= -.13703939E+04 E0= -.13703939E+04  d E =-.137039E+04
  20 F= -.13702468E+04 E0= -.13702468E+04  d E =-.137025E+04
  21 F= -.13704727E+04 E0= -.13704727E+04  d E =-.137047E+04
  22 F= -.13705160E+04 E0= -.13705160E+04  d E =-.137052E+04
  23 F= -.13705353E+04 E0= -.13705353E+04  d E =-.137054E+04
  24 F= -.13705486E+04 E0= -.13705486E+04  d E =-.137055E+04
  25 F= -.13705553E+04 E0= -.13705553E+04  d E =-.137056E+04
  26 F= -.13705600E+04 E0= -.13705600E+04  d E =-.137056E+04
  27 F= -.13705670E+04 E0= -.13705670E+04  d E =-.137057E+04
  28 F= -.13705723E+04 E0= -.13705723E+04  d E =-.137057E+04
  29 F= -.13705776E+04 E0= -.13705776E+04  d E =-.137058E+04
  30 F= -.13705770E+04 E0= -.13705770E+04  d E =-.137058E+04
  31 F= -.13705851E+04 E0= -.13705851E+04  d E =-.137059E+04
  32 F= -.13705819E+04 E0= -.13705819E+04  d E =-.137058E+04
  33 F= -.13705919E+04 E0= -.13705919E+04  d E =-.137059E+04
  34 F= -.13705884E+04 E0= -.13705884E+04  d E =-.137059E+04
  35 F= -.13705845E+04 E0= -.13705845E+04  d E =-.137058E+04
  36 F= -.13705945E+04 E0= -.13705945E+04  d E =-.137059E+04
  37 F= -.13705883E+04 E0= -.13705883E+04  d E =-.137059E+04
  38 F= -.13706005E+04 E0= -.13706005E+04  d E =-.137060E+04
  39 F= -.13705908E+04 E0= -.13705908E+04  d E =-.137059E+04
  40 F= -.13706020E+04 E0= -.13706020E+04  d E =-.137060E+04
  41 F= -.13705698E+04 E0= -.13705698E+04  d E =-.137057E+04
  42 F= -.13706039E+04 E0= -.13706039E+04  d E =-.137060E+04
  43 F= -.13706007E+04 E0= -.13706007E+04  d E =-.137060E+04
  44 F= -.13706032E+04 E0= -.13706032E+04  d E =-.137060E+04
  45 F= -.13706042E+04 E0= -.13706042E+04  d E =-.137060E+04
   1 F= -.13706044E+04 E0= -.13706044E+04  d E =-.221404E-34

       N       E                     dE             d eps       ncg     rms          rms(c)
DAV:   1    -0.137060441946E+04   -0.13706E+04   -0.38965E-05   376   0.149E-02    0.161E-02
DAV:   2    -0.137060442059E+04   -0.11296E-05   -0.13110E-05   376   0.655E-03    0.960E-03
DAV:   3    -0.137060442094E+04   -0.34436E-06   -0.55077E-06   376   0.390E-03
   1 F= -.13706044E+04 E0= -.13706044E+04  d E =-.221404E-34

  free  energy   TOTEN  =     -1370.60442094 eV
  energy  without entropy=    -1370.60442094  energy(sigma->0) =    -1370.60442094
```

At this charge every ion could keep its nominal one. It started from the perfect crystal's positions, slightly shaken. In 47 steps F fell by 3.26 eV, E0 ended at −1370.6044 eV, and the largest force ended at 0.085 eV/Å. Its electrons are even in number, and this run had no unpaired spins. The relaxation and the second sampling of k took 255 min of wall time on 16 CPU cores.

Its atoms are Ti 1 to 12, Br 13 to 84, Sn 85 to 87 and Pb 88 to 89. These are the relaxed atoms nearest to the defect, and any others that moved far.

| Atom | From the defect (Å) | Offset x, y, z (Å) | Moved (Å) |
|---|---|---|---|
| Br60 | 1.76 | 1.51 0.79 0.42 | 1.32 |
| Br14 | 2.05 | 1.38 −1.51 −0.19 | 0.51 |
| Br37 | 2.65 | −1.70 −0.48 1.98 | 0.54 |
| Br31 | 3.06 | −1.78 −0.21 −2.48 | 0.65 |
| Br33 | 3.77 | −1.34 −2.93 1.95 | 0.88 |
| Br43 | 4.23 | −1.40 3.53 1.84 | 0.45 |
| Br63 | 4.25 | 2.19 3.36 1.39 | 2.02 |
| Br77 | 4.56 | −1.21 3.92 −2.00 | 0.13 |
| Br28 | 4.58 | 1.35 1.92 −3.93 | 0.13 |
| Br44 | 4.60 | −4.16 1.97 −0.12 | 0.05 |
| Br25 | 4.62 | −1.30 −3.96 −1.99 | 0.12 |
| Br48 | 4.64 | 1.33 −2.03 −3.96 | 0.07 |
| Br40 | 4.66 | −4.22 −1.96 −0.23 | 0.21 |
| Br51 | 4.68 | 4.22 0.14 −2.00 | 0.07 |
| Br62 | 5.05 | 1.62 1.72 4.46 | 0.57 |
| Sn87 | 5.12 | 0.46 3.71 3.49 | 0.70 |
| Pb88 | 5.91 | −0.27 −5.57 1.94 | 0.45 |
| Br66 | 6.41 | 1.30 6.27 −0.22 | 0.30 |
| Br13 | 6.87 | −1.10 3.95 5.52 | 0.54 |
| Pb89 | 7.84 | 5.17 5.56 1.97 | 0.55 |

These pairs are much closer than any of their kind in the perfect crystal: Br–Br at 2.38 Å, Br–Br at 2.48 Å and Br–Br at 2.83 Å.

VASP's levels round the last filled one were these, in eV.

```
 k-point     1 :       0.2300    0.2700    0.3330
  band No.  band energies     occupation
    344      -0.3991      2.00000
    345      -0.3830      2.00000
    346      -0.1541      2.00000
    347       0.6216      2.00000
    348       0.6573      2.00000
    349       0.7250      2.00000
    350       1.2529      0.00000
    351       1.2960      0.00000
    352       1.3032      0.00000
    353       1.3264      0.00000
    354       1.3377      0.00000
    355       1.3617      0.00000
```

The mean potential at the atoms differs from the perfect cell's so that +0.063 eV is added to each, and the perfect cell's highest filled level, −1.221 eV, is taken away. The shares are from VASP's projections on the atoms.

| Band | Level (eV) | Filling | Atoms spanned | Largest shares |
|---|---|---|---|---|
| 344 | 0.88 | 1.00 | 4.5 | Br60 33%, Br14 32%, Br63 9% |
| 345 | 0.90 | 1.00 | 7.8 | Br60 20%, Br14 18%, Br37 17% |
| 346 | 1.13 | 1.00 | 5 | Br69 26%, Br56 24%, Br82 22% |
| 349 | 2.01 | 1.00 | 1.3 | Br31 86%, Ti4 3%, Br70 3% |
| 350 | 2.54 | 0.00 | 5.1 | Ti12 33%, Ti7 24%, Ti10 14% |

VASP's potentials at the atoms were these, in eV.

```
       1 -62.6751       2 -62.9261       3 -62.6311       4 -62.5945       5 -62.6137
       6 -62.5218       7 -62.9705       8 -62.5392       9 -62.7266      10 -62.9332
      11 -62.8826      12 -62.9292      13 -69.1021      14 -69.5004      15 -69.9942
      16 -69.8607      17 -70.0180      18 -70.0316      19 -70.1999      20 -68.6850
      21 -69.9390      22 -70.1815      23 -69.9550      24 -70.3059      25 -69.9191
      26 -70.2323      27 -68.8033      28 -69.9789      29 -69.8885      30 -70.0437
      31 -66.8416      32 -70.2798      33 -70.2027      34 -70.2776      35 -70.0096
      36 -70.2723      37 -69.3272      38 -69.9614      39 -70.2223      40 -69.9781
      41 -70.3059      42 -70.2870      43 -69.5904      44 -69.8564      45 -70.0189
      46 -68.7077      47 -70.0858      48 -69.9290      49 -70.1949      50 -70.3004
      51 -70.2566      52 -70.3272      53 -69.9833      54 -70.2817      55 -69.9661
      56 -68.2373      57 -70.2687      58 -69.9211      59 -70.2889      60 -69.9842
      61 -70.2019      62 -69.6185      63 -69.3687      64 -70.3375      65 -70.3283
      66 -70.0984      67 -70.3907      68 -69.9500      69 -68.2711      70 -69.9254
      71 -70.3030      72 -69.7067      73 -70.3258      74 -70.1917      75 -69.9598
      76 -70.1105      77 -69.9739      78 -69.9063      79 -70.2505      80 -70.3058
      81 -70.1898      82 -68.3012      83 -70.0277      84 -70.2538      85-113.4613
      86-113.3868      87-112.8020      88-102.4825      89-102.0375
```

Br56, 10.0 Å away, lies 2.1 V from the far atoms' median. So the alignment leaves out Br56 and Pb89. Br82, 9.2 Å away, lies 2.0 V from the far atoms' median. So the alignment leaves out Br82. Br69, 9.2 Å away, lies 2.0 V from the far atoms' median. So the alignment leaves out Br69.

The point-charge model gives +5.180 eV for the images. Beyond 6.55 Å the 50 remaining far atoms' potentials differ from the model's by −0.249 V, with a scatter of 0.312 V. So E_corr = 5.180 − (−4)(−0.249) = +4.183 eV.

E_defect − E_perfect = −1370.6044 − (−1401.6158) = 31.011 eV.

With the second sampling of k the same atoms gave this.

```
   1 F= -.13705974E+04 E0= -.13705974E+04  d E =-.368547E-12
```

There the difference is −1370.5974 − (−1401.6177) = 31.020 eV. The error bar is √(0.009² + 1.249² + 0.006²), which is rounded to 1.25 eV.

Against the pure elements, with E_F = 0, E_f = 31.011 + (4.183) + (−24.336) + (−4)(−1.643) = 17.43 ± 1.25 eV. It becomes 17.43 + (−3.71) = 13.72 eV when fixed by the rival phases.

##### Its transition levels

Its lowest states cross where E_F = (7.05 − (4.66))/1 = 2.38 eV, from 0 to −1 and E_F = (9.47 − (7.05))/1 = 2.43 eV, from −1 to −2.

#### The Sn interstitial, from void 5

##### Charge +4

VASP printed this energy after each step of the relaxation, in eV, and then these last iterations.

```
   1 F= -.14243578E+04 E0= -.14243500E+04  d E =-.155003E-01
   1 F= -.14251391E+04 E0= -.14251312E+04  d E =-.142514E+04
   2 F= -.14254924E+04 E0= -.14254839E+04  d E =-.142549E+04
   3 F= -.14256184E+04 E0= -.14256094E+04  d E =-.142562E+04
   4 F= -.14256912E+04 E0= -.14256827E+04  d E =-.142569E+04
   5 F= -.14257405E+04 E0= -.14257318E+04  d E =-.142574E+04
   6 F= -.14257729E+04 E0= -.14257643E+04  d E =-.142577E+04
   7 F= -.14257839E+04 E0= -.14257754E+04  d E =-.142578E+04
   8 F= -.14257913E+04 E0= -.14257830E+04  d E =-.142579E+04
   9 F= -.14258016E+04 E0= -.14257936E+04  d E =-.142580E+04
  10 F= -.14258170E+04 E0= -.14258091E+04  d E =-.142582E+04
  11 F= -.14258448E+04 E0= -.14258366E+04  d E =-.142584E+04
  12 F= -.14258393E+04 E0= -.14258309E+04  d E =-.142584E+04
  13 F= -.14258925E+04 E0= -.14258839E+04  d E =-.142589E+04
  14 F= -.14259238E+04 E0= -.14259147E+04  d E =-.142592E+04
  15 F= -.14259719E+04 E0= -.14259615E+04  d E =-.142597E+04
  16 F= -.14260065E+04 E0= -.14259955E+04  d E =-.142601E+04
  17 F= -.14260512E+04 E0= -.14260401E+04  d E =-.142605E+04
  18 F= -.14260549E+04 E0= -.14260440E+04  d E =-.142605E+04
  19 F= -.14260728E+04 E0= -.14260622E+04  d E =-.142607E+04
  20 F= -.14260848E+04 E0= -.14260740E+04  d E =-.142608E+04
  21 F= -.14261033E+04 E0= -.14260928E+04  d E =-.142610E+04
  22 F= -.14261149E+04 E0= -.14261045E+04  d E =-.142611E+04
  23 F= -.14261232E+04 E0= -.14261129E+04  d E =-.142612E+04
  24 F= -.14261288E+04 E0= -.14261190E+04  d E =-.142613E+04
  25 F= -.14261292E+04 E0= -.14261194E+04  d E =-.142613E+04
  26 F= -.14261323E+04 E0= -.14261224E+04  d E =-.142613E+04
   1 F= -.14261342E+04 E0= -.14261240E+04  d E =-.203883E-01

       N       E                     dE             d eps       ncg     rms          rms(c)
...
DAV:   8    -0.142616146166E+04   -0.19464E-01   -0.38811E-01   784   0.489E-01    0.157E+00
DAV:   9    -0.142612871721E+04    0.32744E-01   -0.67088E-02   808   0.362E-01    0.563E-01
DAV:  10    -0.142613425047E+04   -0.55333E-02   -0.15011E-02   832   0.183E-01    0.349E-01
DAV:  11    -0.142613389805E+04    0.35243E-03   -0.96039E-03   864   0.983E-02    0.157E-01
DAV:  12    -0.142613412620E+04   -0.22815E-03   -0.21250E-03   704   0.748E-02    0.869E-02
DAV:  13    -0.142613418206E+04   -0.55862E-04   -0.64443E-04   472   0.469E-02
   1 F= -.14261342E+04 E0= -.14261240E+04  d E =-.203883E-01

  free  energy   TOTEN  =     -1426.13418206 eV
  energy  without entropy=    -1426.11379373  energy(sigma->0) =    -1426.12398789
```

It started from PET-MAD's structure, slightly shaken. In 28 steps F fell by 1.78 eV, E0 ended at −1426.1240 eV, and the largest force ended at 0.045 eV/Å. Its electrons are even in number, and this run had no unpaired spins. The relaxation and the second sampling of k took 86 min of wall time on 16 CPU cores.

Its atoms are Ti 1 to 12, Br 13 to 84, Sn 85 to 89 and Pb 90 to 91. These are the relaxed atoms nearest to the defect, and any others that moved far.

| Atom | From the defect (Å) | Offset x, y, z (Å) | Moved (Å) |
|---|---|---|---|
| Sn89 (the defect's) | 0.00 | 0.00 0.00 0.00 |  |
| Br82 | 2.47 | 2.46 0.01 −0.17 | 0.14 |
| Br69 | 2.56 | −0.28 1.94 1.65 | 0.28 |
| Br63 | 2.57 | −0.35 −1.90 1.71 | 0.26 |
| Br61 | 2.81 | −0.41 1.87 −2.05 | 0.19 |
| Br57 | 2.82 | −0.40 −1.91 −2.04 | 0.26 |
| Br66 | 2.91 | −2.90 −0.06 −0.20 | 0.22 |
| Pb91 | 4.00 | 0.29 0.00 3.99 | 2.27 |
| Ti10 | 4.52 | 1.08 −3.90 −2.00 | 0.13 |
| Ti11 | 4.57 | 1.10 1.91 −4.00 | 0.05 |
| Br80 | 4.60 | 2.42 −3.91 −0.13 | 0.10 |
| Br74 | 4.66 | 2.43 0.02 −3.98 | 0.08 |
| Br50 | 4.69 | 2.58 3.91 −0.05 | 0.06 |
| Ti9 | 4.73 | −4.30 1.97 −0.13 | 0.10 |
| Br56 | 5.13 | 2.98 −0.29 4.16 | 0.53 |
| Br58 | 5.89 | 2.39 3.65 3.96 | 0.35 |

VASP's levels round the last filled one were these, in eV.

```
 k-point     1 :       0.2300    0.2700    0.3330
  band No.  band energies     occupation
    354      -1.0433      2.00000
    355      -1.0208      2.00000
    356      -1.0006      1.99999
    357      -0.9862      1.99911
    358      -0.9617      1.88887
    359      -0.9509      1.59281
    360      -0.9300      0.51921
    361       0.1727      0.00000
    362       1.0157      0.00000
    363       1.3292      0.00000
    364       1.3773      0.00000
    365       1.4087      0.00000
```

The mean potential at the atoms differs from the perfect cell's so that −0.056 eV is added to each, and the perfect cell's highest filled level, −1.221 eV, is taken away. The shares are from VASP's projections on the atoms.

| Band | Level (eV) | Filling | Atoms spanned | Largest shares |
|---|---|---|---|---|
| 354 | 0.12 | 1.00 | 28.9 | Br33 9%, Br40 7%, Br27 5% |
| 355 | 0.14 | 1.00 | 30 | Br23 7%, Br16 6%, Br28 6% |
| 356 | 0.16 | 1.00 | 28.6 | Br27 9%, Br53 6%, Br78 6% |
| 357 | 0.18 | 1.00 | 29.3 | Br78 8%, Br56 7%, Br29 5% |
| 358 | 0.20 | 0.94 | 23.2 | Br48 10%, Br25 8%, Br55 6% |
| 359 | 0.21 | 0.80 | 30.1 | Br33 8%, Br39 5%, Br23 5% |
| 360 | 0.24 | 0.26 | 12.8 | Br56 19%, Br49 16%, Pb91 7% |
| 361 | 1.34 | 0.00 | 6.6 | Sn89 33%, Br82 10%, Br69 9% |

The defect, or an ion beside it, has taken one or more electrons from the host, each of which leaves a hole. The orbital that holds the hole, or part of it, spans 30.1 atoms and lies near the valence band's edge, so the hole has gone to the band. From this start the defect doesn't localise that carrier, so this isn't counted as a charge state of its own. The carrier is taken as free, which leaves out any weaker binding.

##### Charge +3

VASP printed this energy after each step of the relaxation, in eV, and then these last iterations.

```
   1 F= -.14251829E+04 E0= -.14251763E+04  d E =-.132734E-01  mag=     1.2747
   1 F= -.14258899E+04 E0= -.14258872E+04  d E =-.142589E+04  mag=    -0.9912
   2 F= -.14263911E+04 E0= -.14263905E+04  d E =-.142639E+04  mag=    -0.9994
   3 F= -.14264980E+04 E0= -.14264969E+04  d E =-.142650E+04  mag=    -1.0005
   4 F= -.14265530E+04 E0= -.14265525E+04  d E =-.142655E+04  mag=    -1.0018
   5 F= -.14266547E+04 E0= -.14266540E+04  d E =-.142665E+04  mag=    -1.0003
   6 F= -.14266752E+04 E0= -.14266742E+04  d E =-.142668E+04  mag=    -0.9980
   7 F= -.14266837E+04 E0= -.14266833E+04  d E =-.142668E+04  mag=    -0.9976
   8 F= -.14267122E+04 E0= -.14267118E+04  d E =-.142671E+04  mag=    -0.9991
   9 F= -.14267213E+04 E0= -.14267206E+04  d E =-.142672E+04  mag=    -0.9987
  10 F= -.14267326E+04 E0= -.14267319E+04  d E =-.142673E+04  mag=    -0.9990
  11 F= -.14267419E+04 E0= -.14267412E+04  d E =-.142674E+04  mag=    -1.0002
  12 F= -.14267667E+04 E0= -.14267657E+04  d E =-.142677E+04  mag=    -0.9997
  13 F= -.14268084E+04 E0= -.14268060E+04  d E =-.142681E+04  mag=    -0.9998
  14 F= -.14268116E+04 E0= -.14268095E+04  d E =-.142681E+04  mag=    -0.9989
  15 F= -.14268631E+04 E0= -.14268608E+04  d E =-.142686E+04  mag=    -1.0015
  16 F= -.14268944E+04 E0= -.14268920E+04  d E =-.142689E+04  mag=    -0.9995
  17 F= -.14269582E+04 E0= -.14269560E+04  d E =-.142696E+04  mag=    -1.0001
  18 F= -.14269927E+04 E0= -.14269903E+04  d E =-.142699E+04  mag=    -0.9997
  19 F= -.14270239E+04 E0= -.14270206E+04  d E =-.142702E+04  mag=    -0.9997
  20 F= -.14270495E+04 E0= -.14270463E+04  d E =-.142705E+04  mag=    -0.9989
  21 F= -.14270635E+04 E0= -.14270602E+04  d E =-.142706E+04  mag=    -0.9992
  22 F= -.14270764E+04 E0= -.14270732E+04  d E =-.142708E+04  mag=    -0.9992
  23 F= -.14270863E+04 E0= -.14270835E+04  d E =-.142709E+04  mag=    -0.9989
  24 F= -.14270962E+04 E0= -.14270938E+04  d E =-.142710E+04  mag=    -0.9989
  25 F= -.14271055E+04 E0= -.14271033E+04  d E =-.142711E+04  mag=    -0.9998
  26 F= -.14271178E+04 E0= -.14271166E+04  d E =-.142712E+04  mag=    -0.9992
  27 F= -.14271317E+04 E0= -.14271312E+04  d E =-.142713E+04  mag=    -0.9990
  28 F= -.14271460E+04 E0= -.14271460E+04  d E =-.142715E+04  mag=    -0.9995
  29 F= -.14270381E+04 E0= -.14270381E+04  d E =-.142704E+04  mag=    -1.0009
  30 F= -.14271569E+04 E0= -.14271569E+04  d E =-.142716E+04  mag=    -0.9986
  31 F= -.14271649E+04 E0= -.14271649E+04  d E =-.142716E+04  mag=    -1.0010
  32 F= -.14271700E+04 E0= -.14271700E+04  d E =-.142717E+04  mag=    -0.9995
   1 F= -.14271710E+04 E0= -.14271710E+04  d E =-.813622E-13  mag=    -1.0000

       N       E                     dE             d eps       ncg     rms          rms(c)
...
DAV:   4    -0.142717780943E+04    0.57469E-02   -0.23182E-01  2000   0.907E-01    0.818E-01
DAV:   5    -0.142717463905E+04    0.31704E-02   -0.57899E-02  2048   0.456E-01    0.510E-01
DAV:   6    -0.142717249428E+04    0.21448E-02   -0.11914E-02  1952   0.239E-01    0.287E-01
DAV:   7    -0.142717142279E+04    0.10715E-02   -0.48750E-03  1856   0.135E-01    0.100E-01
DAV:   8    -0.142717118420E+04    0.23859E-03   -0.20969E-03  1664   0.871E-02    0.956E-02
DAV:   9    -0.142717102517E+04    0.15903E-03   -0.34880E-04   840   0.441E-02
   1 F= -.14271710E+04 E0= -.14271710E+04  d E =-.813622E-13  mag=    -1.0000

  free  energy   TOTEN  =     -1427.17102517 eV
  energy  without entropy=    -1427.17102517  energy(sigma->0) =    -1427.17102517
```

It has 1 electron more than the nominal charges would give. It started from PET-MAD's structure, with the bonds round one or two ions bent to hold the extra charge, slightly shaken. In 34 steps F fell by 1.99 eV, E0 ended at −1427.1710 eV, and the largest force ended at 0.047 eV/Å. The cell's moment is −1.00 μB. The relaxation and the second sampling of k took 111 min of wall time on 16 CPU cores.

Its atoms are Ti 1 to 12, Br 13 to 84, Sn 85 to 89 and Pb 90 to 91. These are the relaxed atoms nearest to the defect, and any others that moved far or hold much spin, with the moments that VASP found in their spheres.

| Atom | From the defect (Å) | Offset x, y, z (Å) | Moved (Å) | Moment (μB) |
|---|---|---|---|---|
| Sn89 (the defect's) | 0.00 | 0.00 0.00 0.00 |  | 0.00 |
| Br82 | 2.47 | 2.45 0.05 −0.27 | 0.19 | 0.00 |
| Br69 | 2.56 | −0.26 1.91 1.68 | 0.30 | −0.01 |
| Br63 | 2.58 | −0.29 −1.90 1.72 | 0.30 | −0.01 |
| Br61 | 2.81 | −0.42 1.86 −2.07 | 0.19 | 0.00 |
| Br57 | 2.83 | −0.40 −1.93 −2.03 | 0.26 | 0.00 |
| Br66 | 2.87 | −2.87 −0.09 −0.18 | 0.26 | 0.00 |
| Pb91 | 4.02 | 0.32 −0.01 4.01 | 2.23 | −0.03 |
| Ti10 | 4.52 | 1.08 −3.91 −1.98 | 0.11 | 0.00 |
| Ti11 | 4.56 | 1.09 1.89 −4.00 | 0.05 | 0.00 |
| Br80 | 4.59 | 2.43 −3.90 −0.12 | 0.11 | 0.00 |
| Br74 | 4.70 | 2.43 0.01 −4.02 | 0.09 | 0.00 |
| Ti9 | 4.71 | −4.28 1.94 −0.11 | 0.11 | 0.00 |
| Br50 | 4.75 | 2.56 4.00 −0.01 | 0.06 | 0.00 |
| Br56 | 4.78 | 3.10 −0.19 3.63 | 0.64 | −0.34 |
| Br79 | 5.80 | 5.05 −1.84 2.17 | 0.38 | −0.28 |
| Br58 | 5.93 | 2.37 3.70 3.98 | 0.30 | −0.01 |

These pairs are much closer than any of their kind in the perfect crystal: Br–Br at 2.95 Å.

VASP's levels round the last filled one were these, in eV.

```
 spin component 1
 k-point     1 :       0.2300    0.2700    0.3330
  band No.  band energies     occupation
    354      -0.8629      1.00000
    355      -0.8343      1.00000
    356      -0.8259      1.00000
    357      -0.7801      1.00000
    358      -0.7728      1.00000
    359      -0.7356      1.00000
    360      -0.4779      0.00000
    361       0.0368      0.00000
    362       1.1846      0.00000
    363       1.2521      0.00000
    364       1.2714      0.00000
    365       1.2855      0.00000
 spin component 2
 k-point     1 :       0.2300    0.2700    0.3330
  band No.  band energies     occupation
    355      -0.8639      1.00000
    356      -0.8353      1.00000
    357      -0.8273      1.00000
    358      -0.7814      1.00000
    359      -0.7740      1.00000
    360      -0.7355      1.00000
    361       0.0347      0.00000
    362       1.1843      0.00000
    363       1.2520      0.00000
    364       1.2711      0.00000
    365       1.2853      0.00000
    366       1.3162      0.00000
```

The mean potential at the atoms differs from the perfect cell's so that −0.079 eV is added to each, and the perfect cell's highest filled level, −1.221 eV, is taken away. The shares are from VASP's projections on the atoms.

| Spin | Band | Level (eV) | Filling | Atoms spanned | Largest shares |
|---|---|---|---|---|---|
| up | 354 | 0.28 | 1.00 | 18.8 | Br46 11%, Br23 10%, Br16 10% |
| up | 355 | 0.31 | 1.00 | 18.6 | Br27 11%, Br33 9%, Br29 8% |
| up | 356 | 0.32 | 1.00 | 19.5 | Br27 11%, Br46 11%, Br44 6% |
| up | 357 | 0.36 | 1.00 | 20.9 | Br38 9%, Br78 8%, Br55 7% |
| up | 358 | 0.37 | 1.00 | 17.9 | Br48 13%, Br78 8%, Br33 8% |
| up | 359 | 0.41 | 1.00 | 15.1 | Br27 13%, Br44 10%, Br78 9% |
| up | 360 | 0.66 | 0.00 | 3.2 | Br56 42%, Br79 35%, Pb91 7% |
| up | 361 | 1.18 | 0.00 | 6.7 | Sn89 33%, Br82 10%, Br69 8% |
| down | 355 | 0.28 | 1.00 | 18.8 | Br46 11%, Br23 10%, Br16 9% |
| down | 356 | 0.31 | 1.00 | 18.2 | Br27 11%, Br33 9%, Br29 8% |
| down | 357 | 0.31 | 1.00 | 19.3 | Br27 11%, Br46 11%, Br44 6% |
| down | 358 | 0.36 | 1.00 | 21 | Br38 8%, Br78 8%, Br55 7% |
| down | 359 | 0.37 | 1.00 | 18 | Br48 13%, Br78 8%, Br33 8% |
| down | 360 | 0.41 | 1.00 | 15 | Br27 13%, Br44 10%, Br78 9% |
| down | 361 | 1.18 | 0.00 | 6.7 | Sn89 33%, Br82 10%, Br69 8% |

VASP's potentials at the atoms were these, in eV.

```
       1 -62.1645       2 -62.1393       3 -62.1263       4 -61.9850       5 -61.9582
       6 -61.9514       7 -62.8124       8 -62.6699       9 -62.8837      10 -63.0211
      11 -63.0489      12 -62.5034      13 -69.8582      14 -69.3618      15 -69.2469
      16 -69.1749      17 -70.0338      18 -69.4803      19 -70.2118      20 -69.2348
      21 -69.2293      22 -69.3651      23 -69.2053      24 -69.7154      25 -69.1862
      26 -69.7791      27 -69.2307      28 -69.4066      29 -69.1920      30 -69.3671
      31 -69.2973      32 -69.4532      33 -69.2532      34 -70.1930      35 -69.3554
      36 -69.7195      37 -69.3436      38 -69.2074      39 -69.3361      40 -69.3344
      41 -69.9965      42 -69.7678      43 -69.8148      44 -69.1894      45 -69.8605
      46 -69.2551      47 -70.0313      48 -69.1773      49 -69.7283      50 -69.7010
      51 -70.1505      52 -69.7837      53 -69.3976      54 -70.0536      55 -69.2204
      56 -70.1229      57 -70.9387      58 -69.9501      59 -69.7327      60 -69.3936
      61 -70.9804      62 -69.8984      63 -70.6814      64 -69.9624      65 -69.7450
      66 -70.7715      67 -69.7535      68 -69.8180      69 -70.6098      70 -69.2218
      71 -70.5013      72 -70.2047      73 -69.7338      74 -70.3151      75 -70.3475
      76 -70.1495      77 -69.3986      78 -69.1701      79 -70.6603      80 -70.2618
      81 -69.3665      82 -70.1693      83 -69.4446      84 -70.2038      85-112.7881
      86-112.9253      87-112.4334      88-113.0036      89-113.8888      90-102.9675
      91-103.6931
```

Br82, 2.5 Å away, lies 2.0 V from the far atoms' median. So the alignment leaves out Ti3.

The point-charge model gives +2.914 eV for the images. Beyond 6.55 Å the 44 remaining far atoms' potentials differ from the model's by +0.082 V, with a scatter of 0.203 V. So E_corr = 2.914 − (+3)(0.082) = +2.669 eV.

E_defect − E_perfect = −1427.1710 − (−1401.6158) = −25.555 eV.

With the second sampling of k the same atoms gave this.

```
   1 F= -.14271759E+04 E0= -.14271759E+04  d E =-.243105E-11  mag=    -1.0002
```

There the difference is −1427.1759 − (−1401.6177) = −25.558 eV. The error bar is √(0.003² + 0.610² + 0.002²), which is rounded to 0.61 eV.

Against the pure elements, with E_F = 0, E_f = −25.555 + (2.669) − (−24.336) + (+3)(−1.643) = −3.48 ± 0.61 eV. It becomes −3.48 − (−3.71) = 0.23 eV when fixed by the rival phases.

##### Charge +2

VASP printed this energy after each step of the relaxation, in eV, and then these last iterations.

```
   1 F= -.14262330E+04 E0= -.14262225E+04  d E =-.209381E-01
   1 F= -.14266960E+04 E0= -.14266946E+04  d E =-.142670E+04
   2 F= -.14271436E+04 E0= -.14271436E+04  d E =-.142714E+04
   3 F= -.14272489E+04 E0= -.14272489E+04  d E =-.142725E+04
   4 F= -.14274290E+04 E0= -.14274290E+04  d E =-.142743E+04
   5 F= -.14274777E+04 E0= -.14274777E+04  d E =-.142748E+04
   6 F= -.14275015E+04 E0= -.14275015E+04  d E =-.142750E+04
   7 F= -.14275070E+04 E0= -.14275070E+04  d E =-.142751E+04
   8 F= -.14275326E+04 E0= -.14275326E+04  d E =-.142753E+04
   9 F= -.14275624E+04 E0= -.14275624E+04  d E =-.142756E+04
  10 F= -.14275985E+04 E0= -.14275985E+04  d E =-.142760E+04
  11 F= -.14276102E+04 E0= -.14276102E+04  d E =-.142761E+04
  12 F= -.14276758E+04 E0= -.14276758E+04  d E =-.142768E+04
  13 F= -.14277163E+04 E0= -.14277163E+04  d E =-.142772E+04
  14 F= -.14277754E+04 E0= -.14277754E+04  d E =-.142778E+04
  15 F= -.14278126E+04 E0= -.14278126E+04  d E =-.142781E+04
  16 F= -.14278427E+04 E0= -.14278427E+04  d E =-.142784E+04
  17 F= -.14278541E+04 E0= -.14278541E+04  d E =-.142785E+04
  18 F= -.14278546E+04 E0= -.14278546E+04  d E =-.142785E+04
  19 F= -.14278729E+04 E0= -.14278729E+04  d E =-.142787E+04
  20 F= -.14278816E+04 E0= -.14278816E+04  d E =-.142788E+04
  21 F= -.14278882E+04 E0= -.14278882E+04  d E =-.142789E+04
  22 F= -.14278927E+04 E0= -.14278927E+04  d E =-.142789E+04
  23 F= -.14278965E+04 E0= -.14278965E+04  d E =-.142790E+04
  24 F= -.14278987E+04 E0= -.14278987E+04  d E =-.142790E+04
   1 F= -.14279004E+04 E0= -.14279004E+04  d E =-.792208E-48
   1 F= -.14277759E+04 E0= -.14277759E+04  d E =-.290985E-22
   1 F= -.14279004E+04 E0= -.14279004E+04  d E =-.953112E-15

       N       E                     dE             d eps       ncg     rms          rms(c)
...
DAV:   9    -0.142791056543E+04    0.11252E-01   -0.32667E-01   984   0.110E+00    0.123E+00
DAV:  10    -0.142790253044E+04    0.80350E-02   -0.41743E-02  1032   0.451E-01    0.486E-01
DAV:  11    -0.142790087951E+04    0.16509E-02   -0.35091E-02   976   0.309E-01    0.268E-01
DAV:  12    -0.142790072847E+04    0.15104E-03   -0.10368E-02   944   0.184E-01    0.159E-01
DAV:  13    -0.142790052533E+04    0.20314E-03   -0.16438E-03   800   0.812E-02    0.103E-01
DAV:  14    -0.142790041446E+04    0.11087E-03   -0.10620E-03   664   0.588E-02
   1 F= -.14279004E+04 E0= -.14279004E+04  d E =-.953112E-15

  free  energy   TOTEN  =     -1427.90041446 eV
  energy  without entropy=    -1427.90041446  energy(sigma->0) =    -1427.90041446
```

It has 2 electrons more than the nominal charges would give. It started from PET-MAD's structure, slightly shaken. In 28 steps F fell by 1.67 eV, E0 ended at −1427.9004 eV, and the largest force ended at 0.086 eV/Å. Its electrons are even in number, and this run had no unpaired spins. The relaxation and the second sampling of k took 102 min of wall time on 16 CPU cores.

Its atoms are Ti 1 to 12, Br 13 to 84, Sn 85 to 89 and Pb 90 to 91. These are the relaxed atoms nearest to the defect, and any others that moved far.

| Atom | From the defect (Å) | Offset x, y, z (Å) | Moved (Å) |
|---|---|---|---|
| Sn89 (the defect's) | 0.00 | 0.00 0.00 0.00 |  |
| Br82 | 2.45 | 2.44 0.02 −0.30 | 0.13 |
| Br63 | 2.53 | −0.46 −1.91 1.60 | 0.36 |
| Br69 | 2.54 | −0.37 1.94 1.58 | 0.32 |
| Br61 | 2.83 | −0.49 1.84 −2.09 | 0.18 |
| Br57 | 2.86 | −0.46 −1.90 −2.09 | 0.26 |
| Br66 | 3.03 | −3.02 −0.03 −0.24 | 0.18 |
| Pb91 | 4.05 | 0.11 0.02 4.05 | 2.35 |
| Ti10 | 4.50 | 0.98 −3.90 −2.02 | 0.14 |
| Br80 | 4.55 | 2.33 −3.90 −0.16 | 0.11 |
| Ti11 | 4.57 | 1.01 1.89 −4.04 | 0.04 |
| Br56 | 4.64 | 2.70 0.07 3.77 | 0.26 |
| Br50 | 4.65 | 2.49 3.92 −0.05 | 0.06 |
| Br74 | 4.71 | 2.36 0.02 −4.08 | 0.09 |
| Br75 | 6.49 | −0.45 2.26 6.07 | 0.31 |
| Br71 | 6.54 | −0.47 −2.17 6.15 | 0.37 |

VASP's levels round the last filled one were these, in eV.

```
 k-point     1 :       0.2300    0.2700    0.3330
  band No.  band energies     occupation
    355      -0.9009      2.00000
    356      -0.8745      2.00000
    357      -0.8512      2.00000
    358      -0.8354      2.00000
    359      -0.8039      2.00000
    360      -0.7700      2.00000
    361       0.0671      0.00000
    362       1.1370      0.00000
    363       1.1837      0.00000
    364       1.2093      0.00000
    365       1.2454      0.00000
    366       1.2920      0.00000
```

The mean potential at the atoms differs from the perfect cell's so that −0.103 eV is added to each, and the perfect cell's highest filled level, −1.221 eV, is taken away. The shares are from VASP's projections on the atoms.

| Band | Level (eV) | Filling | Atoms spanned | Largest shares |
|---|---|---|---|---|
| 355 | 0.22 | 1.00 | 23.7 | Br29 8%, Br23 8%, Br16 7% |
| 356 | 0.24 | 1.00 | 19.1 | Br56 14%, Br55 8%, Br36 6% |
| 357 | 0.27 | 1.00 | 19.5 | Br56 12%, Br48 9%, Br78 7% |
| 358 | 0.28 | 1.00 | 19.8 | Br56 15%, Br49 6%, Br46 5% |
| 359 | 0.31 | 1.00 | 13.1 | Br56 16%, Br27 12%, Br49 11% |
| 360 | 0.35 | 1.00 | 5.9 | Br56 37%, Br79 13%, Br49 7% |
| 361 | 1.18 | 0.00 | 6.6 | Sn89 33%, Br82 9%, Br69 9% |

VASP's potentials at the atoms were these, in eV.

```
       1 -62.2700       2 -62.2846       3 -62.1336       4 -62.0700       5 -62.0205
       6 -62.0509       7 -62.6756       8 -62.5632       9 -62.8409      10 -63.0506
      11 -63.0995      12 -62.5229      13 -69.8803      14 -69.5202      15 -69.3286
      16 -69.3070      17 -70.0109      18 -69.5970      19 -70.2721      20 -69.3696
      21 -69.3189      22 -69.5211      23 -69.3109      24 -69.6525      25 -69.2664
      26 -69.3988      27 -69.3767      28 -69.5325      29 -69.3019      30 -69.3688
      31 -69.4701      32 -69.6042      33 -69.3772      34 -70.2379      35 -69.4800
      36 -69.3623      37 -69.5085      38 -69.2838      39 -69.4993      40 -69.3706
      41 -69.8885      42 -69.7962      43 -69.8446      44 -69.3018      45 -69.7561
      46 -69.3933      47 -70.0205      48 -69.2746      49 -69.3664      50 -69.6796
      51 -70.2075      52 -69.7731      53 -69.3796      54 -69.8866      55 -69.2619
      56 -68.7642      57 -70.9212      58 -69.7940      59 -69.7818      60 -69.5378
      61 -71.0152      62 -69.9277      63 -70.5368      64 -69.8545      65 -69.7796
      66 -70.5252      67 -69.7452      68 -69.7458      69 -70.4965      70 -69.3132
      71 -70.2716      72 -70.0313      73 -69.7147      74 -70.3675      75 -70.2330
      76 -70.1199      77 -69.5183      78 -69.2945      79 -69.4066      80 -70.2890
      81 -69.5274      82 -70.1809      83 -69.4595      84 -70.2587      85-112.7797
      86-112.4909      87-112.5989      88-112.9986      89-113.8404      90-103.1134
      91-102.9661
```

The point-charge model gives +1.295 eV for the images. Beyond 6.55 Å the 45 far atoms' potentials differ from the model's by −0.044 V, with a scatter of 0.129 V. So E_corr = 1.295 − (+2)(−0.044) = +1.382 eV.

E_defect − E_perfect = −1427.9004 − (−1401.6158) = −26.285 eV.

With the second sampling of k the same atoms gave this.

```
   1 F= -.14279036E+04 E0= -.14279036E+04  d E =-.200002E-17
```

There the difference is −1427.9036 − (−1401.6177) = −26.286 eV. The error bar is √(0.001² + 0.258² + 0.002²), which is rounded to 0.26 eV.

Against the pure elements, with E_F = 0, E_f = −26.285 + (1.382) − (−24.336) + (+2)(−1.643) = −3.85 ± 0.26 eV. It becomes −3.85 − (−3.71) = −0.14 eV when fixed by the rival phases.

Another start, started with one Sn reduced by two, ended at nearly the same energy, in 75 min of wall time on 16 CPU cores.

```
1 F= -.14279019E+04 E0= -.14279019E+04  d E =-.624044E-43
```

##### Its transition levels

Of these states, that at +2 is lowest for every Fermi level in the gap.

#### The Sn-on-Ti antisite, on site Ti4

##### Charge 0

VASP printed this energy after each step of the relaxation, in eV, and then these last iterations.

```
   1 F= -.14103073E+04 E0= -.14103073E+04  d E =-.323040E-32
   1 F= -.14102913E+04 E0= -.14102913E+04  d E =-.141029E+04
   2 F= -.14103282E+04 E0= -.14103282E+04  d E =-.141033E+04
   3 F= -.14103249E+04 E0= -.14103249E+04  d E =-.141032E+04
   4 F= -.14103308E+04 E0= -.14103308E+04  d E =-.141033E+04
   1 F= -.14103311E+04 E0= -.14103311E+04  d E =-.203247E-25

       N       E                     dE             d eps       ncg     rms          rms(c)
...
DAV:   2    -0.141036010852E+04    0.53539E-01   -0.30937E-01   792   0.119E+00    0.110E+00
DAV:   3    -0.141033251029E+04    0.27598E-01   -0.89142E-02   832   0.599E-01    0.508E-01
DAV:   4    -0.141033147957E+04    0.10307E-02   -0.44759E-02   968   0.370E-01    0.308E-01
DAV:   5    -0.141033183785E+04   -0.35828E-03   -0.12238E-02   960   0.181E-01    0.248E-01
DAV:   6    -0.141033131343E+04    0.52442E-03   -0.37437E-03   888   0.117E-01    0.144E-01
DAV:   7    -0.141033113840E+04    0.17503E-03   -0.12200E-03   680   0.618E-02
   1 F= -.14103311E+04 E0= -.14103311E+04  d E =-.203247E-25

  free  energy   TOTEN  =     -1410.33113840 eV
  energy  without entropy=    -1410.33113840  energy(sigma->0) =    -1410.33113840
```

At this charge every ion could keep its nominal one. It started from PET-MAD's structure, slightly shaken. In 6 steps F fell by 0.02 eV, E0 ended at −1410.3311 eV, and the largest force ended at 0.045 eV/Å. Its electrons are even in number, and this run had no unpaired spins. The relaxation and the second sampling of k took 39 min of wall time on 16 CPU cores.

Its atoms are Ti 1 to 11, Br 12 to 83, Sn 84 to 88 and Pb 89 to 90. These are the relaxed atoms nearest to the defect, and any others that moved far.

| Atom | From the defect (Å) | Offset x, y, z (Å) | Moved (Å) |
|---|---|---|---|
| Sn86 (the defect's) | 0.00 | 0.00 0.00 0.00 | 0.01 |
| Br33 | 2.46 | 1.43 −0.01 −1.99 | 0.14 |
| Br50 | 2.46 | −1.42 −2.01 0.01 | 0.13 |
| Br56 | 2.46 | −1.42 2.00 −0.03 | 0.14 |
| Br79 | 2.46 | 1.42 −0.01 2.01 | 0.12 |
| Br59 | 4.57 | −4.11 0.06 2.01 | 0.01 |
| Br66 | 4.60 | 4.13 −2.02 −0.03 | 0.01 |
| Br12 | 4.61 | −1.45 1.89 −3.95 | 0.01 |
| Br40 | 4.64 | 4.18 2.00 −0.06 | 0.00 |
| Br27 | 4.66 | −4.21 0.05 −1.99 | 0.01 |
| Br81 | 4.66 | 1.47 4.00 1.88 | 0.01 |
| Br62 | 4.67 | −1.49 1.91 3.99 | 0.01 |
| Br75 | 4.67 | 1.38 −4.03 1.92 | 0.01 |
| Br73 | 4.67 | 1.37 4.03 −1.93 | 0.01 |

VASP's levels round the last filled one were these, in eV.

```
 k-point     1 :       0.2300    0.2700    0.3330
  band No.  band energies     occupation
    351      -1.2296      2.00000
    352      -1.2171      2.00000
    353      -1.2115      2.00000
    354      -1.1986      2.00000
    355      -1.1734      2.00000
    356      -1.1716      2.00000
    357       0.7801      0.00000
    358       0.7940      0.00000
    359       1.7282      0.00000
    360       1.7533      0.00000
    361       1.7631      0.00000
    362       1.7758      0.00000
```

The mean potential at the atoms differs from the perfect cell's so that −0.048 eV is added to each, and the perfect cell's highest filled level, −1.221 eV, is taken away. The shares are from VASP's projections on the atoms.

| Band | Level (eV) | Filling | Atoms spanned | Largest shares |
|---|---|---|---|---|
| 356 | 0.00 | 1.00 | 51.1 | Br55 4%, Br78 4%, Br32 4% |
| 357 | 1.95 | 0.00 | 10.4 | Pb90 16%, Pb89 11%, Br62 10% |

E_defect − E_perfect = −1410.3311 − (−1401.6158) = −8.715 eV.

With the second sampling of k the same atoms gave this.

```
   1 F= -.14103331E+04 E0= -.14103331E+04  d E =-.266230E-39
```

There the difference is −1410.3331 − (−1401.6177) = −8.715 eV. The error bar is √(0.000² + 0.001²), which is rounded to 0.01 eV.

Against the pure elements, with E_F = 0, E_f = −8.715 + (−12.697) − (−24.336) = 2.92 ± 0.01 eV. It becomes 2.92 + (−6.65) − (−3.71) = −0.02 eV when fixed by the rival phases.

##### Charge −1

VASP printed this energy after each step of the relaxation, in eV, and then these last iterations.

```
   1 F= -.14093375E+04 E0= -.14093318E+04  d E =-.112731E-01  mag=    -0.0049
   1 F= -.14089856E+04 E0= -.14089815E+04  d E =-.140899E+04  mag=    -1.0003
   2 F= -.14095911E+04 E0= -.14095863E+04  d E =-.140959E+04  mag=    -0.9986
   3 F= -.14095882E+04 E0= -.14095834E+04  d E =-.140959E+04  mag=    -1.0003
   4 F= -.14095961E+04 E0= -.14095913E+04  d E =-.140960E+04  mag=    -1.0001
   1 F= -.14095970E+04 E0= -.14095921E+04  d E =-.979911E-02  mag=    -1.0000

       N       E                     dE             d eps       ncg     rms          rms(c)
...
DAV:   6    -0.140958097185E+04    0.28924E-01   -0.81453E-02  1684   0.473E-01    0.384E-01
DAV:   7    -0.140959707274E+04   -0.16101E-01   -0.11631E-02  1632   0.185E-01    0.447E-01
DAV:   8    -0.140959833347E+04   -0.12607E-02   -0.41792E-02  1660   0.123E-01    0.824E-01
DAV:   9    -0.140959372901E+04    0.46045E-02   -0.29753E-02  1448   0.157E-01    0.198E-01
DAV:  10    -0.140959698517E+04   -0.32562E-02   -0.46038E-03  1332   0.105E-01    0.105E-01
DAV:  11    -0.140959701662E+04   -0.31445E-04   -0.34964E-04   936   0.381E-02
   1 F= -.14095970E+04 E0= -.14095921E+04  d E =-.979911E-02  mag=    -1.0000

  free  energy   TOTEN  =     -1409.59701662 eV
  energy  without entropy=    -1409.58721751  energy(sigma->0) =    -1409.59211706
```

It started from the perfect crystal's positions, with the bonds round one or two ions bent to hold the extra charge, slightly shaken. In 6 steps F fell by 0.26 eV, E0 ended at −1409.5921 eV, and the largest force ended at 0.051 eV/Å. The cell's moment is −1.00 μB. The relaxation and the second sampling of k took 40 min of wall time on 16 CPU cores.

Its atoms are Ti 1 to 11, Br 12 to 83, Sn 84 to 88 and Pb 89 to 90. These are the relaxed atoms nearest to the defect, and any others that moved far or hold much spin, with the moments that VASP found in their spheres.

| Atom | From the defect (Å) | Offset x, y, z (Å) | Moved (Å) | Moment (μB) |
|---|---|---|---|---|
| Sn86 (the defect's) | 0.00 | 0.00 0.00 0.00 | 0.02 | 0.00 |
| Br79 | 2.45 | 1.42 −0.02 2.00 | 0.14 | 0.00 |
| Br56 | 2.45 | −1.43 1.99 −0.05 | 0.14 | 0.00 |
| Br50 | 2.46 | −1.42 −2.01 −0.01 | 0.12 | 0.00 |
| Br33 | 2.46 | 1.43 −0.02 −2.00 | 0.12 | 0.00 |
| Br59 | 4.57 | −4.11 0.03 2.00 | 0.02 | 0.00 |
| Br12 | 4.59 | −1.43 1.85 −3.95 | 0.03 | 0.00 |
| Br66 | 4.60 | 4.12 −2.04 −0.05 | 0.01 | 0.00 |
| Br81 | 4.61 | 1.52 3.97 1.80 | 0.09 | −0.07 |
| Br62 | 4.62 | −1.54 1.84 3.95 | 0.08 | −0.07 |
| Br40 | 4.63 | 4.19 1.98 −0.09 | 0.01 | 0.00 |
| Br75 | 4.66 | 1.37 −4.03 1.89 | 0.01 | 0.00 |
| Br27 | 4.67 | −4.21 0.04 −2.01 | 0.01 | 0.00 |
| Br73 | 4.68 | 1.37 4.02 −1.97 | 0.03 | 0.00 |

VASP's levels round the last filled one were these, in eV.

```
 spin component 1
 k-point     1 :       0.2300    0.2700    0.3330
  band No.  band energies     occupation
    351      -0.9846      1.00000
    352      -0.9830      1.00000
    353      -0.9681      1.00000
    354      -0.9578      1.00000
    355      -0.9288      1.00000
    356      -0.9138      1.00000
    357       0.9730      0.00000
    358       1.0000      0.00000
    359       1.6707      0.00000
    360       1.6991      0.00000
    361       1.7138      0.00000
    362       1.7282      0.00000
 spin component 2
 k-point     1 :       0.2300    0.2700    0.3330
  band No.  band energies     occupation
    352      -1.0196      1.00000
    353      -1.0008      1.00000
    354      -0.9961      1.00000
    355      -0.9669      1.00000
    356      -0.9513      1.00000
    357       0.7038      0.70235
    358       0.7188      0.29765
    359       1.6692      0.00000
    360       1.6952      0.00000
    361       1.7109      0.00000
    362       1.7255      0.00000
    363       1.7407      0.00000
```

The mean potential at the atoms differs from the perfect cell's so that −0.074 eV is added to each, and the perfect cell's highest filled level, −1.221 eV, is taken away. The shares are from VASP's projections on the atoms.

| Spin | Band | Level (eV) | Filling | Atoms spanned | Largest shares |
|---|---|---|---|---|---|
| up | 351 | 0.16 | 1.00 | 10.9 | Br68 20%, Br81 15%, Br62 12% |
| up | 352 | 0.16 | 1.00 | 9.8 | Br45 22%, Br19 15%, Br62 12% |
| up | 353 | 0.18 | 1.00 | 9.6 | Br55 24%, Br68 14%, Br62 11% |
| up | 354 | 0.19 | 1.00 | 9.9 | Br26 19%, Br32 19%, Br62 11% |
| up | 355 | 0.22 | 1.00 | 7.3 | Br26 27%, Br32 17%, Br45 16% |
| up | 356 | 0.23 | 1.00 | 5.7 | Br19 35%, Br32 20%, Br42 7% |
| up | 357 | 2.12 | 0.00 | 6.7 | Pb90 23%, Br55 16%, Br62 16% |
| down | 352 | 0.13 | 1.00 | 11.8 | Br81 17%, Br68 16%, Br62 11% |
| down | 353 | 0.15 | 1.00 | 9.7 | Br55 24%, Br68 15%, Br62 8% |
| down | 354 | 0.15 | 1.00 | 10.1 | Br62 21%, Br32 15%, Br26 13% |
| down | 355 | 0.18 | 1.00 | 7.8 | Br26 25%, Br32 19%, Br45 16% |
| down | 356 | 0.20 | 1.00 | 5.6 | Br19 37%, Br32 17%, Br42 8% |
| down | 357 | 1.85 | 0.70 | 11 | Pb89 13%, Pb90 12%, Br32 9% |
| down | 358 | 1.87 | 0.30 | 11.1 | Pb90 13%, Pb89 12%, Br62 9% |

The orbital that holds the electron, or part of it, spans 11.1 atoms and lies near the conduction band's edge, so the electron has gone to the band. From this start the defect doesn't localise that carrier, so this isn't counted as a charge state of its own. The carrier is taken as free, which leaves out any weaker binding.

##### Charge −2, started with one Sn reduced by two

VASP printed this energy after each step of the relaxation, in eV, and then these last iterations.

```
   1 F= -.14068789E+04 E0= -.14068719E+04  d E =-.139395E-01
   1 F= -.14082366E+04 E0= -.14082279E+04  d E =-.140824E+04
   1 F= -.14081265E+04 E0= -.14081178E+04  d E =-.175483E-01
   1 F= -.14085385E+04 E0= -.14085295E+04  d E =-.181209E-01
   1 F= -.14085652E+04 E0= -.14085558E+04  d E =-.188124E-01
   1 F= -.14085906E+04 E0= -.14085811E+04  d E =-.189632E-01
   1 F= -.14084662E+04 E0= -.14084571E+04  d E =-.182088E-01
   1 F= -.14086712E+04 E0= -.14086617E+04  d E =-.189181E-01
   1 F= -.14086680E+04 E0= -.14086586E+04  d E =-.189218E-01
   1 F= -.14086722E+04 E0= -.14086627E+04  d E =-.189716E-01
   1 F= -.14086661E+04 E0= -.14086566E+04  d E =-.188854E-01
   1 F= -.14086743E+04 E0= -.14086648E+04  d E =-.189100E-01
   1 F= -.14086683E+04 E0= -.14086588E+04  d E =-.188655E-01
   1 F= -.14086760E+04 E0= -.14086665E+04  d E =-.188872E-01
   1 F= -.14086591E+04 E0= -.14086496E+04  d E =-.190041E-01
   1 F= -.14086760E+04 E0= -.14086664E+04  d E =-.190785E-01

       N       E                     dE             d eps       ncg     rms          rms(c)
...
DAV:  15    -0.140867504524E+04    0.16131E-02   -0.25445E-02   832   0.126E-01    0.343E-01
DAV:  16    -0.140867562875E+04   -0.58351E-03   -0.77823E-03   656   0.898E-02    0.126E-01
DAV:  17    -0.140867674997E+04   -0.11212E-02   -0.12266E-02   576   0.654E-02    0.520E-01
DAV:  18    -0.140867471060E+04    0.20394E-02   -0.13430E-02   632   0.774E-02    0.113E-01
DAV:  19    -0.140867594490E+04   -0.12343E-02   -0.15335E-03   656   0.687E-02    0.709E-02
DAV:  20    -0.140867595172E+04   -0.68188E-05   -0.31242E-04   424   0.253E-02
   1 F= -.14086760E+04 E0= -.14086664E+04  d E =-.190785E-01

  free  energy   TOTEN  =     -1408.67595172 eV
  energy  without entropy=    -1408.65687320  energy(sigma->0) =    -1408.66641246
```

It started from the atoms of charge 0, with that cation's neighbours pushed out. In 16 steps F fell by 1.80 eV, E0 ended at −1408.6664 eV, and the largest force ended at 0.097 eV/Å. Its electrons are even in number, and this run had no unpaired spins. The relaxation and the second sampling of k took 311 min of wall time on 16 CPU cores.

Its atoms are Ti 1 to 11, Br 12 to 83, Sn 84 to 88 and Pb 89 to 90. These are the relaxed atoms nearest to the defect, and any others that moved far.

| Atom | From the defect (Å) | Offset x, y, z (Å) | Moved (Å) |
|---|---|---|---|
| Sn86 (the defect's) | 0.00 | 0.00 0.00 0.00 | 0.05 |
| Br79 | 2.45 | 1.42 −0.05 2.00 | 0.16 |
| Br56 | 2.45 | −1.44 1.99 −0.08 | 0.16 |
| Br50 | 2.46 | −1.41 −2.01 −0.02 | 0.10 |
| Br33 | 2.46 | 1.44 −0.04 −2.00 | 0.11 |
| Br81 | 4.55 | 1.59 3.90 1.71 | 0.20 |
| Br62 | 4.55 | −1.60 1.75 3.88 | 0.17 |
| Br59 | 4.57 | −4.12 −0.02 1.99 | 0.06 |
| Br12 | 4.58 | −1.41 1.82 −3.95 | 0.06 |
| Br66 | 4.60 | 4.10 −2.07 −0.08 | 0.03 |
| Br40 | 4.63 | 4.20 1.95 −0.13 | 0.04 |
| Br75 | 4.66 | 1.36 −4.05 1.86 | 0.02 |
| Br27 | 4.67 | −4.20 0.00 −2.04 | 0.03 |
| Br73 | 4.70 | 1.39 4.00 −2.03 | 0.07 |

VASP's levels round the last filled one were these, in eV.

```
 k-point     1 :       0.2300    0.2700    0.3330
  band No.  band energies     occupation
    352      -0.6697      2.00000
    353      -0.6519      2.00000
    354      -0.6457      2.00000
    355      -0.6239      2.00000
    356      -0.6081      2.00000
    357       0.8787      1.43780
    358       0.8950      0.56220
    359       1.6221      0.00000
    360       1.6529      0.00000
    361       1.6663      0.00000
    362       1.6830      0.00000
    363       1.6933      0.00000
```

The mean potential at the atoms differs from the perfect cell's so that −0.098 eV is added to each, and the perfect cell's highest filled level, −1.221 eV, is taken away. The shares are from VASP's projections on the atoms.

| Band | Level (eV) | Filling | Atoms spanned | Largest shares |
|---|---|---|---|---|
| 352 | 0.45 | 1.00 | 8.2 | Br45 18%, Br19 17%, Br62 16% |
| 353 | 0.47 | 1.00 | 8.5 | Br32 22%, Br26 16%, Br62 14% |
| 354 | 0.48 | 1.00 | 5.9 | Br68 29%, Br55 26%, Br32 8% |
| 355 | 0.50 | 1.00 | 6.1 | Br26 30%, Br45 23%, Br55 10% |
| 356 | 0.52 | 1.00 | 3.5 | Br19 42%, Br32 31%, Br26 6% |
| 357 | 2.00 | 0.72 | 11.6 | Pb89 12%, Pb90 11%, Br19 9% |
| 358 | 2.02 | 0.28 | 11.5 | Pb90 12%, Pb89 11%, Br68 9% |

The orbital that holds the electron, or part of it, spans 11.5 atoms and lies near the conduction band's edge, so the electron has gone to the band. From this start the defect doesn't localise that carrier, so this isn't counted as a charge state of its own. The carrier is taken as free, which leaves out any weaker binding.

##### Its transition levels

Only charge 0 counts as a state of its own, so no level is found.

#### The Sn-on-Pb antisite, on site Pb1

##### Charge 0

VASP printed this energy after each step of the relaxation, in eV, and then these last iterations.

```
   1 F= -.13712859E+04 E0= -.13712859E+04  d E =-.177082E-40
   1 F= -.13712514E+04 E0= -.13712514E+04  d E =-.137125E+04
   2 F= -.13713110E+04 E0= -.13713110E+04  d E =-.137131E+04
   3 F= -.13713111E+04 E0= -.13713111E+04  d E =-.137131E+04
   4 F= -.13713125E+04 E0= -.13713125E+04  d E =-.137131E+04
   1 F= -.13713126E+04 E0= -.13713126E+04  d E =-.951650E-29

       N       E                     dE             d eps       ncg     rms          rms(c)
...
DAV:   2    -0.137132339395E+04    0.20401E-01   -0.12827E-01   784   0.842E-01    0.691E-01
DAV:   3    -0.137131310672E+04    0.10287E-01   -0.33819E-02   832   0.393E-01    0.344E-01
DAV:   4    -0.137131270718E+04    0.39954E-03   -0.18063E-02   960   0.234E-01    0.210E-01
DAV:   5    -0.137131287422E+04   -0.16704E-03   -0.49551E-03   952   0.119E-01    0.165E-01
DAV:   6    -0.137131264702E+04    0.22719E-03   -0.18193E-03   752   0.825E-02    0.922E-02
DAV:   7    -0.137131256577E+04    0.81254E-04   -0.64381E-04   488   0.524E-02
   1 F= -.13713126E+04 E0= -.13713126E+04  d E =-.951650E-29

  free  energy   TOTEN  =     -1371.31256577 eV
  energy  without entropy=    -1371.31256577  energy(sigma->0) =    -1371.31256577
```

At this charge every ion could keep its nominal one. It started from PET-MAD's structure, slightly shaken. In 6 steps F fell by 0.03 eV, E0 ended at −1371.3126 eV, and the largest force ended at 0.037 eV/Å. Its electrons are even in number, and this run had no unpaired spins. The relaxation and the second sampling of k took 18 min of wall time on 16 CPU cores.

Its atoms are Ti 1 to 12, Br 13 to 84, Sn 85 to 89 and Pb 90. These are the relaxed atoms nearest to the defect, and any others that moved far.

| Atom | From the defect (Å) | Offset x, y, z (Å) | Moved (Å) |
|---|---|---|---|
| Sn89 (the defect's) | 0.00 | 0.00 0.00 0.00 | 0.01 |
| Br56 | 2.45 | 1.41 0.01 2.01 | 0.11 |
| Br63 | 2.46 | −1.42 −2.01 0.01 | 0.10 |
| Br69 | 2.46 | −1.42 2.00 −0.02 | 0.11 |
| Br82 | 2.46 | 1.43 −0.01 −2.00 | 0.09 |
| Br79 | 4.57 | 4.11 −2.00 −0.04 | 0.01 |
| Br72 | 4.59 | −4.12 0.05 2.01 | 0.01 |
| Br50 | 4.63 | 1.47 3.96 −1.91 | 0.02 |
| Br66 | 4.64 | −4.19 0.06 −2.01 | 0.01 |
| Br53 | 4.65 | 4.20 2.00 −0.08 | 0.01 |
| Br61 | 4.66 | −1.38 1.89 −4.04 | 0.01 |
| Br80 | 4.69 | 1.35 −3.99 −2.05 | 0.01 |
| Br57 | 4.69 | −1.34 −2.10 −3.97 | 0.00 |
| Br58 | 4.69 | 1.33 3.98 2.09 | 0.00 |

VASP's levels round the last filled one were these, in eV.

```
 k-point     1 :       0.2300    0.2700    0.3330
  band No.  band energies     occupation
    349      -1.2983      2.00000
    350      -1.2898      2.00000
    351      -1.2798      2.00000
    352      -1.2723      2.00000
    353      -1.2417      2.00000
    354      -1.2265      2.00000
    355       0.7329      0.00000
    356       1.6640      0.00000
    357       1.6951      0.00000
    358       1.7061      0.00000
    359       1.7199      0.00000
    360       1.7383      0.00000
```

The mean potential at the atoms differs from the perfect cell's so that +0.003 eV is added to each, and the perfect cell's highest filled level, −1.221 eV, is taken away. The shares are from VASP's projections on the atoms.

| Band | Level (eV) | Filling | Atoms spanned | Largest shares |
|---|---|---|---|---|
| 354 | 0.00 | 1.00 | 60.8 | Br44 3%, Br31 3%, Br27 3% |
| 355 | 1.96 | 0.00 | 5.4 | Pb90 27%, Br20 17%, Br33 17% |

E_defect − E_perfect = −1371.3126 − (−1401.6158) = 30.303 eV.

With the second sampling of k the same atoms gave this.

```
   1 F= -.13713142E+04 E0= -.13713142E+04  d E =-.834456E-43
```

There the difference is −1371.3142 − (−1401.6177) = 30.303 eV. The error bar is √(0.000² + 0.000²), which is rounded to 0.01 eV.

Against the pure elements, with E_F = 0, E_f = 30.303 − (−24.336) + (−55.900) = −1.26 ± 0.01 eV. It becomes −1.26 − (−3.71) + (−3.16) = −0.72 eV when fixed by the rival phases.

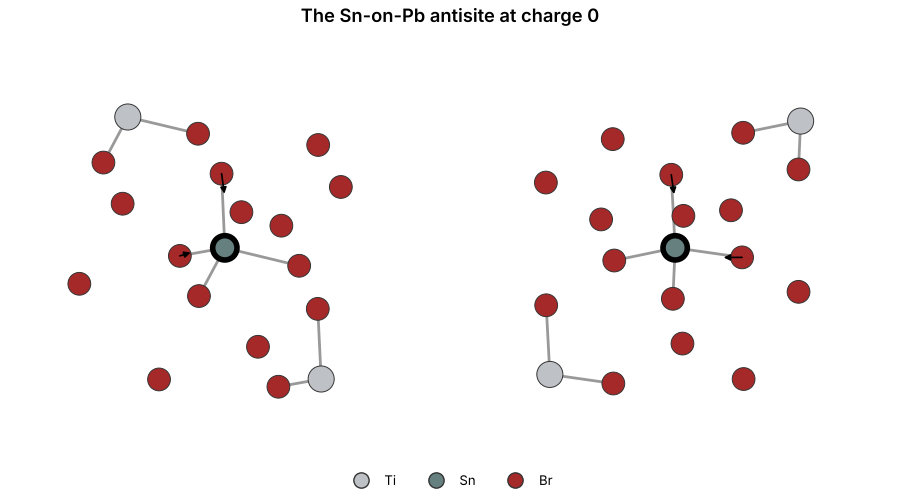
The relaxed atoms within 5.7 Å of the Sn-on-Pb antisite at charge 0, in two views. The defect's own atom has a thick black ring. An arrow starts at an atom's new place and shows the move that brought it there, 6 times enlarged, where that is over 0.1 Å.

##### Charge −2, started with one Sn reduced by two

VASP printed this energy after each step of the relaxation, in eV, and then these last iterations.

```
   1 F= -.13678636E+04 E0= -.13678562E+04  d E =-.146327E-01
   1 F= -.13689269E+04 E0= -.13689211E+04  d E =-.136893E+04
   2 F= -.13686962E+04 E0= -.13686962E+04  d E =-.136870E+04
   3 F= -.13691310E+04 E0= -.13691309E+04  d E =-.136913E+04
   4 F= -.13694028E+04 E0= -.13693948E+04  d E =-.136940E+04
   5 F= -.13693042E+04 E0= -.13693042E+04  d E =-.136930E+04
   6 F= -.13693181E+04 E0= -.13693181E+04  d E =-.136932E+04
   7 F= -.13693488E+04 E0= -.13693488E+04  d E =-.136935E+04
   8 F= -.13693578E+04 E0= -.13693578E+04  d E =-.136936E+04
   9 F= -.13693939E+04 E0= -.13693939E+04  d E =-.136939E+04
  10 F= -.13693935E+04 E0= -.13693935E+04  d E =-.136939E+04
  11 F= -.13694028E+04 E0= -.13694028E+04  d E =-.136940E+04
  12 F= -.13694261E+04 E0= -.13694261E+04  d E =-.136943E+04
  13 F= -.13694399E+04 E0= -.13694399E+04  d E =-.136944E+04
  14 F= -.13694405E+04 E0= -.13694405E+04  d E =-.136944E+04
  15 F= -.13694522E+04 E0= -.13694522E+04  d E =-.136945E+04
  16 F= -.13694593E+04 E0= -.13694593E+04  d E =-.136946E+04
  17 F= -.13694622E+04 E0= -.13694622E+04  d E =-.136946E+04
  18 F= -.13694641E+04 E0= -.13694641E+04  d E =-.136946E+04
   1 F= -.13694654E+04 E0= -.13694654E+04  d E =-.861618E-25
   1 F= -.13692800E+04 E0= -.13692800E+04  d E =-.767641E-17
   1 F= -.13694671E+04 E0= -.13694671E+04  d E =-.240397E-41

       N       E                     dE             d eps       ncg     rms          rms(c)
...
DAV:  13    -0.136950973334E+04    0.49659E-01   -0.70817E-02  1024   0.648E-01    0.150E+00
DAV:  14    -0.136948918338E+04    0.20550E-01   -0.45705E-02   960   0.461E-01    0.110E+00
DAV:  15    -0.136947318949E+04    0.15994E-01   -0.21944E-02  1016   0.443E-01    0.670E-01
DAV:  16    -0.136946757827E+04    0.56112E-02   -0.29590E-02   952   0.335E-01    0.400E-01
DAV:  17    -0.136946706066E+04    0.51761E-03   -0.70840E-03   944   0.129E-01    0.370E-01
DAV:  18    -0.136946712651E+04   -0.65845E-04   -0.62510E-04   456   0.385E-02
   1 F= -.13694671E+04 E0= -.13694671E+04  d E =-.240397E-41

  free  energy   TOTEN  =     -1369.46712651 eV
  energy  without entropy=    -1369.46712651  energy(sigma->0) =    -1369.46712651
```

It started from the atoms of charge 0, with that cation's neighbours pushed out. In 22 steps F fell by 1.60 eV, E0 ended at −1369.4671 eV, and the largest force ended at 0.067 eV/Å. Its electrons are even in number, and this run had no unpaired spins. The relaxation and the second sampling of k took 120 min of wall time on 16 CPU cores.

Its atoms are Ti 1 to 12, Br 13 to 84, Sn 85 to 89 and Pb 90. These are the relaxed atoms nearest to the defect, and any others that moved far.

| Atom | From the defect (Å) | Offset x, y, z (Å) | Moved (Å) |
|---|---|---|---|
| Sn89 (the defect's) | 0.00 | 0.00 0.00 0.00 | 0.05 |
| Br56 | 2.45 | 1.43 0.01 1.99 | 0.09 |
| Br69 | 2.46 | −1.44 1.99 −0.01 | 0.15 |
| Br63 | 2.46 | −1.43 −2.00 0.02 | 0.07 |
| Br82 | 2.46 | 1.43 −0.02 −2.00 | 0.14 |
| Br50 | 4.54 | 1.38 3.86 −1.94 | 0.17 |
| Br61 | 4.63 | −1.35 1.88 −4.01 | 0.08 |
| Br79 | 4.66 | 4.20 −2.01 −0.08 | 0.10 |
| Br66 | 4.66 | −4.20 0.04 −2.02 | 0.07 |
| Br72 | 4.66 | −4.20 0.09 2.01 | 0.09 |
| Br53 | 4.68 | 4.22 2.01 −0.08 | 0.04 |
| Br75 | 4.68 | −1.38 2.08 3.96 | 0.04 |
| Br52 | 4.68 | 1.40 −4.03 1.94 | 0.03 |
| Br57 | 4.69 | −1.31 −2.11 −3.97 | 0.06 |
| Br27 | 9.34 | 9.05 −2.23 −0.48 | 0.72 |
| Br20 | 9.34 | −9.05 0.44 2.26 | 0.66 |
| Pb90 | 11.04 | −11.03 −0.18 0.25 | 0.36 |

VASP's levels round the last filled one were these, in eV.

```
 k-point     1 :       0.2300    0.2700    0.3330
  band No.  band energies     occupation
    350      -0.0434      2.00000
    351      -0.0210      2.00000
    352       0.0099      2.00000
    353       0.0536      2.00000
    354       0.0862      2.00000
    355       0.9150      2.00000
    356       1.4701      0.00000
    357       1.4751      0.00000
    358       1.5105      0.00000
    359       1.5323      0.00000
    360       1.5555      0.00000
    361       1.6086      0.00000
```

The mean potential at the atoms differs from the perfect cell's so that −0.047 eV is added to each, and the perfect cell's highest filled level, −1.221 eV, is taken away. The shares are from VASP's projections on the atoms.

| Band | Level (eV) | Filling | Atoms spanned | Largest shares |
|---|---|---|---|---|
| 350 | 1.13 | 1.00 | 2.9 | Br33 46%, Br46 35%, Br27 9% |
| 351 | 1.15 | 1.00 | 3.7 | Br27 44%, Br33 22%, Br46 15% |
| 352 | 1.18 | 1.00 | 3.5 | Br27 45%, Br33 25%, Br46 11% |
| 353 | 1.23 | 1.00 | 1.9 | Br20 72%, Br46 13%, Br33 3% |
| 354 | 1.26 | 1.00 | 1.9 | Br20 71%, Br33 12%, Br46 4% |
| 355 | 2.09 | 1.00 | 6.5 | Br20 24%, Br27 19%, Pb90 18% |
| 356 | 2.64 | 0.00 | 3 | Ti7 54%, Ti8 18%, Ti10 6% |

The orbital that holds the electron, or part of it, spans 6.5 atoms and lies near the conduction band's edge, so the electron has gone to the band. From this start the defect doesn't localise that carrier, so this isn't counted as a charge state of its own. The carrier is taken as free, which leaves out any weaker binding.

##### Its transition levels

Only charge 0 counts as a state of its own, so no level is found.

#### The Pb vacancy, on site Pb1

##### Charge −2

VASP printed this energy after each step of the relaxation, in eV, and then these last iterations.

```
   1 F= -.13382788E+04 E0= -.13382734E+04  d E =-.108261E-01  mag=     2.7915
   1 F= -.13388124E+04 E0= -.13388069E+04  d E =-.133881E+04  mag=     3.1767
   2 F= -.13390835E+04 E0= -.13390780E+04  d E =-.133908E+04  mag=     3.2045
   3 F= -.13388653E+04 E0= -.13388597E+04  d E =-.133887E+04  mag=     2.8494
   4 F= -.13392728E+04 E0= -.13392671E+04  d E =-.133927E+04  mag=     3.0559
   5 F= -.13395110E+04 E0= -.13395054E+04  d E =-.133951E+04  mag=     3.0282
   6 F= -.13393596E+04 E0= -.13393525E+04  d E =-.133936E+04  mag=     2.0000
   7 F= -.13396667E+04 E0= -.13396648E+04  d E =-.133967E+04  mag=     2.0000
   8 F= -.13397771E+04 E0= -.13397749E+04  d E =-.133978E+04  mag=     1.8281
   9 F= -.13394215E+04 E0= -.13394183E+04  d E =-.133942E+04  mag=     1.7187
  10 F= -.13403870E+04 E0= -.13403850E+04  d E =-.134039E+04  mag=     1.8494
  11 F= -.13404360E+04 E0= -.13404360E+04  d E =-.134044E+04  mag=     2.0000
  12 F= -.13405191E+04 E0= -.13405191E+04  d E =-.134052E+04  mag=     2.0000
  13 F= -.13405405E+04 E0= -.13405405E+04  d E =-.134054E+04  mag=     2.0000
  14 F= -.13405649E+04 E0= -.13405649E+04  d E =-.134056E+04  mag=     2.0000
  15 F= -.13405725E+04 E0= -.13405725E+04  d E =-.134057E+04  mag=     2.0000
  16 F= -.13405827E+04 E0= -.13405827E+04  d E =-.134058E+04  mag=     2.0000
  17 F= -.13405900E+04 E0= -.13405900E+04  d E =-.134059E+04  mag=     2.0000
  18 F= -.13405975E+04 E0= -.13405975E+04  d E =-.134060E+04  mag=     2.0000
  19 F= -.13405983E+04 E0= -.13405983E+04  d E =-.134060E+04  mag=     2.0000
  20 F= -.13406031E+04 E0= -.13406031E+04  d E =-.134060E+04  mag=     2.0000
  21 F= -.13405980E+04 E0= -.13405980E+04  d E =-.134060E+04  mag=     2.0000
  22 F= -.13406088E+04 E0= -.13406088E+04  d E =-.134061E+04  mag=     2.0000
  23 F= -.13406076E+04 E0= -.13406076E+04  d E =-.134061E+04  mag=     2.0000
  24 F= -.13406104E+04 E0= -.13406104E+04  d E =-.134061E+04  mag=     2.0000
  25 F= -.13406109E+04 E0= -.13406109E+04  d E =-.134061E+04  mag=     2.0000
  26 F= -.13406138E+04 E0= -.13406138E+04  d E =-.134061E+04  mag=     2.0000
  27 F= -.13406152E+04 E0= -.13406152E+04  d E =-.134062E+04  mag=     2.0000
  28 F= -.13406163E+04 E0= -.13406163E+04  d E =-.134062E+04  mag=     2.0000
  29 F= -.13406178E+04 E0= -.13406178E+04  d E =-.134062E+04  mag=     2.0000
  30 F= -.13406191E+04 E0= -.13406191E+04  d E =-.134062E+04  mag=     2.0000
  31 F= -.13406197E+04 E0= -.13406197E+04  d E =-.134062E+04  mag=     2.0000
  32 F= -.13406205E+04 E0= -.13406205E+04  d E =-.134062E+04  mag=     2.0000
  33 F= -.13406215E+04 E0= -.13406215E+04  d E =-.134062E+04  mag=     2.0000
  34 F= -.13406218E+04 E0= -.13406218E+04  d E =-.134062E+04  mag=     2.0000
  35 F= -.13406215E+04 E0= -.13406215E+04  d E =-.134062E+04  mag=     2.0000
   1 F= -.13406223E+04 E0= -.13406223E+04  d E =-.820136E-12  mag=     2.0000

       N       E                     dE             d eps       ncg     rms          rms(c)
DAV:   1    -0.134062232386E+04   -0.13406E+04   -0.58129E-05   800   0.115E-02    0.543E-03
DAV:   2    -0.134062232460E+04   -0.74140E-06   -0.87618E-06   780   0.649E-03    0.444E-03
DAV:   3    -0.134062232494E+04   -0.34397E-06   -0.35028E-06   740   0.368E-03
   1 F= -.13406223E+04 E0= -.13406223E+04  d E =-.820136E-12  mag=     2.0000

  free  energy   TOTEN  =     -1340.62232494 eV
  energy  without entropy=    -1340.62232494  energy(sigma->0) =    -1340.62232494
```

It has 2 holes more than the nominal charges would give. It started from the perfect crystal's positions, with the bonds round one or two ions bent to hold the extra charge, slightly shaken. In 37 steps F fell by 2.34 eV, E0 ended at −1340.6223 eV, and the largest force ended at 0.086 eV/Å. The cell's moment is 2.00 μB. The relaxation and the second sampling of k took 230 min of wall time on 16 CPU cores.

Its atoms are Ti 1 to 12, Br 13 to 84, Sn 85 to 88 and Pb 89. These are the relaxed atoms nearest to the defect, and any others that moved far or hold much spin, with the moments that VASP found in their spheres.

| Atom | From the defect (Å) | Offset x, y, z (Å) | Moved (Å) | Moment (μB) |
|---|---|---|---|---|
| Br56 | 1.93 | 1.58 −0.05 1.11 | 0.98 | 0.00 |
| Br82 | 1.94 | 1.53 −0.02 −1.18 | 0.91 | 0.00 |
| Br69 | 2.26 | −1.74 1.44 0.07 | 0.72 | 0.36 |
| Br63 | 2.34 | −1.83 −1.46 −0.13 | 0.73 | 0.35 |
| Br61 | 4.42 | −1.28 1.79 −3.83 | 0.25 | 0.00 |
| Br50 | 4.42 | 1.41 3.77 −1.83 | 0.21 | 0.00 |
| Br71 | 4.55 | −1.32 −1.86 3.94 | 0.13 | 0.00 |
| Br58 | 4.58 | 1.28 3.89 2.04 | 0.11 | 0.00 |
| Br57 | 4.59 | −1.28 −2.07 −3.89 | 0.11 | 0.00 |
| Br80 | 4.64 | 1.36 −3.95 −2.02 | 0.05 | 0.00 |
| Br52 | 4.65 | 1.35 −4.03 1.87 | 0.09 | 0.00 |
| Br75 | 4.65 | −1.39 2.04 3.94 | 0.06 | 0.00 |
| Br72 | 4.80 | −4.32 0.13 2.10 | 0.23 | 0.00 |
| Br66 | 4.86 | −4.40 0.07 −2.06 | 0.23 | 0.00 |
| Br79 | 4.88 | 4.40 −2.11 −0.20 | 0.33 | 0.00 |
| Br27 | 9.70 | 9.44 −2.21 −0.11 | 0.22 | 0.15 |
| Br33 | 9.71 | 9.46 2.19 0.01 | 0.15 | 0.15 |
| Br20 | 9.72 | −9.46 0.06 2.24 | 0.18 | 0.16 |
| Br46 | 9.75 | −9.50 −0.04 −2.19 | 0.14 | 0.15 |
| Pb89 | 11.04 | −11.04 0.00 0.03 | 0.03 | 0.14 |

These pairs are much closer than any of their kind in the perfect crystal: Br–Br at 2.29 Å and Br–Br at 2.90 Å.

VASP's levels round the last filled one were these, in eV.

```
 spin component 1
 k-point     1 :       0.2300    0.2700    0.3330
  band No.  band energies     occupation
    344      -0.2750      1.00000
    345      -0.1865      1.00000
    346       0.1704      1.00000
    347       0.1993      1.00000
    348       0.4750      1.00000
    349       0.7251      1.00000
    350       1.3790      0.00000
    351       1.3886      0.00000
    352       1.4303      0.00000
    353       1.4657      0.00000
    354       1.4819      0.00000
    355       1.4916      0.00000
 spin component 2
 k-point     1 :       0.2300    0.2700    0.3330
  band No.  band energies     occupation
    342      -0.7588      1.00000
    343      -0.7321      1.00000
    344      -0.1097      1.00000
    345      -0.0169      1.00000
    346       0.3582      1.00000
    347       0.3893      1.00000
    348       0.9830      0.00000
    349       1.3795      0.00000
    350       1.3888      0.00000
    351       1.4308      0.00000
    352       1.4671      0.00000
    353       1.4840      0.00000
```

The mean potential at the atoms differs from the perfect cell's so that +0.104 eV is added to each, and the perfect cell's highest filled level, −1.221 eV, is taken away. The shares are from VASP's projections on the atoms.

| Spin | Band | Level (eV) | Filling | Atoms spanned | Largest shares |
|---|---|---|---|---|---|
| up | 344 | 1.05 | 1.00 | 3.4 | Br63 43%, Br69 32%, Br56 8% |
| up | 345 | 1.14 | 1.00 | 3.2 | Br69 40%, Br63 38%, Br72 10% |
| up | 346 | 1.49 | 1.00 | 2.2 | Br69 50%, Br63 44% |
| up | 347 | 1.52 | 1.00 | 2.3 | Br69 49%, Br63 44% |
| up | 348 | 1.80 | 1.00 | 5.6 | Pb89 23%, Br20 19%, Br27 18% |
| up | 349 | 2.05 | 1.00 | 2.2 | Br69 48%, Br63 48% |
| up | 350 | 2.70 | 0.00 | 2.8 | Ti7 59%, Ti3 7%, Ti8 6% |
| down | 342 | 0.57 | 1.00 | 3.3 | Br46 46%, Br27 29%, Br33 7% |
| down | 343 | 0.59 | 1.00 | 2.5 | Br20 61%, Br33 16%, Br43 7% |
| down | 344 | 1.21 | 1.00 | 3.1 | Br63 44%, Br69 34%, Br56 6% |
| down | 345 | 1.31 | 1.00 | 3 | Br63 41%, Br69 39%, Br72 9% |
| down | 346 | 1.68 | 1.00 | 2.2 | Br69 50%, Br63 44% |
| down | 347 | 1.71 | 1.00 | 2.3 | Br69 49%, Br63 43% |
| down | 348 | 2.31 | 0.00 | 5.9 | Pb89 23%, Br20 19%, Br27 17% |

VASP's potentials at the atoms were these, in eV.

```
       1 -62.6947       2 -62.7180       3 -62.7558       4 -62.7839       5 -62.7858
       6 -62.7551       7 -62.8879       8 -62.8045       9 -62.4078      10 -62.7042
      11 -62.7426      12 -62.7320      13 -69.8326      14 -69.9871      15 -70.0954
      16 -70.0385      17 -69.7309      18 -69.9932      19 -70.0380      20 -68.7470
      21 -70.0690      22 -69.9915      23 -70.0719      24 -70.1197      25 -70.0712
      26 -70.1208      27 -68.7705      28 -70.0246      29 -70.0955      30 -70.0301
      31 -70.0350      32 -70.0313      33 -68.7692      34 -70.0273      35 -69.9975
      36 -70.1299      37 -69.9780      38 -70.0756      39 -69.9973      40 -70.0563
      41 -70.1872      42 -70.0190      43 -69.8394      44 -70.0431      45 -70.1234
      46 -68.7606      47 -69.7763      48 -70.0856      49 -70.1309      50 -70.1136
      51 -70.0249      52 -70.0358      53 -70.0744      54 -70.2025      55 -70.0990
      56 -70.3892      57 -69.9972      58 -70.0864      59 -70.0246      60 -70.0113
      61 -70.0113      62 -69.8146      63 -67.9162      64 -70.1832      65 -70.0648
      66 -69.7028      67 -70.1590      68 -70.1249      69 -67.8924      70 -70.0978
      71 -70.1385      72 -69.7500      73 -70.1140      74 -70.0723      75 -70.0841
      76 -69.7395      77 -70.0067      78 -70.0715      79 -70.1065      80 -70.0111
      81 -70.0196      82 -70.3996      83 -70.0942      84 -70.0714      85-113.2405
      86-113.2450      87-113.1029      88-112.9201      89-102.3581
```

Pb89, 11.0 Å away, lies 1.5 V from the far atoms' median. So the alignment leaves out Br20, Br27, Br33, Br46 and Pb89.

The point-charge model gives +1.295 eV for the images. Beyond 6.55 Å the 46 remaining far atoms' potentials differ from the model's by −0.036 V, with a scatter of 0.169 V. So E_corr = 1.295 − (−2)(−0.036) = +1.224 eV.

E_defect − E_perfect = −1340.6223 − (−1401.6158) = 60.994 eV.

With the second sampling of k the same atoms gave this.

```
   1 F= -.13406220E+04 E0= -.13406220E+04  d E =-.292019E-12  mag=     2.0000
```

There the difference is −1340.6220 − (−1401.6177) = 60.996 eV. The error bar is √(0.002² + 0.337² + 0.006²), which is rounded to 0.34 eV.

Against the pure elements, with E_F = 0, E_f = 60.994 + (1.224) + (−55.900) + (−2)(−1.643) = 9.60 ± 0.34 eV. It becomes 9.60 + (−3.16) = 6.44 eV when fixed by the rival phases.

##### Charge −3

VASP printed this energy after each step of the relaxation, in eV, and then these last iterations.

```
   1 F= -.13378105E+04 E0= -.13378056E+04  d E =-.969423E-02  mag=     2.5867
   1 F= -.13384466E+04 E0= -.13384466E+04  d E =-.133845E+04  mag=     3.0000
   2 F= -.13387772E+04 E0= -.13387772E+04  d E =-.133878E+04  mag=     3.0000
   3 F= -.13390602E+04 E0= -.13390602E+04  d E =-.133906E+04  mag=     3.0000
   4 F= -.13391915E+04 E0= -.13391888E+04  d E =-.133919E+04  mag=     2.7834
   5 F= -.13391531E+04 E0= -.13391487E+04  d E =-.133915E+04  mag=     2.5599
   6 F= -.13391957E+04 E0= -.13391934E+04  d E =-.133920E+04  mag=     2.8179
   7 F= -.13391646E+04 E0= -.13391614E+04  d E =-.133916E+04  mag=     2.7201
   8 F= -.13392710E+04 E0= -.13392689E+04  d E =-.133927E+04  mag=     2.8347
   9 F= -.13393203E+04 E0= -.13393186E+04  d E =-.133932E+04  mag=     2.8908
  10 F= -.13392986E+04 E0= -.13392948E+04  d E =-.133930E+04  mag=     2.6836
  11 F= -.13389926E+04 E0= -.13389860E+04  d E =-.133899E+04  mag=     2.1687
  12 F= -.13393248E+04 E0= -.13393188E+04  d E =-.133932E+04  mag=     2.3129
  13 F= -.13390066E+04 E0= -.13390008E+04  d E =-.133901E+04  mag=     1.6727
  14 F= -.13388165E+04 E0= -.13388165E+04  d E =-.133882E+04  mag=     1.0000
  15 F= -.13393099E+04 E0= -.13393058E+04  d E =-.133931E+04  mag=     1.0000
  16 F= -.13393072E+04 E0= -.13393072E+04  d E =-.133931E+04  mag=     1.0000
   1 F= -.13393108E+04 E0= -.13393108E+04  d E =-.180659E-14  mag=     1.0000

       N       E                     dE             d eps       ncg     rms          rms(c)
DAV:   1    -0.133931080910E+04   -0.13393E+04   -0.90181E-04   848   0.327E-02    0.363E-02
DAV:   2    -0.133931082039E+04   -0.11292E-04   -0.12648E-04   832   0.172E-02    0.231E-02
DAV:   3    -0.133931082347E+04   -0.30739E-05   -0.42274E-05   824   0.958E-03
   1 F= -.13393108E+04 E0= -.13393108E+04  d E =-.180659E-14  mag=     1.0000

  free  energy   TOTEN  =     -1339.31082347 eV
  energy  without entropy=    -1339.31082347  energy(sigma->0) =    -1339.31082347
```

It has 1 hole more than the nominal charges would give. It started from the perfect crystal's positions, with the bonds round one or two ions bent to hold the extra charge, slightly shaken. In 18 steps F fell by 1.50 eV, E0 ended at −1339.3108 eV, and the largest force ended at 2.060 eV/Å. The cell's moment is 1.00 μB. The relaxation and the second sampling of k took 304 min of wall time on 16 CPU cores.

Its atoms are Ti 1 to 12, Br 13 to 84, Sn 85 to 88 and Pb 89. These are the relaxed atoms nearest to the defect, and any others that moved far or hold much spin, with the moments that VASP found in their spheres.

| Atom | From the defect (Å) | Offset x, y, z (Å) | Moved (Å) | Moment (μB) |
|---|---|---|---|---|
| Br69 | 2.01 | −1.69 1.08 −0.05 | 1.02 | 0.00 |
| Br63 | 2.11 | −1.80 −1.09 −0.13 | 1.05 | 0.00 |
| Br82 | 2.24 | 1.71 0.07 −1.44 | 0.71 | 0.35 |
| Br56 | 2.35 | 1.79 0.01 1.52 | 0.64 | 0.36 |
| Br50 | 4.07 | 1.18 3.51 −1.68 | 0.58 | 0.00 |
| Br61 | 4.35 | −1.26 1.70 −3.80 | 0.34 | 0.00 |
| Br71 | 4.48 | −1.22 −1.76 3.93 | 0.25 | 0.00 |
| Br52 | 4.51 | 1.29 −3.90 1.85 | 0.19 | 0.00 |
| Br75 | 4.59 | −1.34 2.00 3.90 | 0.10 | 0.00 |
| Br80 | 4.59 | 1.37 −3.89 −2.01 | 0.12 | 0.00 |
| Br58 | 4.61 | 1.34 3.90 2.06 | 0.08 | 0.00 |
| Br57 | 4.64 | −1.24 −2.04 −3.97 | 0.13 | 0.00 |
| Br79 | 4.86 | 4.34 −2.18 −0.22 | 0.34 | 0.00 |
| Br72 | 4.91 | −4.36 0.18 2.25 | 0.36 | 0.00 |
| Br53 | 4.97 | 4.53 2.03 −0.03 | 0.35 | 0.00 |
| Br66 | 5.18 | −4.66 0.03 −2.27 | 0.53 | 0.00 |
| Ti3 | 6.49 | 5.84 2.06 −1.93 | 0.36 | 0.00 |
| Ti9 | 6.64 | −5.93 1.99 −2.23 | 0.46 | 0.00 |
| Br19 | 7.88 | −1.28 1.88 −7.55 | 0.30 | 0.00 |
| Br24 | 8.01 | 1.55 7.65 −1.82 | 0.36 | 0.00 |
| Br40 | 8.41 | 7.05 4.04 −2.18 | 0.30 | 0.00 |
| Br47 | 8.59 | −7.18 2.21 −4.18 | 0.47 | 0.00 |
| Br27 | 9.61 | 9.33 −2.29 −0.16 | 0.33 | 0.00 |
| Br46 | 9.65 | −9.37 −0.11 −2.29 | 0.31 | 0.00 |

These pairs are much closer than any of their kind in the perfect crystal: Br–Br at 2.18 Å and Br–Br at 2.96 Å.

VASP's levels round the last filled one were these, in eV.

```
 spin component 1
 k-point     1 :       0.2300    0.2700    0.3330
  band No.  band energies     occupation
    344      -0.1450      1.00000
    345      -0.1250      1.00000
    346      -0.0187      1.00000
    347      -0.0144      1.00000
    348       0.4464      1.00000
    349       1.0548      1.00000
    350       1.2763      0.00000
    351       1.3061      0.00000
    352       1.3549      0.00000
    353       1.3843      0.00000
    354       1.4128      0.00000
    355       1.4273      0.00000
 spin component 2
 k-point     1 :       0.2300    0.2700    0.3330
  band No.  band energies     occupation
    343      -0.1749      1.00000
    344      -0.1439      1.00000
    345      -0.1242      1.00000
    346       0.1691      1.00000
    347       0.1729      1.00000
    348       1.0548      1.00000
    349       1.2758      0.00000
    350       1.3045      0.00000
    351       1.3537      0.00000
    352       1.3818      0.00000
    353       1.4090      0.00000
    354       1.4266      0.00000
```

The mean potential at the atoms differs from the perfect cell's so that +0.081 eV is added to each, and the perfect cell's highest filled level, −1.221 eV, is taken away. The shares are from VASP's projections on the atoms.

| Spin | Band | Level (eV) | Filling | Atoms spanned | Largest shares |
|---|---|---|---|---|---|
| up | 344 | 1.16 | 1.00 | 2.1 | Br27 67%, Br46 13%, Br33 4% |
| up | 345 | 1.18 | 1.00 | 2.9 | Br20 45%, Br33 38%, Br27 6% |
| up | 346 | 1.28 | 1.00 | 2.4 | Br82 48%, Br56 44% |
| up | 347 | 1.29 | 1.00 | 2.4 | Br56 49%, Br82 43% |
| up | 348 | 1.75 | 1.00 | 2.2 | Br56 48%, Br82 48% |
| up | 349 | 2.36 | 1.00 | 6.5 | Pb89 19%, Br20 18%, Br27 17% |
| up | 350 | 2.58 | 0.00 | 2.1 | Ti12 68%, Ti10 6%, Ti7 5% |
| down | 343 | 1.13 | 1.00 | 3.9 | Br20 44%, Br27 21%, Br46 11% |
| down | 344 | 1.16 | 1.00 | 2.1 | Br27 67%, Br46 13%, Br33 4% |
| down | 345 | 1.18 | 1.00 | 2.9 | Br20 44%, Br33 39%, Br27 5% |
| down | 346 | 1.47 | 1.00 | 2.3 | Br56 46%, Br82 46% |
| down | 347 | 1.48 | 1.00 | 2.4 | Br56 48%, Br82 43% |
| down | 348 | 2.36 | 1.00 | 6.5 | Pb89 19%, Br20 18%, Br27 17% |
| down | 349 | 2.58 | 0.00 | 2.1 | Ti12 69%, Ti10 6%, Ti7 5% |

VASP's potentials at the atoms were these, in eV.

```
       1 -62.6019       2 -62.7794       3 -62.4236       4 -62.6884       5 -62.6580
       6 -62.5988       7 -62.8708       8 -62.8024       9 -62.7735      10 -62.9069
      11 -62.7906      12 -62.9640      13 -70.0975      14 -70.2109      15 -70.0362
      16 -69.9339      17 -69.9558      18 -69.9792      19 -70.1170      20 -67.7530
      21 -69.9578      22 -70.0341      23 -69.9341      24 -69.9913      25 -69.9639
      26 -69.7922      27 -67.8065      28 -70.0417      29 -69.9989      30 -69.6797
      31 -70.2141      32 -70.1468      33 -67.8226      34 -70.2491      35 -69.9237
      36 -69.8439      37 -70.1763      38 -69.9649      39 -70.0213      40 -69.7450
      41 -70.1342      42 -70.3331      43 -70.1184      44 -69.9469      45 -70.1543
      46 -67.8644      47 -70.0371      48 -70.0185      49 -69.9175      50 -70.0094
      51 -70.2487      52 -70.2823      53 -69.7000      54 -70.1634      55 -69.9710
      56 -68.0726      57 -70.2552      58 -70.1343      59 -70.3430      60 -70.2605
      61 -70.1177      62 -70.2270      63 -70.6243      64 -70.1836      65 -70.3286
      66 -70.0343      67 -70.0391      68 -70.1378      69 -70.5594      70 -70.0279
      71 -70.1899      72 -70.1661      73 -69.9937      74 -70.1254      75 -70.1905
      76 -70.0229      77 -69.9612      78 -69.9383      79 -69.7867      80 -70.2359
      81 -70.1129      82 -68.1143      83 -69.7375      84 -70.1523      85-113.0280
      86-112.9755      87-113.3435      88-113.2785      89-101.3764
```

Pb89, 11.0 Å away, lies 2.6 V from the far atoms' median. So the alignment leaves out Br20, Br27, Br33, Br46 and Pb89. Br27, 9.6 Å away, lies 2.3 V from the far atoms' median. So the alignment leaves out Br24.

The point-charge model gives +2.914 eV for the images. Beyond 6.55 Å the 46 remaining far atoms' potentials differ from the model's by −0.165 V, with a scatter of 0.263 V. So E_corr = 2.914 − (−3)(−0.165) = +2.418 eV.

E_defect − E_perfect = −1339.3108 − (−1401.6158) = 62.305 eV.

With the second sampling of k the same atoms gave this.

```
   1 F= -.13393055E+04 E0= -.13393055E+04  d E =-.112683E-11  mag=     1.0000
```

There the difference is −1339.3055 − (−1401.6177) = 62.312 eV. The error bar is √(0.007² + 0.788² + 0.020²), which is rounded to 0.79 eV.

Against the pure elements, with E_F = 0, E_f = 62.305 + (2.418) + (−55.900) + (−3)(−1.643) = 13.75 ± 0.79 eV. It becomes 13.75 + (−3.16) = 10.59 eV when fixed by the rival phases.

##### Its transition levels

Of these states, that at −2 is lowest for every Fermi level in the gap. This leaves out charges −4 and −1, for which no run reached a usable energy, and which could add a level.

#### The Pb interstitial, from void 5

##### Charge +4

VASP printed this energy after each step of the relaxation, in eV, and then these last iterations.

```
   1 F= -.14560526E+04 E0= -.14560425E+04  d E =-.203345E-01
   1 F= -.14564703E+04 E0= -.14564595E+04  d E =-.145647E+04
   2 F= -.14566816E+04 E0= -.14566698E+04  d E =-.145668E+04
   3 F= -.14567941E+04 E0= -.14567816E+04  d E =-.145679E+04
   4 F= -.14568607E+04 E0= -.14568486E+04  d E =-.145686E+04
   5 F= -.14568956E+04 E0= -.14568837E+04  d E =-.145690E+04
   6 F= -.14569120E+04 E0= -.14569002E+04  d E =-.145691E+04
   7 F= -.14569233E+04 E0= -.14569113E+04  d E =-.145692E+04
   8 F= -.14569451E+04 E0= -.14569334E+04  d E =-.145695E+04
   9 F= -.14569600E+04 E0= -.14569485E+04  d E =-.145696E+04
  10 F= -.14569737E+04 E0= -.14569623E+04  d E =-.145697E+04
  11 F= -.14570048E+04 E0= -.14569931E+04  d E =-.145700E+04
  12 F= -.14570246E+04 E0= -.14570126E+04  d E =-.145702E+04
  13 F= -.14570125E+04 E0= -.14570002E+04  d E =-.145701E+04
  14 F= -.14570459E+04 E0= -.14570339E+04  d E =-.145705E+04
  15 F= -.14570626E+04 E0= -.14570505E+04  d E =-.145706E+04
  16 F= -.14570816E+04 E0= -.14570694E+04  d E =-.145708E+04
  17 F= -.14570859E+04 E0= -.14570737E+04  d E =-.145709E+04
  18 F= -.14570945E+04 E0= -.14570824E+04  d E =-.145709E+04
  19 F= -.14571037E+04 E0= -.14570916E+04  d E =-.145710E+04
  20 F= -.14571127E+04 E0= -.14571008E+04  d E =-.145711E+04
  21 F= -.14571141E+04 E0= -.14571026E+04  d E =-.145711E+04
  22 F= -.14571328E+04 E0= -.14571211E+04  d E =-.145713E+04
  23 F= -.14571443E+04 E0= -.14571326E+04  d E =-.145714E+04
  24 F= -.14571486E+04 E0= -.14571372E+04  d E =-.145715E+04
  25 F= -.14571549E+04 E0= -.14571432E+04  d E =-.145715E+04
  26 F= -.14571593E+04 E0= -.14571476E+04  d E =-.145716E+04
  27 F= -.14571630E+04 E0= -.14571514E+04  d E =-.145716E+04
  28 F= -.14571649E+04 E0= -.14571534E+04  d E =-.145716E+04
  29 F= -.14571653E+04 E0= -.14571537E+04  d E =-.145717E+04
  30 F= -.14571453E+04 E0= -.14571345E+04  d E =-.145715E+04
  31 F= -.14571693E+04 E0= -.14571578E+04  d E =-.145717E+04
  32 F= -.14571634E+04 E0= -.14571518E+04  d E =-.145716E+04
  33 F= -.14571720E+04 E0= -.14571604E+04  d E =-.145717E+04
  34 F= -.14571723E+04 E0= -.14571609E+04  d E =-.145717E+04
  35 F= -.14571672E+04 E0= -.14571562E+04  d E =-.145717E+04
  36 F= -.14571735E+04 E0= -.14571622E+04  d E =-.145717E+04
  37 F= -.14571614E+04 E0= -.14571498E+04  d E =-.145716E+04
  38 F= -.14571728E+04 E0= -.14571611E+04  d E =-.145717E+04
   1 F= -.14571727E+04 E0= -.14571611E+04  d E =-.232690E-01

       N       E                     dE             d eps       ncg     rms          rms(c)
DAV:   1    -0.145717297690E+04   -0.14572E+04   -0.23533E-03   512   0.739E-02    0.882E-02
DAV:   2    -0.145717372352E+04   -0.74662E-03   -0.16031E-02   436   0.143E-01    0.185E-01
DAV:   3    -0.145717263613E+04    0.10874E-02   -0.71656E-03   408   0.936E-02    0.277E-02
DAV:   4    -0.145717271344E+04   -0.77310E-04   -0.20693E-04   408   0.237E-02
   1 F= -.14571727E+04 E0= -.14571611E+04  d E =-.232690E-01

  free  energy   TOTEN  =     -1457.17271344 eV
  energy  without entropy=    -1457.14944443  energy(sigma->0) =    -1457.16107893
```

It started from PET-MAD's structure, slightly shaken. In 40 steps F fell by 1.12 eV, E0 ended at −1457.1611 eV, and the largest force ended at 0.026 eV/Å. Its electrons are even in number, and this run had no unpaired spins. The relaxation and the second sampling of k took 119 min of wall time on 16 CPU cores.

Its atoms are Ti 1 to 12, Br 13 to 84, Sn 85 to 88 and Pb 89 to 91. These are the relaxed atoms nearest to the defect, and any others that moved far.

| Atom | From the defect (Å) | Offset x, y, z (Å) | Moved (Å) |
|---|---|---|---|
| Pb91 (the defect's) | 0.00 | 0.00 0.00 0.00 |  |
| Br82 | 2.94 | 2.84 0.28 0.70 | 0.58 |
| Br63 | 2.99 | 0.12 −1.69 2.47 | 0.43 |
| Br57 | 3.03 | −0.14 −2.30 −1.97 | 0.41 |
| Br61 | 3.06 | −0.08 2.40 −1.89 | 0.46 |
| Br69 | 3.09 | −0.16 2.13 2.23 | 0.08 |
| Br66 | 3.10 | −3.08 −0.08 0.34 | 0.38 |
| Pb90 | 3.60 | 1.66 0.44 3.16 | 1.02 |
| Br74 | 4.28 | 2.60 0.10 −3.40 | 0.29 |
| Ti11 | 4.49 | 1.41 2.06 −3.73 | 0.10 |
| Br18 | 4.57 | −2.77 −0.12 −3.64 | 0.08 |
| Br80 | 4.65 | 2.67 −3.80 0.20 | 0.14 |
| Ti10 | 4.65 | 1.44 −4.07 −1.73 | 0.15 |
| Br76 | 4.66 | −2.71 3.78 0.32 | 0.19 |
| Br56 | 5.97 | 3.52 −0.42 4.80 | 0.94 |
| Br58 | 6.31 | 2.79 3.75 4.23 | 0.32 |

These pairs are much closer than any of their kind in the perfect crystal: Pb–Pb at 3.60 Å.

VASP's levels round the last filled one were these, in eV.

```
 k-point     1 :       0.2300    0.2700    0.3330
  band No.  band energies     occupation
    354      -1.1371      2.00000
    355      -1.1246      2.00000
    356      -1.1113      1.99994
    357      -1.0957      1.99629
    358      -1.0842      1.96289
    359      -1.0587      1.22520
    360      -1.0514      0.81569
    361      -0.0417      0.00000
    362       0.8470      0.00000
    363       1.6055      0.00000
    364       1.6425      0.00000
    365       1.6715      0.00000
```

The mean potential at the atoms differs from the perfect cell's so that −0.062 eV is added to each, and the perfect cell's highest filled level, −1.221 eV, is taken away. The shares are from VASP's projections on the atoms.

| Band | Level (eV) | Filling | Atoms spanned | Largest shares |
|---|---|---|---|---|
| 359 | 0.10 | 0.61 | 40.3 | Br78 6%, Br55 5%, Br25 4% |
| 360 | 0.11 | 0.41 | 44.9 | Br33 6%, Br30 3%, Br39 3% |
| 361 | 1.12 | 0.00 | 5.2 | Br56 30%, Pb90 19%, Br49 17% |

The defect, or an ion beside it, has taken one or more electrons from the host, each of which leaves a hole. The orbital that holds the hole, or part of it, spans 40.3 atoms and lies near the valence band's edge, so the hole has gone to the band. From this start the defect doesn't localise that carrier, so this isn't counted as a charge state of its own. The carrier is taken as free, which leaves out any weaker binding.

##### Charge +3

VASP printed this energy after each step of the relaxation, in eV, and then these last iterations.

```
   1 F= -.14568439E+04 E0= -.14568379E+04  d E =-.121824E-01  mag=     1.0682
   1 F= -.14573057E+04 E0= -.14573012E+04  d E =-.145731E+04  mag=     0.9919
   2 F= -.14576486E+04 E0= -.14576428E+04  d E =-.145765E+04  mag=     1.0006
   3 F= -.14577967E+04 E0= -.14577908E+04  d E =-.145780E+04  mag=     1.0010
   4 F= -.14578803E+04 E0= -.14578747E+04  d E =-.145788E+04  mag=     1.0048
   5 F= -.14578782E+04 E0= -.14578727E+04  d E =-.145788E+04  mag=     0.9915
   6 F= -.14579379E+04 E0= -.14579323E+04  d E =-.145794E+04  mag=     0.9966
   7 F= -.14579439E+04 E0= -.14579381E+04  d E =-.145794E+04  mag=     0.9963
   8 F= -.14579800E+04 E0= -.14579745E+04  d E =-.145798E+04  mag=     0.9951
   9 F= -.14579893E+04 E0= -.14579838E+04  d E =-.145799E+04  mag=     0.9938
  10 F= -.14580000E+04 E0= -.14579945E+04  d E =-.145800E+04  mag=     0.9961
  11 F= -.14580148E+04 E0= -.14580093E+04  d E =-.145801E+04  mag=     0.9949
  12 F= -.14580340E+04 E0= -.14580287E+04  d E =-.145803E+04  mag=     0.9966
  13 F= -.14580419E+04 E0= -.14580368E+04  d E =-.145804E+04  mag=     0.9949
  14 F= -.14580633E+04 E0= -.14580582E+04  d E =-.145806E+04  mag=     0.9965
  15 F= -.14580837E+04 E0= -.14580786E+04  d E =-.145808E+04  mag=     0.9938
  16 F= -.14580962E+04 E0= -.14580912E+04  d E =-.145810E+04  mag=     0.9945
  17 F= -.14581090E+04 E0= -.14581043E+04  d E =-.145811E+04  mag=     0.9937
  18 F= -.14581200E+04 E0= -.14581155E+04  d E =-.145812E+04  mag=     0.9952
  19 F= -.14581271E+04 E0= -.14581227E+04  d E =-.145813E+04  mag=     0.9962
  20 F= -.14581394E+04 E0= -.14581352E+04  d E =-.145814E+04  mag=     0.9952
  21 F= -.14581535E+04 E0= -.14581491E+04  d E =-.145815E+04  mag=     0.9959
  22 F= -.14581643E+04 E0= -.14581595E+04  d E =-.145816E+04  mag=     0.9981
  23 F= -.14581816E+04 E0= -.14581764E+04  d E =-.145818E+04  mag=     0.9964
  24 F= -.14581911E+04 E0= -.14581860E+04  d E =-.145819E+04  mag=     0.9967
  25 F= -.14581881E+04 E0= -.14581827E+04  d E =-.145819E+04  mag=     0.9965
  26 F= -.14581999E+04 E0= -.14581946E+04  d E =-.145820E+04  mag=     0.9971
  27 F= -.14582019E+04 E0= -.14581965E+04  d E =-.145820E+04  mag=     0.9973
  28 F= -.14582063E+04 E0= -.14582009E+04  d E =-.145821E+04  mag=     0.9976
  29 F= -.14582079E+04 E0= -.14582024E+04  d E =-.145821E+04  mag=     0.9977
  30 F= -.14582083E+04 E0= -.14582028E+04  d E =-.145821E+04  mag=     0.9979
  31 F= -.14582073E+04 E0= -.14582019E+04  d E =-.145821E+04  mag=     0.9975
  32 F= -.14582119E+04 E0= -.14582065E+04  d E =-.145821E+04  mag=     0.9975
  33 F= -.14581958E+04 E0= -.14581905E+04  d E =-.145820E+04  mag=     0.9974
  34 F= -.14582129E+04 E0= -.14582075E+04  d E =-.145821E+04  mag=     0.9976
  35 F= -.14582096E+04 E0= -.14582042E+04  d E =-.145821E+04  mag=     0.9976
  36 F= -.14582140E+04 E0= -.14582086E+04  d E =-.145821E+04  mag=     0.9975
  37 F= -.14582005E+04 E0= -.14581951E+04  d E =-.145820E+04  mag=     0.9975
   1 F= -.14582004E+04 E0= -.14581950E+04  d E =-.107158E-01  mag=     0.9976

       N       E                     dE             d eps       ncg     rms          rms(c)
DAV:   1    -0.145820066585E+04   -0.14582E+04   -0.26384E-03  1824   0.111E-01    0.110E-01
DAV:   2    -0.145820057550E+04    0.90342E-04   -0.52987E-03  1736   0.141E-01    0.117E-01
DAV:   3    -0.145820036786E+04    0.20764E-03   -0.11280E-03  1328   0.692E-02    0.354E-02
DAV:   4    -0.145820035368E+04    0.14180E-04   -0.15281E-04   816   0.288E-02
   1 F= -.14582004E+04 E0= -.14581950E+04  d E =-.107158E-01  mag=     0.9976

  free  energy   TOTEN  =     -1458.20035368 eV
  energy  without entropy=    -1458.18963783  energy(sigma->0) =    -1458.19499576
```

It started from PET-MAD's structure, with the bonds round one or two ions bent to hold the extra charge, slightly shaken. In 39 steps F fell by 1.36 eV, E0 ended at −1458.1950 eV, and the largest force ended at 0.086 eV/Å. The cell's moment is 1.00 μB. The relaxation and the second sampling of k took 186 min of wall time on 16 CPU cores.

Its atoms are Ti 1 to 12, Br 13 to 84, Sn 85 to 88 and Pb 89 to 91. These are the relaxed atoms nearest to the defect, and any others that moved far or hold much spin, with the moments that VASP found in their spheres.

| Atom | From the defect (Å) | Offset x, y, z (Å) | Moved (Å) | Moment (μB) |
|---|---|---|---|---|
| Pb91 (the defect's) | 0.00 | 0.00 0.00 0.00 |  | 0.00 |
| Br82 | 2.99 | 2.90 0.25 0.65 | 0.44 | 0.00 |
| Br57 | 3.01 | −0.02 −2.31 −1.93 | 0.45 | 0.00 |
| Br61 | 3.03 | 0.02 2.41 −1.83 | 0.46 | 0.00 |
| Br63 | 3.03 | 0.22 −1.70 2.51 | 0.40 | 0.00 |
| Br66 | 3.07 | −3.03 −0.09 0.45 | 0.42 | 0.00 |
| Br69 | 3.13 | −0.04 2.13 2.29 | 0.06 | 0.00 |
| Pb90 | 3.61 | 1.79 0.40 3.11 | 0.89 | 0.00 |
| Br74 | 4.32 | 2.71 0.12 −3.36 | 0.24 | 0.00 |
| Br18 | 4.42 | −2.66 −0.12 −3.53 | 0.10 | 0.01 |
| Ti11 | 4.48 | 1.51 2.09 −3.67 | 0.13 | 0.00 |
| Br76 | 4.60 | −2.61 3.77 0.40 | 0.20 | 0.00 |
| Ti9 | 4.62 | −4.14 2.02 0.41 | 0.12 | 0.00 |
| Ti10 | 4.68 | 1.56 −4.08 −1.67 | 0.19 | 0.00 |
| Br56 | 6.02 | 3.56 −0.36 4.84 | 0.86 | 0.00 |

These pairs are much closer than any of their kind in the perfect crystal: Pb–Pb at 3.61 Å.

VASP's levels round the last filled one were these, in eV.

```
 spin component 1
 k-point     1 :       0.2300    0.2700    0.3330
  band No.  band energies     occupation
    355      -1.1191      1.00000
    356      -1.0985      1.00000
    357      -1.0874      1.00000
    358      -1.0646      1.00000
    359      -1.0529      0.99990
    360      -1.0437      0.99890
    361      -0.0531      0.00000
    362       0.8972      0.00000
    363       1.5346      0.00000
    364       1.5723      0.00000
    365       1.6121      0.00000
    366       1.6489      0.00000
 spin component 2
 k-point     1 :       0.2300    0.2700    0.3330
  band No.  band energies     occupation
    354      -1.1029      1.00000
    355      -1.0973      1.00000
    356      -1.0705      1.00000
    357      -1.0613      0.99999
    358      -1.0366      0.99478
    359      -1.0061      0.65604
    360      -0.9950      0.35039
    361      -0.0524      0.00000
    362       0.9171      0.00000
    363       1.5346      0.00000
    364       1.5721      0.00000
    365       1.6118      0.00000
```

The mean potential at the atoms differs from the perfect cell's so that −0.086 eV is added to each, and the perfect cell's highest filled level, −1.221 eV, is taken away. The shares are from VASP's projections on the atoms.

| Spin | Band | Level (eV) | Filling | Atoms spanned | Largest shares |
|---|---|---|---|---|---|
| up | 360 | 0.09 | 1.00 | 43.2 | Br33 4%, Br30 4%, Br44 4% |
| up | 361 | 1.08 | 0.00 | 5.4 | Br56 29%, Pb90 20%, Br69 17% |
| down | 359 | 0.13 | 0.66 | 30.3 | Br20 8%, Br78 7%, Br39 5% |
| down | 360 | 0.14 | 0.35 | 30.6 | Br33 7%, Br44 6%, Br37 6% |
| down | 361 | 1.08 | 0.00 | 5.4 | Br56 29%, Pb90 20%, Br69 17% |

The defect, or an ion beside it, has taken one or more electrons from the host, each of which leaves a hole. The orbital that holds the hole, or part of it, spans 30.3 atoms and lies near the valence band's edge, so the hole has gone to the band. From this start the defect doesn't localise that carrier, so this isn't counted as a charge state of its own. The carrier is taken as free, which leaves out any weaker binding.

##### Charge +2

VASP printed this energy after each step of the relaxation, in eV, and then these last iterations.

```
   1 F= -.14580533E+04 E0= -.14580459E+04  d E =-.147722E-01
   1 F= -.14585052E+04 E0= -.14585052E+04  d E =-.145851E+04
   2 F= -.14587043E+04 E0= -.14587043E+04  d E =-.145870E+04
   3 F= -.14587958E+04 E0= -.14587958E+04  d E =-.145880E+04
   4 F= -.14588435E+04 E0= -.14588435E+04  d E =-.145884E+04
   5 F= -.14588878E+04 E0= -.14588878E+04  d E =-.145889E+04
   6 F= -.14589101E+04 E0= -.14589101E+04  d E =-.145891E+04
   7 F= -.14589279E+04 E0= -.14589279E+04  d E =-.145893E+04
   8 F= -.14589428E+04 E0= -.14589428E+04  d E =-.145894E+04
   9 F= -.14589521E+04 E0= -.14589521E+04  d E =-.145895E+04
  10 F= -.14589615E+04 E0= -.14589615E+04  d E =-.145896E+04
  11 F= -.14589700E+04 E0= -.14589700E+04  d E =-.145897E+04
  12 F= -.14589819E+04 E0= -.14589819E+04  d E =-.145898E+04
  13 F= -.14589822E+04 E0= -.14589822E+04  d E =-.145898E+04
  14 F= -.14589950E+04 E0= -.14589950E+04  d E =-.145899E+04
  15 F= -.14590000E+04 E0= -.14590000E+04  d E =-.145900E+04
  16 F= -.14590106E+04 E0= -.14590106E+04  d E =-.145901E+04
  17 F= -.14590135E+04 E0= -.14590135E+04  d E =-.145901E+04
  18 F= -.14590200E+04 E0= -.14590200E+04  d E =-.145902E+04
  19 F= -.14590292E+04 E0= -.14590292E+04  d E =-.145903E+04
  20 F= -.14590383E+04 E0= -.14590383E+04  d E =-.145904E+04
  21 F= -.14590506E+04 E0= -.14590506E+04  d E =-.145905E+04
  22 F= -.14590605E+04 E0= -.14590605E+04  d E =-.145906E+04
  23 F= -.14590765E+04 E0= -.14590765E+04  d E =-.145908E+04
  24 F= -.14590933E+04 E0= -.14590933E+04  d E =-.145909E+04
  25 F= -.14591096E+04 E0= -.14591096E+04  d E =-.145911E+04
  26 F= -.14591319E+04 E0= -.14591319E+04  d E =-.145913E+04
  27 F= -.14591442E+04 E0= -.14591442E+04  d E =-.145914E+04
  28 F= -.14591513E+04 E0= -.14591513E+04  d E =-.145915E+04
  29 F= -.14591566E+04 E0= -.14591566E+04  d E =-.145916E+04
  30 F= -.14591608E+04 E0= -.14591608E+04  d E =-.145916E+04
  31 F= -.14591636E+04 E0= -.14591636E+04  d E =-.145916E+04
  32 F= -.14591667E+04 E0= -.14591667E+04  d E =-.145917E+04
   1 F= -.14591674E+04 E0= -.14591674E+04  d E =-.497329E-39

       N       E                     dE             d eps       ncg     rms          rms(c)
...
DAV:   6    -0.145917117916E+04    0.93501E-02   -0.36202E-02   960   0.417E-01    0.683E-01
DAV:   7    -0.145916818123E+04    0.29979E-02   -0.46800E-02   952   0.328E-01    0.225E-01
DAV:   8    -0.145916811128E+04    0.69949E-04   -0.83654E-03   760   0.189E-01    0.227E-01
DAV:   9    -0.145916761275E+04    0.49853E-03   -0.20622E-03   864   0.825E-02    0.157E-01
DAV:  10    -0.145916742199E+04    0.19077E-03   -0.10204E-03   672   0.522E-02    0.933E-02
DAV:  11    -0.145916736789E+04    0.54099E-04   -0.11286E-03   712   0.629E-02
   1 F= -.14591674E+04 E0= -.14591674E+04  d E =-.497329E-39

  free  energy   TOTEN  =     -1459.16736789 eV
  energy  without entropy=    -1459.16736789  energy(sigma->0) =    -1459.16736789
```

It has 2 electrons more than the nominal charges would give. It started from PET-MAD's structure, slightly shaken. In 34 steps F fell by 1.11 eV, E0 ended at −1459.1674 eV, and the largest force ended at 0.030 eV/Å. Its electrons are even in number, and this run had no unpaired spins. The relaxation and the second sampling of k took 148 min of wall time on 16 CPU cores.

Its atoms are Ti 1 to 12, Br 13 to 84, Sn 85 to 88 and Pb 89 to 91. These are the relaxed atoms nearest to the defect, and any others that moved far.

| Atom | From the defect (Å) | Offset x, y, z (Å) | Moved (Å) |
|---|---|---|---|
| Pb91 (the defect's) | 0.00 | 0.00 0.00 0.00 |  |
| Br82 | 2.95 | 2.87 0.25 0.64 | 0.52 |
| Br63 | 2.99 | 0.17 −1.70 2.46 | 0.39 |
| Br57 | 3.03 | −0.01 −2.27 −2.01 | 0.41 |
| Br61 | 3.06 | 0.00 2.39 −1.92 | 0.40 |
| Br69 | 3.08 | −0.08 2.13 2.22 | 0.09 |
| Br66 | 3.09 | −3.07 −0.05 0.34 | 0.42 |
| Pb90 | 3.60 | 1.74 0.41 3.13 | 0.98 |
| Br74 | 4.41 | 2.70 0.13 −3.48 | 0.21 |
| Br18 | 4.51 | −2.69 −0.07 −3.61 | 0.12 |
| Ti11 | 4.55 | 1.48 2.09 −3.76 | 0.11 |
| Br76 | 4.63 | −2.65 3.79 0.28 | 0.21 |
| Ti9 | 4.67 | −4.19 2.04 0.30 | 0.13 |
| Ti10 | 4.69 | 1.53 −4.07 −1.76 | 0.21 |
| Br56 | 6.00 | 3.60 −0.42 4.79 | 0.99 |

These pairs are much closer than any of their kind in the perfect crystal: Pb–Pb at 3.60 Å.

VASP's levels round the last filled one were these, in eV.

```
 k-point     1 :       0.2300    0.2700    0.3330
  band No.  band energies     occupation
    355      -1.0146      2.00000
    356      -1.0098      2.00000
    357      -0.9970      2.00000
    358      -0.9554      2.00000
    359      -0.9276      2.00000
    360      -0.9003      2.00000
    361      -0.1559      0.00000
    362       1.1031      0.00000
    363       1.4942      0.00000
    364       1.5309      0.00000
    365       1.5689      0.00000
    366       1.6004      0.00000
```

The mean potential at the atoms differs from the perfect cell's so that −0.108 eV is added to each, and the perfect cell's highest filled level, −1.221 eV, is taken away. The shares are from VASP's projections on the atoms.

| Band | Level (eV) | Filling | Atoms spanned | Largest shares |
|---|---|---|---|---|
| 356 | 0.10 | 1.00 | 25.9 | Br20 9%, Br27 8%, Br16 6% |
| 357 | 0.12 | 1.00 | 27.8 | Br33 8%, Br46 7%, Br29 7% |
| 358 | 0.16 | 1.00 | 22.6 | Br48 10%, Br78 9%, Br25 6% |
| 359 | 0.19 | 1.00 | 24.9 | Br20 9%, Br31 7%, Br39 6% |
| 360 | 0.21 | 1.00 | 15.9 | Br33 13%, Br37 11%, Br43 9% |
| 361 | 0.96 | 0.00 | 5.2 | Br56 30%, Br49 19%, Pb90 18% |

VASP's potentials at the atoms were these, in eV.

```
       1 -62.2603       2 -62.1881       3 -62.2569       4 -62.2043       5 -62.1596
       6 -62.1318       7 -62.3815       8 -62.5732       9 -62.6836      10 -62.6965
      11 -62.7131      12 -62.3721      13 -69.5976      14 -69.4918      15 -69.4453
      16 -69.3788      17 -69.8618      18 -69.5738      19 -69.8959      20 -69.4348
      21 -69.4664      22 -69.4259      23 -69.4065      24 -69.6576      25 -69.3964
      26 -70.0321      27 -69.4433      28 -69.5009      29 -69.4034      30 -69.4925
      31 -69.4805      32 -69.4828      33 -69.4472      34 -69.8854      35 -69.4971
      36 -69.9819      37 -69.5003      38 -69.4454      39 -69.4307      40 -69.4885
      41 -69.6202      42 -69.6407      43 -69.5715      44 -69.4222      45 -69.7807
      46 -69.4370      47 -69.8803      48 -69.4018      49 -70.9968      50 -69.6668
      51 -69.8910      52 -69.6540      53 -69.5426      54 -69.6267      55 -69.4506
      56 -70.9285      57 -70.3620      58 -69.8994      59 -69.6210      60 -69.5378
      61 -70.3254      62 -69.5853      63 -70.0734      64 -69.6104      65 -69.6045
      66 -70.2431      67 -69.6681      68 -69.7456      69 -70.4152      70 -69.5270
      71 -69.6639      72 -69.6278      73 -69.6837      74 -69.9817      75 -69.9306
      76 -69.9923      77 -69.5085      78 -69.3878      79 -70.0353      80 -69.9479
      81 -69.4295      82 -70.0871      83 -69.5303      84 -69.9027      85-112.7439
      86-113.2125      87-112.6058      88-112.6806      89-103.1781      90-103.8802
      91-103.5179
```

The point-charge model gives +1.295 eV for the images. Beyond 6.55 Å the 46 far atoms' potentials differ from the model's by +0.059 V, with a scatter of 0.269 V. So E_corr = 1.295 − (+2)(0.059) = +1.177 eV.

E_defect − E_perfect = −1459.1674 − (−1401.6158) = −57.552 eV.

With the second sampling of k the same atoms gave this.

```
   1 F= -.14591643E+04 E0= -.14591643E+04  d E =-.141667E-13
```

There the difference is −1459.1643 − (−1401.6177) = −57.547 eV. The error bar is √(0.005² + 0.537² + 0.001²), which is rounded to 0.54 eV.

Against the pure elements, with E_F = 0, E_f = −57.552 + (1.177) − (−55.900) + (+2)(−1.643) = −3.76 ± 0.54 eV. It becomes −3.76 − (−3.16) = −0.60 eV when fixed by the rival phases.

##### Its transition levels

Only charge +2 counts as a state of its own, so no level is found.

#### The Pb-on-Ti antisite, on site Ti5

##### Charge 0

VASP printed this energy after each step of the relaxation, in eV, and then these last iterations.

```
   1 F= -.14405973E+04 E0= -.14405973E+04  d E =-.338466E-21
   1 F= -.14405306E+04 E0= -.14405306E+04  d E =-.144053E+04
   2 F= -.14406238E+04 E0= -.14406238E+04  d E =-.144062E+04
   3 F= -.14406244E+04 E0= -.14406244E+04  d E =-.144062E+04
   4 F= -.14406276E+04 E0= -.14406276E+04  d E =-.144063E+04
   5 F= -.14406277E+04 E0= -.14406277E+04  d E =-.144063E+04
   6 F= -.14406283E+04 E0= -.14406283E+04  d E =-.144063E+04
   1 F= -.14406285E+04 E0= -.14406285E+04  d E =-.595810E-16

       N       E                     dE             d eps       ncg     rms          rms(c)
...
DAV:   3    -0.144062845653E+04    0.48037E-01   -0.14223E-01   864   0.786E-01    0.543E-01
DAV:   4    -0.144062862267E+04   -0.16615E-03   -0.83274E-02   912   0.483E-01    0.334E-01
DAV:   5    -0.144062956015E+04   -0.93748E-03   -0.17197E-02   976   0.221E-01    0.295E-01
DAV:   6    -0.144062873555E+04    0.82460E-03   -0.46586E-03   912   0.127E-01    0.172E-01
DAV:   7    -0.144062855951E+04    0.17604E-03   -0.21778E-03   776   0.754E-02    0.659E-02
DAV:   8    -0.144062853102E+04    0.28497E-04   -0.33832E-04   416   0.549E-02
   1 F= -.14406285E+04 E0= -.14406285E+04  d E =-.595810E-16

  free  energy   TOTEN  =     -1440.62853102 eV
  energy  without entropy=    -1440.62853102  energy(sigma->0) =    -1440.62853102
```

At this charge every ion could keep its nominal one. It started from PET-MAD's structure, slightly shaken. In 8 steps F fell by 0.03 eV, E0 ended at −1440.6285 eV, and the largest force ended at 0.032 eV/Å. Its electrons are even in number, and this run had no unpaired spins. The relaxation and the second sampling of k took 43 min of wall time on 16 CPU cores.

Its atoms are Ti 1 to 11, Br 12 to 83, Sn 84 to 87 and Pb 88 to 90. These are the relaxed atoms nearest to the defect, and any others that moved far.

| Atom | From the defect (Å) | Offset x, y, z (Å) | Moved (Å) |
|---|---|---|---|
| Pb89 (the defect's) | 0.00 | 0.00 0.00 0.00 | 0.01 |
| Br60 | 2.55 | −1.53 −0.04 2.04 | 0.22 |
| Br73 | 2.55 | 1.54 −2.04 0.04 | 0.23 |
| Br83 | 2.56 | 1.48 2.09 0.02 | 0.25 |
| Br18 | 2.56 | −1.48 −0.04 −2.09 | 0.23 |
| Br81 | 4.52 | 1.48 −1.92 3.82 | 0.02 |
| Br66 | 4.62 | −1.43 3.94 1.94 | 0.02 |
| Br71 | 4.63 | 1.42 −1.96 −3.94 | 0.01 |
| Br31 | 4.63 | −4.19 1.98 −0.08 | 0.02 |
| Br41 | 4.64 | 1.33 2.01 −3.96 | 0.01 |
| Br74 | 4.64 | 4.19 0.05 −1.98 | 0.02 |
| Br17 | 4.64 | −4.15 −2.08 −0.02 | 0.02 |
| Br64 | 4.65 | −1.33 3.95 −2.04 | 0.01 |
| Br82 | 4.65 | 4.17 0.05 2.05 | 0.02 |

VASP's levels round the last filled one were these, in eV.

```
 k-point     1 :       0.2300    0.2700    0.3330
  band No.  band energies     occupation
    351      -1.2183      2.00000
    352      -1.2078      2.00000
    353      -1.2047      2.00000
    354      -1.1903      2.00000
    355      -1.1651      2.00000
    356      -1.1418      2.00000
    357       0.7188      0.00000
    358       0.7846      0.00000
    359       0.8527      0.00000
    360       1.7284      0.00000
    361       1.7667      0.00000
    362       1.7735      0.00000
```

The mean potential at the atoms differs from the perfect cell's so that −0.051 eV is added to each, and the perfect cell's highest filled level, −1.221 eV, is taken away. The shares are from VASP's projections on the atoms.

| Band | Level (eV) | Filling | Atoms spanned | Largest shares |
|---|---|---|---|---|
| 356 | 0.03 | 1.00 | 30.7 | Br71 8%, Br73 7%, Br81 7% |
| 357 | 1.89 | 0.00 | 11 | Pb88 14%, Pb89 13%, Br26 9% |

E_defect − E_perfect = −1440.6285 − (−1401.6158) = −39.013 eV.

With the second sampling of k the same atoms gave this.

```
   1 F= -.14406321E+04 E0= -.14406321E+04  d E =-.557946E-28
```

There the difference is −1440.6321 − (−1401.6177) = −39.014 eV. The error bar is √(0.002² + 0.001²), which is rounded to 0.01 eV.

Against the pure elements, with E_F = 0, E_f = −39.013 + (−12.697) − (−55.900) = 4.19 ± 0.01 eV. It becomes 4.19 + (−6.65) − (−3.16) = 0.70 eV when fixed by the rival phases.

##### Charge −1

VASP printed this energy after each step of the relaxation, in eV, and then these last iterations.

```
   1 F= -.14393679E+04 E0= -.14393632E+04  d E =-.943763E-02  mag=     1.0009
   1 F= -.14395040E+04 E0= -.14394997E+04  d E =-.143950E+04  mag=     1.0005
   2 F= -.14399242E+04 E0= -.14399197E+04  d E =-.143992E+04  mag=     1.0014
   3 F= -.14398561E+04 E0= -.14398531E+04  d E =-.143986E+04  mag=    -0.5069
   4 F= -.14399205E+04 E0= -.14399153E+04  d E =-.143992E+04  mag=     0.2046
   5 F= -.14399629E+04 E0= -.14399629E+04  d E =-.143996E+04  mag=     0.1712
   6 F= -.14397926E+04 E0= -.14397926E+04  d E =-.143979E+04  mag=    -0.7196
   7 F= -.14398904E+04 E0= -.14398849E+04  d E =-.143989E+04  mag=    -0.2653
   8 F= -.14399092E+04 E0= -.14399058E+04  d E =-.143991E+04  mag=     0.2391
   9 F= -.14398997E+04 E0= -.14398988E+04  d E =-.143990E+04  mag=    -0.2381
  10 F= -.14399086E+04 E0= -.14399065E+04  d E =-.143991E+04  mag=    -0.1239
  11 F= -.14399208E+04 E0= -.14399153E+04  d E =-.143992E+04  mag=     0.3461
  12 F= -.14399466E+04 E0= -.14399457E+04  d E =-.143995E+04  mag=     0.4390
   1 F= -.14399456E+04 E0= -.14399408E+04  d E =-.954481E-02  mag=     0.4595
   1 F= -.14399136E+04 E0= -.14399080E+04  d E =-.112824E-01  mag=    -0.0423
   1 F= -.14399136E+04 E0= -.14399080E+04  d E =-.112658E-01  mag=    -0.0479
   1 F= -.14399405E+04 E0= -.14399361E+04  d E =-.143994E+04  mag=     0.4386
   2 F= -.14399492E+04 E0= -.14399492E+04  d E =-.143995E+04  mag=     0.7973
   3 F= -.14399674E+04 E0= -.14399654E+04  d E =-.143997E+04  mag=     0.7223
   4 F= -.14399896E+04 E0= -.14399895E+04  d E =-.143999E+04  mag=     0.9055
   5 F= -.14399099E+04 E0= -.14399099E+04  d E =-.143991E+04  mag=     0.9977
   6 F= -.14400112E+04 E0= -.14400112E+04  d E =-.144001E+04  mag=     0.9952
   7 F= -.14400146E+04 E0= -.14400146E+04  d E =-.144001E+04  mag=     1.0023
   8 F= -.14400169E+04 E0= -.14400169E+04  d E =-.144002E+04  mag=     1.0017
   1 F= -.14400180E+04 E0= -.14400180E+04  d E =-.142338E-17  mag=     1.0000

       N       E                     dE             d eps       ncg     rms          rms(c)
...
DAV:   5    -0.144002291691E+04    0.23528E-02   -0.32093E-02  2056   0.307E-01    0.321E-01
DAV:   6    -0.144002094771E+04    0.19692E-02   -0.86709E-03  1888   0.215E-01    0.223E-01
DAV:   7    -0.144001894627E+04    0.20014E-02   -0.26261E-03  1688   0.145E-01    0.817E-02
DAV:   8    -0.144001808980E+04    0.85647E-03   -0.35539E-03  1824   0.130E-01    0.967E-02
DAV:   9    -0.144001809108E+04   -0.12828E-05   -0.21468E-03  1440   0.719E-02    0.927E-02
DAV:  10    -0.144001798650E+04    0.10459E-03   -0.20609E-04   848   0.314E-02
   1 F= -.14400180E+04 E0= -.14400180E+04  d E =-.142338E-17  mag=     1.0000

  free  energy   TOTEN  =     -1440.01798650 eV
  energy  without entropy=    -1440.01798650  energy(sigma->0) =    -1440.01798650
```

It has 1 electron more than the nominal charges would give. It started from the perfect crystal's positions, with the bonds round one or two ions bent to hold the extra charge, slightly shaken. In 25 steps F fell by 0.65 eV, E0 ended at −1440.0180 eV, and the largest force ended at 0.038 eV/Å. The cell's moment is 1.00 μB. The last 10 of those steps, a run of their own, and the second sampling of k took 53 min of wall time on 16 CPU cores.

Its atoms are Ti 1 to 11, Br 12 to 83, Sn 84 to 87 and Pb 88 to 90. These are the relaxed atoms nearest to the defect, and any others that moved far or hold much spin, with the moments that VASP found in their spheres.

| Atom | From the defect (Å) | Offset x, y, z (Å) | Moved (Å) | Moment (μB) |
|---|---|---|---|---|
| Pb89 (the defect's) | 0.00 | 0.00 0.00 0.00 | 0.11 | 0.09 |
| Br60 | 2.63 | −1.51 −0.09 2.15 | 0.25 | 0.07 |
| Br73 | 2.64 | 1.62 −2.07 0.19 | 0.27 | 0.07 |
| Br83 | 2.65 | 1.56 2.14 0.14 | 0.36 | 0.10 |
| Br18 | 2.67 | −1.64 −0.34 −2.08 | 0.50 | 0.05 |
| Br41 | 4.50 | 1.32 1.91 −3.85 | 0.07 | 0.00 |
| Br64 | 4.52 | −1.32 3.87 −1.93 | 0.05 | 0.00 |
| Br71 | 4.55 | 1.44 −2.01 −3.82 | 0.04 | 0.00 |
| Br31 | 4.57 | −4.14 1.93 −0.01 | 0.03 | 0.00 |
| Br81 | 4.59 | 1.49 −1.97 3.87 | 0.05 | 0.00 |
| Br66 | 4.61 | −1.41 3.89 2.03 | 0.03 | 0.00 |
| Br74 | 4.62 | 4.22 0.01 −1.88 | 0.02 | 0.00 |
| Br17 | 4.64 | −4.12 −2.13 0.13 | 0.08 | 0.00 |
| Br82 | 4.71 | 4.20 0.00 2.13 | 0.02 | 0.00 |
| Br19 | 5.59 | −3.79 −1.76 −3.72 | 0.37 | 0.04 |

These pairs are much closer than any of their kind in the perfect crystal: Br–Br at 3.05 Å.

VASP's levels round the last filled one were these, in eV.

```
 spin component 1
 k-point     1 :       0.2300    0.2700    0.3330
  band No.  band energies     occupation
    352      -0.9847      1.00000
    353      -0.9693      1.00000
    354      -0.9606      1.00000
    355      -0.9459      1.00000
    356      -0.9099      1.00000
    357       0.4537      1.00000
    358       0.7328      0.00000
    359       0.9794      0.00000
    360       1.6636      0.00000
    361       1.6972      0.00000
    362       1.7020      0.00000
    363       1.7236      0.00000
 spin component 2
 k-point     1 :       0.2300    0.2700    0.3330
  band No.  band energies     occupation
    351      -0.9523      1.00000
    352      -0.9480      1.00000
    353      -0.9343      1.00000
    354      -0.9214      1.00000
    355      -0.9078      1.00000
    356      -0.8720      1.00000
    357       0.7279      0.00000
    358       0.7601      0.00000
    359       1.2149      0.00000
    360       1.6655      0.00000
    361       1.6989      0.00000
    362       1.7032      0.00000
```

The mean potential at the atoms differs from the perfect cell's so that −0.067 eV is added to each, and the perfect cell's highest filled level, −1.221 eV, is taken away. The shares are from VASP's projections on the atoms.

| Spin | Band | Level (eV) | Filling | Atoms spanned | Largest shares |
|---|---|---|---|---|---|
| up | 352 | 0.17 | 1.00 | 12.2 | Br32 20%, Br83 10%, Br45 9% |
| up | 353 | 0.18 | 1.00 | 8.5 | Br73 27%, Br83 15%, Br60 8% |
| up | 354 | 0.19 | 1.00 | 9.9 | Br83 22%, Br60 18%, Br45 6% |
| up | 355 | 0.21 | 1.00 | 8.5 | Br60 26%, Br83 16%, Br18 11% |
| up | 356 | 0.24 | 1.00 | 10.7 | Br60 22%, Br73 12%, Br18 11% |
| up | 357 | 1.61 | 1.00 | 10.6 | Pb89 14%, Pb88 12%, Br83 11% |
| up | 358 | 1.89 | 0.00 | 5.4 | Pb90 27%, Br81 18%, Br68 17% |
| down | 351 | 0.20 | 1.00 | 12 | Br83 16%, Br60 12%, Br19 11% |
| down | 352 | 0.21 | 1.00 | 12.1 | Br32 18%, Br45 12%, Br26 11% |
| down | 353 | 0.22 | 1.00 | 9.5 | Br73 21%, Br83 17%, Br32 13% |
| down | 354 | 0.23 | 1.00 | 8.1 | Br60 28%, Br83 16%, Br73 8% |
| down | 355 | 0.25 | 1.00 | 5.5 | Br83 35%, Br60 23%, Br73 5% |
| down | 356 | 0.28 | 1.00 | 10.4 | Br60 23%, Br73 13%, Br18 10% |
| down | 357 | 1.88 | 0.00 | 8 | Pb90 21%, Br81 14%, Br68 14% |

VASP's potentials at the atoms were these, in eV.

```
       1 -62.4525       2 -62.4543       3 -62.4825       4 -62.4899       5 -62.5223
       6 -62.5375       7 -62.5370       8 -62.5372       9 -62.4299      10 -62.5131
      11 -62.5860      12 -69.7810      13 -69.8618      14 -69.7867      15 -69.8184
      16 -69.7181      17 -69.7467      18 -69.3222      19 -69.3958      20 -69.7742
      21 -69.7240      22 -69.8295      23 -69.8504      24 -69.7919      25 -69.8798
      26 -69.1539      27 -69.7678      28 -69.8394      29 -69.7567      30 -69.8710
      31 -69.7368      32 -69.1098      33 -69.7976      34 -69.7572      35 -69.8759
      36 -69.8658      37 -69.8068      38 -69.7359      39 -69.7874      40 -69.8237
      41 -69.8596      42 -69.7991      43 -69.7653      44 -69.8218      45 -69.1099
      46 -69.7424      47 -69.8061      48 -69.9078      49 -69.8534      50 -69.8035
      51 -69.8662      52 -69.7842      53 -69.8506      54 -69.8170      55 -69.8192
      56 -69.7869      57 -69.8307      58 -69.8692      59 -69.8677      60 -69.0332
      61 -69.8175      62 -69.8254      63 -69.8278      64 -69.8542      65 -69.7180
      66 -69.8493      67 -69.8353      68 -69.8414      69 -69.7942      70 -69.8155
      71 -69.8085      72 -69.8789      73 -69.0848      74 -69.8067      75 -69.7476
      76 -69.7552      77 -69.8290      78 -69.8985      79 -69.8113      80 -69.7600
      81 -69.8686      82 -69.7894      83 -69.0718      84-112.9770      85-113.0100
      86-112.9794      87-112.9228      88-102.7974      89-102.7218      90-103.6008
```

The point-charge model gives +0.324 eV for the images. Beyond 6.55 Å the 54 far atoms' potentials differ from the model's by −0.182 V, with a scatter of 0.216 V. So E_corr = 0.324 − (−1)(−0.182) = +0.141 eV.

E_defect − E_perfect = −1440.0180 − (−1401.6158) = −38.402 eV.

With the second sampling of k the same atoms gave this.

```
   1 F= -.14400215E+04 E0= -.14400215E+04  d E =-.620473E-15  mag=     1.0000
```

There the difference is −1440.0215 − (−1401.6177) = −38.404 eV. The error bar is √(0.002² + 0.216² + 0.001²), which is rounded to 0.22 eV.

Against the pure elements, with E_F = 0, E_f = −38.402 + (0.141) + (−12.697) − (−55.900) + (−1)(−1.643) = 6.59 ± 0.22 eV. It becomes 6.59 + (−6.65) − (−3.16) = 3.10 eV when fixed by the rival phases.

##### Charge −2, started with one Pb reduced by two

VASP printed this energy after each step of the relaxation, in eV, and then these last iterations.

```
   1 F= -.14385965E+04 E0= -.14385949E+04  d E =-.323051E-02
   1 F= -.14391279E+04 E0= -.14391233E+04  d E =-.143913E+04
   2 F= -.14392383E+04 E0= -.14392347E+04  d E =-.143924E+04
   3 F= -.14393220E+04 E0= -.14393220E+04  d E =-.143932E+04
   4 F= -.14389520E+04 E0= -.14389520E+04  d E =-.143895E+04
   5 F= -.14393980E+04 E0= -.14393980E+04  d E =-.143940E+04
   6 F= -.14394348E+04 E0= -.14394348E+04  d E =-.143943E+04
   7 F= -.14394490E+04 E0= -.14394490E+04  d E =-.143945E+04
   8 F= -.14394580E+04 E0= -.14394580E+04  d E =-.143946E+04
   9 F= -.14394632E+04 E0= -.14394632E+04  d E =-.143946E+04
  10 F= -.14394671E+04 E0= -.14394671E+04  d E =-.143947E+04
  11 F= -.14394685E+04 E0= -.14394685E+04  d E =-.143947E+04
  12 F= -.14394705E+04 E0= -.14394705E+04  d E =-.143947E+04
   1 F= -.14394716E+04 E0= -.14394716E+04  d E =-.720694E-37

       N       E                     dE             d eps       ncg     rms          rms(c)
...
DAV:   4    -0.143947320571E+04   -0.17049E-01   -0.42027E-01   972   0.110E+00    0.114E+00
DAV:   5    -0.143947529478E+04   -0.20891E-02   -0.60095E-02   984   0.451E-01    0.759E-01
DAV:   6    -0.143947305420E+04    0.22406E-02   -0.16831E-02  1016   0.266E-01    0.415E-01
DAV:   7    -0.143947159492E+04    0.14593E-02   -0.13702E-02   932   0.201E-01    0.150E-01
DAV:   8    -0.143947172681E+04   -0.13189E-03   -0.25718E-03   760   0.986E-02    0.123E-01
DAV:   9    -0.143947155567E+04    0.17114E-03   -0.25109E-04   420   0.433E-02
   1 F= -.14394716E+04 E0= -.14394716E+04  d E =-.720694E-37

  free  energy   TOTEN  =     -1439.47155567 eV
  energy  without entropy=    -1439.47155567  energy(sigma->0) =    -1439.47155567
```

It has 2 electrons more than the nominal charges would give. It started from the atoms of charge 0, with that cation's neighbours pushed out. In 14 steps F fell by 0.88 eV, E0 ended at −1439.4716 eV, and the largest force ended at 0.030 eV/Å. Its electrons are even in number, and this run had no unpaired spins. The relaxation and the second sampling of k took 79 min of wall time on 16 CPU cores.

Its atoms are Ti 1 to 11, Br 12 to 83, Sn 84 to 87 and Pb 88 to 90. These are the relaxed atoms nearest to the defect, and any others that moved far.

| Atom | From the defect (Å) | Offset x, y, z (Å) | Moved (Å) |
|---|---|---|---|
| Pb89 (the defect's) | 0.00 | 0.00 0.00 0.00 | 0.32 |
| Br60 | 2.69 | −1.56 −0.18 2.19 | 0.20 |
| Br83 | 2.73 | 1.65 2.11 0.51 | 0.64 |
| Br73 | 2.75 | 1.61 −2.16 0.59 | 0.45 |
| Br18 | 2.84 | −1.85 −0.66 −2.06 | 0.72 |
| Br41 | 4.21 | 1.25 1.68 −3.65 | 0.15 |
| Br64 | 4.26 | −1.36 3.64 −1.75 | 0.12 |
| Br71 | 4.42 | 1.38 −2.20 −3.58 | 0.16 |
| Br74 | 4.47 | 4.13 −0.16 −1.70 | 0.06 |
| Br81 | 4.54 | 1.29 −2.15 3.78 | 0.30 |
| Br31 | 4.54 | −4.19 1.74 0.10 | 0.04 |
| Br66 | 4.54 | −1.52 3.70 2.15 | 0.07 |
| Br82 | 4.75 | 4.18 −0.11 2.26 | 0.09 |
| Br17 | 4.77 | −4.16 −2.32 0.31 | 0.14 |
| Br19 | 5.45 | −3.74 −1.80 −3.52 | 0.56 |
| Br26 | 10.26 | 3.72 7.51 5.91 | 0.38 |

These pairs are much closer than any of their kind in the perfect crystal: Br–Br at 2.65 Å.

VASP's levels round the last filled one were these, in eV.

```
 k-point     1 :       0.2300    0.2700    0.3330
  band No.  band energies     occupation
    352      -0.5820      2.00000
    353      -0.5469      2.00000
    354      -0.5014      2.00000
    355      -0.4810      2.00000
    356      -0.4446      2.00000
    357       0.3537      2.00000
    358       0.8375      0.00000
    359       1.4075      0.00000
    360       1.5885      0.00000
    361       1.6152      0.00000
    362       1.6204      0.00000
    363       1.6573      0.00000
```

The mean potential at the atoms differs from the perfect cell's so that −0.083 eV is added to each, and the perfect cell's highest filled level, −1.221 eV, is taken away. The shares are from VASP's projections on the atoms.

| Band | Level (eV) | Filling | Atoms spanned | Largest shares |
|---|---|---|---|---|
| 352 | 0.56 | 1.00 | 4 | Br32 41%, Br45 25%, Br26 14% |
| 353 | 0.59 | 1.00 | 2.3 | Br83 65%, Br73 9%, Br60 7% |
| 354 | 0.64 | 1.00 | 5 | Br83 39%, Br60 18%, Br45 8% |
| 355 | 0.66 | 1.00 | 2.8 | Br60 52%, Br83 29% |
| 356 | 0.69 | 1.00 | 2.5 | Br60 62%, Br73 6%, Br81 5% |
| 357 | 1.49 | 1.00 | 10.4 | Br83 15%, Pb89 13%, Br26 12% |
| 358 | 1.98 | 0.00 | 5.9 | Pb90 24%, Br81 21%, Br55 15% |

VASP's potentials at the atoms were these, in eV.

```
       1 -62.5559       2 -62.5261       3 -62.4189       4 -62.4729       5 -62.5818
       6 -62.6260       7 -62.5157       8 -62.5634       9 -62.4432      10 -62.5889
      11 -62.6810      12 -69.8640      13 -69.9444      14 -69.7927      15 -69.9413
      16 -69.7463      17 -69.8556      18 -69.2552      19 -69.4461      20 -69.7567
      21 -69.8028      22 -69.9211      23 -69.8006      24 -69.8553      25 -69.9097
      26 -68.5657      27 -69.8940      28 -69.9550      29 -69.7204      30 -69.9774
      31 -69.8247      32 -68.4825      33 -69.8773      34 -69.8915      35 -69.9320
      36 -69.9561      37 -69.8833      38 -69.8298      39 -69.7624      40 -69.8117
      41 -69.9818      42 -69.9026      43 -69.7746      44 -69.8524      45 -68.4801
      46 -69.7761      47 -69.9041      48 -69.9278      49 -69.8167      50 -69.9006
      51 -69.9593      52 -69.7612      53 -69.8550      54 -69.8891      55 -69.6265
      56 -69.8674      57 -69.8558      58 -69.9648      59 -69.9582      60 -68.3232
      61 -69.8946      62 -69.5963      63 -69.8286      64 -69.9797      65 -69.7374
      66 -69.8303      67 -69.8855      68 -69.5831      69 -69.8248      70 -69.8046
      71 -69.8937      72 -69.8253      73 -68.6836      74 -69.8317      75 -69.7593
      76 -69.8664      77 -69.9258      78 -69.9402      79 -69.8893      80 -69.8635
      81 -69.8572      82 -69.7449      83 -68.3651      84-112.9410      85-113.0548
      86-113.0783      87-113.0147      88-102.1903      89-102.0826      90-103.3729
```

The point-charge model gives +1.295 eV for the images. Beyond 6.55 Å the 54 far atoms' potentials differ from the model's by −0.318 V, with a scatter of 0.411 V. So E_corr = 1.295 − (−2)(−0.318) = +0.660 eV.

E_defect − E_perfect = −1439.4716 − (−1401.6158) = −37.856 eV.

With the second sampling of k the same atoms gave this.

```
   1 F= -.14394718E+04 E0= -.14394718E+04  d E =-.191852E-11
```

There the difference is −1439.4718 − (−1401.6177) = −37.854 eV. The error bar is √(0.002² + 0.822² + 0.003²), which is rounded to 0.82 eV.

Against the pure elements, with E_F = 0, E_f = −37.856 + (0.660) + (−12.697) − (−55.900) + (−2)(−1.643) = 9.29 ± 0.82 eV. It becomes 9.29 + (−6.65) − (−3.16) = 5.80 eV when fixed by the rival phases.

Another start ended at nearly the same energy, in 204 min of wall time on 16 CPU cores.

```
1 F= -.14394672E+04 E0= -.14394672E+04  d E =-.628887E-33
```

##### Its transition levels

Its lowest states cross where E_F = (6.59 − (4.19))/1 = 2.40 eV, from 0 to −1.

#### The Pb-on-Sn antisite, on site Sn2

##### Charge 0

VASP printed this energy after each step of the relaxation, in eV, and then these last iterations.

```
   1 F= -.14318975E+04 E0= -.14318975E+04  d E =-.147420E-21
   1 F= -.14318448E+04 E0= -.14318448E+04  d E =-.143184E+04
   2 F= -.14319185E+04 E0= -.14319185E+04  d E =-.143192E+04
   3 F= -.14319190E+04 E0= -.14319190E+04  d E =-.143192E+04
   4 F= -.14319196E+04 E0= -.14319196E+04  d E =-.143192E+04
   1 F= -.14319196E+04 E0= -.14319196E+04  d E =-.155990E-19

       N       E                     dE             d eps       ncg     rms          rms(c)
...
DAV:   2    -0.143193400193E+04    0.30249E-01   -0.15896E-01   768   0.107E+00    0.694E-01
DAV:   3    -0.143191969202E+04    0.14310E-01   -0.50650E-02   864   0.495E-01    0.264E-01
DAV:   4    -0.143191983997E+04   -0.14795E-03   -0.21616E-02   968   0.237E-01    0.205E-01
DAV:   5    -0.143191985235E+04   -0.12387E-04   -0.32322E-03   920   0.994E-02    0.145E-01
DAV:   6    -0.143191965071E+04    0.20164E-03   -0.12948E-03   664   0.761E-02    0.889E-02
DAV:   7    -0.143191957759E+04    0.73122E-04   -0.79378E-04   616   0.547E-02
   1 F= -.14319196E+04 E0= -.14319196E+04  d E =-.155990E-19

  free  energy   TOTEN  =     -1431.91957759 eV
  energy  without entropy=    -1431.91957759  energy(sigma->0) =    -1431.91957759
```

At this charge every ion could keep its nominal one. It started from PET-MAD's structure, slightly shaken. In 6 steps F fell by 0.02 eV, E0 ended at −1431.9196 eV, and the largest force ended at 0.022 eV/Å. Its electrons are even in number, and this run had no unpaired spins. The relaxation and the second sampling of k took 27 min of wall time on 16 CPU cores.

Its atoms are Ti 1 to 12, Br 13 to 84, Sn 85 to 87 and Pb 88 to 90. These are the relaxed atoms nearest to the defect, and any others that moved far.

| Atom | From the defect (Å) | Offset x, y, z (Å) | Moved (Å) |
|---|---|---|---|
| Pb89 (the defect's) | 0.00 | 0.00 0.00 0.00 | 0.02 |
| Br43 | 2.56 | −1.47 −0.03 −2.09 | 0.12 |
| Br13 | 2.56 | −1.50 −0.05 2.07 | 0.08 |
| Br62 | 2.56 | 1.51 −2.06 0.08 | 0.09 |
| Br72 | 2.56 | 1.47 2.09 0.04 | 0.10 |
| Br63 | 4.48 | 4.04 −0.12 −1.93 | 0.01 |
| Br20 | 4.48 | −4.03 1.96 0.14 | 0.01 |
| Br60 | 4.61 | 1.44 −1.97 −3.91 | 0.01 |
| Br16 | 4.63 | −4.14 −2.08 0.01 | 0.01 |
| Br17 | 4.64 | −1.31 3.96 −2.03 | 0.01 |
| Br71 | 4.65 | 4.14 0.06 2.11 | 0.01 |
| Br66 | 4.65 | 1.35 2.02 −3.97 | 0.00 |
| Br19 | 4.66 | −1.34 3.95 2.09 | 0.01 |
| Br37 | 4.69 | −1.44 −4.01 −1.95 | 0.01 |

VASP's levels round the last filled one were these, in eV.

```
 k-point     1 :       0.2300    0.2700    0.3330
  band No.  band energies     occupation
    349      -1.2732      2.00000
    350      -1.2694      2.00000
    351      -1.2544      2.00000
    352      -1.2384      2.00000
    353      -1.2167      2.00000
    354      -1.2000      2.00000
    355       0.7057      0.00000
    356       0.7363      0.00000
    357       0.7417      0.00000
    358       1.6797      0.00000
    359       1.7115      0.00000
    360       1.7130      0.00000
```

The mean potential at the atoms differs from the perfect cell's so that −0.003 eV is added to each, and the perfect cell's highest filled level, −1.221 eV, is taken away. The shares are from VASP's projections on the atoms.

| Band | Level (eV) | Filling | Atoms spanned | Largest shares |
|---|---|---|---|---|
| 354 | 0.02 | 1.00 | 31 | Br43 10%, Br20 7%, Br33 4% |
| 355 | 1.92 | 0.00 | 10.7 | Pb89 18%, Br43 11%, Br62 11% |

E_defect − E_perfect = −1431.9196 − (−1401.6158) = −30.304 eV.

With the second sampling of k the same atoms gave this.

```
   1 F= -.14319227E+04 E0= -.14319227E+04  d E =-.408039E-30
```

There the difference is −1431.9227 − (−1401.6177) = −30.305 eV. The error bar is √(0.001² + 0.000²), which is rounded to 0.01 eV.

Against the pure elements, with E_F = 0, E_f = −30.304 + (−24.336) − (−55.900) = 1.26 ± 0.01 eV. It becomes 1.26 + (−3.71) − (−3.16) = 0.72 eV when fixed by the rival phases.

##### Charge −1

VASP printed this energy after each step of the relaxation, in eV, and then these last iterations.

```
   1 F= -.14311141E+04 E0= -.14311103E+04  d E =-.757249E-02  mag=     1.0014
   1 F= -.14309571E+04 E0= -.14309509E+04  d E =-.143096E+04  mag=     1.0005
   2 F= -.14312273E+04 E0= -.14312224E+04  d E =-.143123E+04  mag=     1.0000
   3 F= -.14312332E+04 E0= -.14312283E+04  d E =-.143123E+04  mag=     1.0000
   4 F= -.14308211E+04 E0= -.14308168E+04  d E =-.143082E+04  mag=     0.9999
   5 F= -.14312358E+04 E0= -.14312307E+04  d E =-.143124E+04  mag=     1.0000
   6 F= -.14312377E+04 E0= -.14312328E+04  d E =-.143124E+04  mag=     0.9999
   7 F= -.14312389E+04 E0= -.14312343E+04  d E =-.143124E+04  mag=     1.0000
   8 F= -.14312191E+04 E0= -.14312142E+04  d E =-.143122E+04  mag=     1.0008
   9 F= -.14312393E+04 E0= -.14312347E+04  d E =-.143124E+04  mag=     0.9999
  10 F= -.14312400E+04 E0= -.14312357E+04  d E =-.143124E+04  mag=     0.9999
  11 F= -.14312301E+04 E0= -.14312296E+04  d E =-.143123E+04  mag=     1.2587
  12 F= -.14313991E+04 E0= -.14313991E+04  d E =-.143140E+04  mag=     0.9702
  13 F= -.14312051E+04 E0= -.14312022E+04  d E =-.143121E+04  mag=     0.9862
  14 F= -.14311232E+04 E0= -.14311191E+04  d E =-.143112E+04  mag=     0.8817
  15 F= -.14312316E+04 E0= -.14312297E+04  d E =-.143123E+04  mag=     0.8960
  16 F= -.14311854E+04 E0= -.14311815E+04  d E =-.143119E+04  mag=     1.0061
  17 F= -.14312243E+04 E0= -.14312204E+04  d E =-.143122E+04  mag=     0.9993
  18 F= -.14312282E+04 E0= -.14312245E+04  d E =-.143123E+04  mag=     0.9995
  19 F= -.14312344E+04 E0= -.14312301E+04  d E =-.143123E+04  mag=     1.0006
   1 F= -.14312345E+04 E0= -.14312305E+04  d E =-.806800E-02  mag=     1.0001
   1 F= -.14311651E+04 E0= -.14311616E+04  d E =-.703214E-02  mag=     1.0000
   1 F= -.14311649E+04 E0= -.14311618E+04  d E =-.606173E-02  mag=     1.0000
   1 F= -.14311347E+04 E0= -.14311302E+04  d E =-.143113E+04  mag=     1.0000
   2 F= -.14312168E+04 E0= -.14312125E+04  d E =-.143122E+04  mag=     1.0000
   3 F= -.14310349E+04 E0= -.14310302E+04  d E =-.143103E+04  mag=     1.0000
   4 F= -.14312160E+04 E0= -.14312113E+04  d E =-.143122E+04  mag=     1.0000
   5 F= -.14312297E+04 E0= -.14312249E+04  d E =-.143123E+04  mag=     1.0000
   6 F= -.14312337E+04 E0= -.14312290E+04  d E =-.143123E+04  mag=     1.0000
   7 F= -.14312314E+04 E0= -.14312266E+04  d E =-.143123E+04  mag=     1.0000
   8 F= -.14312358E+04 E0= -.14312310E+04  d E =-.143124E+04  mag=     1.0000
   9 F= -.14308601E+04 E0= -.14308552E+04  d E =-.143086E+04  mag=     0.9985
  10 F= -.14285167E+04 E0= -.14285121E+04  d E =-.142852E+04  mag=     0.9999
  11 F= -.14307552E+04 E0= -.14307506E+04  d E =-.143076E+04  mag=     1.0000
  12 F= -.14311143E+04 E0= -.14311098E+04  d E =-.143111E+04  mag=     1.0000
  13 F= -.14311425E+04 E0= -.14311379E+04  d E =-.143114E+04  mag=     1.0000
   1 F= -.14311466E+04 E0= -.14311419E+04  d E =-.928756E-02  mag=     1.0000
   1 F= -.14312370E+04 E0= -.14312330E+04  d E =-.803391E-02  mag=     1.0000

       N       E                     dE             d eps       ncg     rms          rms(c)
DAV:   1    -0.143124028849E+04   -0.14312E+04   -0.12775E-02   936   0.101E-01    0.633E-01
DAV:   2    -0.143123838671E+04    0.19018E-02   -0.20786E-03   832   0.870E-02    0.721E-01
DAV:   3    -0.143123701986E+04    0.13669E-02   -0.57402E-04   832   0.487E-02
   1 F= -.14312370E+04 E0= -.14312330E+04  d E =-.803391E-02  mag=     1.0000

  free  energy   TOTEN  =     -1431.23701986 eV
  energy  without entropy=    -1431.22898595  energy(sigma->0) =    -1431.23300290
```

It started from the perfect crystal's positions, with the bonds round one or two ions bent to hold the extra charge, slightly shaken. In 38 steps F fell by 0.12 eV, E0 ended at −1431.2330 eV, and the largest force ended at 0.136 eV/Å. The cell's moment is 1.00 μB. The last 16 of those steps, a run of their own, and the second sampling of k took 300 min of wall time on 16 CPU cores.

Its atoms are Ti 1 to 12, Br 13 to 84, Sn 85 to 87 and Pb 88 to 90. These are the relaxed atoms nearest to the defect, and any others that moved far or hold much spin, with the moments that VASP found in their spheres.

| Atom | From the defect (Å) | Offset x, y, z (Å) | Moved (Å) | Moment (μB) |
|---|---|---|---|---|
| Pb89 (the defect's) | 0.00 | 0.00 0.00 0.00 | 0.04 | 0.00 |
| Br13 | 2.56 | −1.48 −0.06 2.09 | 0.07 | 0.00 |
| Br72 | 2.56 | 1.48 2.09 0.00 | 0.14 | 0.00 |
| Br43 | 2.57 | −1.50 −0.01 −2.08 | 0.13 | 0.00 |
| Br62 | 2.57 | 1.47 −2.10 0.12 | 0.11 | 0.01 |
| Br63 | 4.44 | 3.99 −0.20 −1.95 | 0.09 | 0.10 |
| Br20 | 4.46 | −4.00 1.97 0.21 | 0.08 | 0.05 |
| Br60 | 4.58 | 1.43 −1.99 −3.87 | 0.04 | 0.00 |
| Br17 | 4.62 | −1.32 3.94 −2.01 | 0.01 | 0.00 |
| Br66 | 4.64 | 1.35 2.02 −3.95 | 0.01 | 0.00 |
| Br71 | 4.65 | 4.15 0.06 2.10 | 0.02 | 0.00 |
| Br16 | 4.65 | −4.16 −2.08 0.02 | 0.01 | 0.00 |
| Br19 | 4.66 | −1.35 3.94 2.09 | 0.01 | 0.00 |
| Br37 | 4.67 | −1.47 −3.99 −1.92 | 0.04 | 0.00 |
| Br69 | 6.00 | 3.95 4.09 −1.92 | 0.10 | 0.10 |
| Pb90 | 6.16 | 5.52 1.95 −1.94 | 0.01 | 0.11 |
| Br56 | 7.33 | 7.05 1.99 0.20 | 0.09 | 0.10 |
| Br82 | 8.19 | 1.51 2.03 7.79 | 0.09 | 0.10 |

VASP's levels round the last filled one were these, in eV.

```
 spin component 1
 k-point     1 :       0.2300    0.2700    0.3330
  band No.  band energies     occupation
    350      -1.0765      1.00000
    351      -1.0582      1.00000
    352      -1.0404      1.00000
    353      -1.0143      1.00000
    354      -0.9785      1.00000
    355       0.6331      0.79510
    356       0.6564      0.20490
    357       0.7189      0.00000
    358       1.6247      0.00000
    359       1.6565      0.00000
    360       1.6652      0.00000
    361       1.6787      0.00000
 spin component 2
 k-point     1 :       0.2300    0.2700    0.3330
  band No.  band energies     occupation
    349      -1.0592      1.00000
    350      -1.0377      1.00000
    351      -1.0192      1.00000
    352      -1.0093      1.00000
    353      -0.9791      1.00000
    354      -0.9424      1.00000
    355       0.7294      0.00000
    356       0.8982      0.00000
    357       0.9331      0.00000
    358       1.6264      0.00000
    359       1.6596      0.00000
    360       1.6675      0.00000
```

The mean potential at the atoms differs from the perfect cell's so that −0.029 eV is added to each, and the perfect cell's highest filled level, −1.221 eV, is taken away. The shares are from VASP's projections on the atoms.

| Spin | Band | Level (eV) | Filling | Atoms spanned | Largest shares |
|---|---|---|---|---|---|
| up | 350 | 0.12 | 1.00 | 7.8 | Br82 31%, Br56 15%, Br63 7% |
| up | 351 | 0.13 | 1.00 | 9.1 | Br69 21%, Br56 18%, Br63 15% |
| up | 352 | 0.15 | 1.00 | 7.8 | Br20 30%, Br43 13%, Br33 9% |
| up | 353 | 0.18 | 1.00 | 6.3 | Br56 29%, Br69 24%, Br63 10% |
| up | 354 | 0.21 | 1.00 | 7 | Br63 31%, Br69 13%, Br72 12% |
| up | 355 | 1.83 | 0.80 | 7.5 | Pb90 21%, Br56 15%, Br63 15% |
| up | 356 | 1.85 | 0.20 | 7.3 | Pb88 21%, Br20 15%, Br33 15% |
| down | 349 | 0.13 | 1.00 | 9.2 | Br27 24%, Br46 16%, Br33 12% |
| down | 350 | 0.15 | 1.00 | 6.6 | Br82 34%, Br56 17%, Br63 5% |
| down | 351 | 0.17 | 1.00 | 7.8 | Br69 25%, Br56 18%, Br63 16% |
| down | 352 | 0.18 | 1.00 | 8.2 | Br20 29%, Br43 11%, Br33 10% |
| down | 353 | 0.21 | 1.00 | 5.9 | Br56 31%, Br69 24%, Br63 11% |
| down | 354 | 0.25 | 1.00 | 7 | Br63 30%, Br69 15%, Br72 11% |
| down | 355 | 1.92 | 0.00 | 5.4 | Pb89 26%, Br43 18%, Br72 17% |

The orbital that holds the electron, or part of it, spans 7.3 atoms and lies near the conduction band's edge, so the electron has gone to the band. From this start the defect doesn't localise that carrier, so this isn't counted as a charge state of its own. The carrier is taken as free, which leaves out any weaker binding.

##### Charge −2, started with one Pb reduced by two

VASP printed this energy after each step of the relaxation, in eV, and then these last iterations.

```
   1 F= -.14298789E+04 E0= -.14298738E+04  d E =-.103668E-01
   1 F= -.14303238E+04 E0= -.14303134E+04  d E =-.143032E+04
   2 F= -.14303677E+04 E0= -.14303552E+04  d E =-.143037E+04
   3 F= -.14303904E+04 E0= -.14303789E+04  d E =-.143039E+04
   4 F= -.14303845E+04 E0= -.14303734E+04  d E =-.143038E+04
   5 F= -.14303924E+04 E0= -.14303807E+04  d E =-.143039E+04
   6 F= -.14303907E+04 E0= -.14303808E+04  d E =-.143039E+04
   7 F= -.14302537E+04 E0= -.14302431E+04  d E =-.143025E+04
   8 F= -.14308355E+04 E0= -.14308353E+04  d E =-.143084E+04
   9 F= -.14303371E+04 E0= -.14303282E+04  d E =-.143034E+04
  10 F= -.14303727E+04 E0= -.14303613E+04  d E =-.143037E+04
  11 F= -.14303788E+04 E0= -.14303669E+04  d E =-.143038E+04
  12 F= -.14303894E+04 E0= -.14303781E+04  d E =-.143039E+04
  13 F= -.14303976E+04 E0= -.14303858E+04  d E =-.143040E+04
  14 F= -.14304036E+04 E0= -.14303916E+04  d E =-.143040E+04
  15 F= -.14303988E+04 E0= -.14303882E+04  d E =-.143040E+04
   1 F= -.14303991E+04 E0= -.14303870E+04  d E =-.243656E-01
   1 F= -.14303858E+04 E0= -.14303738E+04  d E =-.239552E-01
   1 F= -.14303845E+04 E0= -.14303729E+04  d E =-.231144E-01
   1 F= -.14301278E+04 E0= -.14301170E+04  d E =-.143013E+04
   2 F= -.14304022E+04 E0= -.14303905E+04  d E =-.143040E+04
   3 F= -.14303592E+04 E0= -.14303482E+04  d E =-.143036E+04
   4 F= -.14299089E+04 E0= -.14299004E+04  d E =-.142991E+04
   5 F= -.14302376E+04 E0= -.14302277E+04  d E =-.143024E+04
   6 F= -.14303565E+04 E0= -.14303455E+04  d E =-.143036E+04
   7 F= -.14303274E+04 E0= -.14303164E+04  d E =-.143033E+04
   8 F= -.14301658E+04 E0= -.14301537E+04  d E =-.143017E+04
   9 F= -.14303460E+04 E0= -.14303345E+04  d E =-.143035E+04
  10 F= -.14302834E+04 E0= -.14302715E+04  d E =-.143028E+04
  11 F= -.14303538E+04 E0= -.14303420E+04  d E =-.143035E+04
  12 F= -.14303579E+04 E0= -.14303459E+04  d E =-.143036E+04
   1 F= -.14303662E+04 E0= -.14303552E+04  d E =-.218924E-01
   1 F= -.14304026E+04 E0= -.14303912E+04  d E =-.229474E-01

       N       E                     dE             d eps       ncg     rms          rms(c)
DAV:   1    -0.143041051777E+04   -0.14304E+04   -0.52933E-02   616   0.174E-01    0.113E+00
DAV:   2    -0.143040360388E+04    0.69139E-02   -0.57224E-03   504   0.135E-01    0.951E-01
DAV:   3    -0.143040263582E+04    0.96805E-03   -0.68026E-03   416   0.708E-02
   1 F= -.14304026E+04 E0= -.14303912E+04  d E =-.229474E-01

  free  energy   TOTEN  =     -1430.40263582 eV
  energy  without entropy=    -1430.37968846  energy(sigma->0) =    -1430.39116214
```

It started from the atoms of charge 0, with that cation's neighbours pushed out. In 33 steps F fell by 0.52 eV, E0 ended at −1430.3912 eV, and the largest force ended at 0.122 eV/Å. Its electrons are even in number, and this run had no unpaired spins. The last 15 of those steps, a run of their own, and the second sampling of k took 334 min of wall time on 16 CPU cores.

Its atoms are Ti 1 to 12, Br 13 to 84, Sn 85 to 87 and Pb 88 to 90. These are the relaxed atoms nearest to the defect, and any others that moved far.

| Atom | From the defect (Å) | Offset x, y, z (Å) | Moved (Å) |
|---|---|---|---|
| Pb89 (the defect's) | 0.00 | 0.00 0.00 0.00 | 0.07 |
| Br62 | 2.65 | 1.50 −2.17 0.17 | 0.18 |
| Br13 | 2.65 | −1.55 −0.10 2.15 | 0.14 |
| Br72 | 2.65 | 1.52 2.17 0.11 | 0.23 |
| Br43 | 2.66 | −1.55 −0.10 −2.16 | 0.24 |
| Br63 | 4.37 | 3.93 −0.26 −1.90 | 0.15 |
| Br20 | 4.41 | −3.97 1.90 0.25 | 0.11 |
| Br60 | 4.57 | 1.44 −2.01 −3.84 | 0.05 |
| Br17 | 4.57 | −1.34 3.90 −1.97 | 0.03 |
| Br66 | 4.58 | 1.34 1.99 −3.90 | 0.03 |
| Br71 | 4.65 | 4.13 0.03 2.14 | 0.01 |
| Br19 | 4.65 | −1.36 3.91 2.13 | 0.02 |
| Br16 | 4.67 | −4.16 −2.11 0.05 | 0.01 |
| Br37 | 4.68 | −1.48 −4.02 −1.88 | 0.05 |

VASP's levels round the last filled one were these, in eV.

```
 k-point     1 :       0.2300    0.2700    0.3330
  band No.  band energies     occupation
    350      -0.8490      2.00000
    351      -0.8262      2.00000
    352      -0.7766      2.00000
    353      -0.7194      2.00000
    354      -0.6228      2.00000
    355       0.8041      1.39638
    356       0.8240      0.37347
    357       0.8284      0.23015
    358       1.5461      0.00000
    359       1.5825      0.00000
    360       1.5971      0.00000
    361       1.6235      0.00000
```

The mean potential at the atoms differs from the perfect cell's so that −0.043 eV is added to each, and the perfect cell's highest filled level, −1.221 eV, is taken away. The shares are from VASP's projections on the atoms.

| Band | Level (eV) | Filling | Atoms spanned | Largest shares |
|---|---|---|---|---|
| 350 | 0.33 | 1.00 | 5.9 | Br82 34%, Br56 18%, Br63 9% |
| 351 | 0.35 | 1.00 | 8.3 | Br69 21%, Br63 19%, Br56 15% |
| 352 | 0.40 | 1.00 | 5.8 | Br69 36%, Br63 13%, Br72 12% |
| 353 | 0.46 | 1.00 | 6.3 | Br43 26%, Br20 24%, Br13 16% |
| 354 | 0.56 | 1.00 | 5.1 | Br63 34%, Br72 21%, Br62 15% |
| 355 | 1.98 | 0.70 | 14.8 | Pb88 11%, Br20 9%, Pb90 9% |
| 356 | 2.00 | 0.19 | 11.8 | Pb90 12%, Pb88 11%, Br63 10% |

The orbital that holds the electron, or part of it, spans 11.8 atoms and lies near the conduction band's edge, so the electron has gone to the band. From this start the defect doesn't localise that carrier, so this isn't counted as a charge state of its own. The carrier is taken as free, which leaves out any weaker binding.

##### Its transition levels

Only charge 0 counts as a state of its own, so no level is found.

#### The Br vacancy, on site Br15

##### Charge +1, from the atoms of charge 0

VASP printed this energy after each step of the relaxation, in eV, and then these last iterations.

```
   1 F= -.13864534E+04 E0= -.13864488E+04  d E =-.923039E-02
   1 F= -.13865786E+04 E0= -.13865779E+04  d E =-.138658E+04
   2 F= -.13866924E+04 E0= -.13866924E+04  d E =-.138669E+04
   3 F= -.13867744E+04 E0= -.13867744E+04  d E =-.138677E+04
   4 F= -.13868297E+04 E0= -.13868297E+04  d E =-.138683E+04
   5 F= -.13869130E+04 E0= -.13869130E+04  d E =-.138691E+04
   6 F= -.13869874E+04 E0= -.13869874E+04  d E =-.138699E+04
   7 F= -.13870579E+04 E0= -.13870579E+04  d E =-.138706E+04
   8 F= -.13869616E+04 E0= -.13869616E+04  d E =-.138696E+04
   9 F= -.13871092E+04 E0= -.13871092E+04  d E =-.138711E+04
  10 F= -.13870987E+04 E0= -.13870987E+04  d E =-.138710E+04
  11 F= -.13871236E+04 E0= -.13871236E+04  d E =-.138712E+04
  12 F= -.13871269E+04 E0= -.13871269E+04  d E =-.138713E+04
  13 F= -.13871413E+04 E0= -.13871413E+04  d E =-.138714E+04
  14 F= -.13871428E+04 E0= -.13871428E+04  d E =-.138714E+04
  15 F= -.13871447E+04 E0= -.13871447E+04  d E =-.138714E+04
   1 F= -.13871457E+04 E0= -.13871457E+04  d E =-.127175E-31

       N       E                     dE             d eps       ncg     rms          rms(c)
...
DAV:   5    -0.138715145268E+04   -0.18756E-02   -0.10223E-01   976   0.579E-01    0.809E-01
DAV:   6    -0.138714722029E+04    0.42324E-02   -0.22805E-02   920   0.312E-01    0.447E-01
DAV:   7    -0.138714607419E+04    0.11461E-02   -0.13431E-02   884   0.185E-01    0.148E-01
DAV:   8    -0.138714598857E+04    0.85624E-04   -0.22530E-03   752   0.108E-01    0.132E-01
DAV:   9    -0.138714580875E+04    0.17982E-03   -0.85997E-04   604   0.575E-02    0.933E-02
DAV:  10    -0.138714573867E+04    0.70083E-04   -0.38685E-04   416   0.511E-02
   1 F= -.13871457E+04 E0= -.13871457E+04  d E =-.127175E-31

  free  energy   TOTEN  =     -1387.14573867 eV
  energy  without entropy=    -1387.14573867  energy(sigma->0) =    -1387.14573867
```

At this charge every ion could keep its nominal one. It started from an earlier relaxed structure of charge 0, whose atoms had ended in other places. In 17 steps F fell by 0.69 eV, E0 ended at −1387.1457 eV, and the largest force ended at 0.060 eV/Å. Its electrons are even in number, and this run had no unpaired spins. The relaxation and the second sampling of k took 52 min of wall time on 16 CPU cores.

Its atoms are Ti 1 to 12, Br 13 to 83, Sn 84 to 87 and Pb 88 to 89. These are the relaxed atoms nearest to the defect, and any others that moved far.

| Atom | From the defect (Å) | Offset x, y, z (Å) | Moved (Å) |
|---|---|---|---|
| Br62 | 3.77 | −2.57 −1.91 1.99 | 0.04 |
| Br60 | 3.82 | −2.64 −1.89 −2.00 | 0.03 |
| Br71 | 3.82 | −2.58 2.05 1.93 | 0.11 |
| Br59 | 3.89 | 0.10 −3.89 0.06 | 0.05 |
| Br52 | 3.90 | 2.80 −1.96 1.89 | 0.07 |
| Br57 | 3.96 | 0.13 −0.03 −3.96 | 0.04 |
| Br79 | 3.97 | 2.83 −1.88 −2.04 | 0.06 |
| Br65 | 3.97 | −2.70 2.09 −2.03 | 0.04 |
| Br70 | 4.04 | 0.10 0.16 4.04 | 0.02 |
| Br81 | 4.11 | 2.85 2.07 −2.12 | 0.09 |
| Br68 | 4.17 | −0.09 4.17 −0.14 | 0.12 |
| Pb89 | 4.19 | 2.37 3.45 −0.02 | 1.65 |
| Br56 | 4.20 | 3.02 2.09 2.04 | 0.08 |
| Sn87 | 4.48 | −4.04 0.06 1.93 | 0.04 |

VASP's levels round the last filled one were these, in eV.

```
 k-point     1 :       0.2300    0.2700    0.3330
  band No.  band energies     occupation
    345      -1.2788      2.00000
    346      -1.2618      2.00000
    347      -1.2372      2.00000
    348      -1.2257      2.00000
    349      -1.1945      2.00000
    350      -1.1591      2.00000
    351      -0.6390      0.00000
    352       0.8159      0.00000
    353       1.2919      0.00000
    354       1.3118      0.00000
    355       1.3652      0.00000
    356       1.3923      0.00000
```

The mean potential at the atoms differs from the perfect cell's so that +0.087 eV is added to each, and the perfect cell's highest filled level, −1.221 eV, is taken away. The shares are from VASP's projections on the atoms.

| Band | Level (eV) | Filling | Atoms spanned | Largest shares |
|---|---|---|---|---|
| 349 | 0.11 | 1.00 | 29.9 | Br20 7%, Br37 6%, Br31 5% |
| 350 | 0.15 | 1.00 | 12.6 | Br43 16%, Br20 15%, Br60 13% |
| 351 | 0.67 | 0.00 | 6.1 | Pb89 26%, Br56 18%, Br68 17% |

VASP's potentials at the atoms were these, in eV.

```
       1 -62.4053       2 -62.4045       3 -62.9293       4 -62.5420       5 -62.4765
       6 -62.5519       7 -62.6367       8 -62.9913       9 -62.5099      10 -62.5061
      11 -62.5876      12 -62.5298      13 -69.7676      14 -69.7324      15 -69.8272
      16 -69.7878      17 -69.7396      18 -69.6802      19 -69.8157      20 -69.7296
      21 -69.8040      22 -69.6487      23 -69.8556      24 -70.1896      25 -69.7358
      26 -69.9828      27 -69.7416      28 -69.6580      29 -69.8181      30 -70.1156
      31 -69.7350      32 -69.6739      33 -69.7475      34 -69.7608      35 -69.6650
      36 -69.9436      37 -69.7573      38 -69.7407      39 -69.6541      40 -70.1378
      41 -69.9011      42 -69.8129      43 -69.7344      44 -69.7765      45 -70.1953
      46 -69.7394      47 -69.7716      48 -69.7138      49 -70.0487      50 -70.6460
      51 -69.7415      52 -69.8085      53 -70.4481      54 -69.9266      55 -69.7607
      56 -70.4483      57 -69.7819      58 -70.5325      59 -69.7681      60 -69.7071
      61 -69.8458      62 -69.7288      63 -69.8830      64 -69.7829      65 -69.7622
      66 -70.1866      67 -70.1955      68 -70.4212      69 -69.8012      70 -69.8834
      71 -69.7703      72 -70.2303      73 -69.8722      74 -70.2677      75 -69.8587
      76 -69.6633      77 -69.8220      78 -69.9723      79 -69.7887      80 -69.6553
      81 -70.3575      82 -70.2093      83 -69.8592      84-113.3790      85-113.0757
      86-112.8387      87-112.8500      88-103.4841      89-104.3147
```

The point-charge model gives +0.324 eV for the images. Beyond 6.55 Å the 64 far atoms' potentials differ from the model's by +0.194 V, with a scatter of 0.230 V. So E_corr = 0.324 − (+1)(0.194) = +0.130 eV.

E_defect − E_perfect = −1387.1457 − (−1401.6158) = 14.470 eV.

With the second sampling of k the same atoms gave this.

```
   1 F= -.13871426E+04 E0= -.13871426E+04  d E =-.170197E-12
```

There the difference is −1387.1426 − (−1401.6177) = 14.475 eV. The error bar is √(0.005² + 0.230² + 0.002²), which is rounded to 0.23 eV.

Against the pure elements, with E_F = 0, E_f = 14.470 + (0.130) + (−13.062) + (+1)(−1.643) = −0.10 ± 0.23 eV. It becomes −0.10 + (0.02) = −0.09 eV when fixed by the rival phases.

Another start ended at nearly the same energy, in 79 min of wall time on 16 CPU cores.

```
1 F= -.13871467E+04 E0= -.13871467E+04  d E =-.210246E-31
```

##### Charge 0, from the atoms of charge +1

VASP printed this energy after each step of the relaxation, in eV, and then these last iterations.

```
   1 F= -.13874482E+04 E0= -.13874482E+04  d E =-.835924E-30  mag=     1.0000
   1 F= -.13874163E+04 E0= -.13874163E+04  d E =-.138742E+04  mag=     1.0000
   2 F= -.13876822E+04 E0= -.13876822E+04  d E =-.138768E+04  mag=     1.0000
   3 F= -.13876888E+04 E0= -.13876888E+04  d E =-.138769E+04  mag=     1.0000
   4 F= -.13877112E+04 E0= -.13877112E+04  d E =-.138771E+04  mag=     1.0000
   5 F= -.13877136E+04 E0= -.13877136E+04  d E =-.138771E+04  mag=     1.0000
   6 F= -.13877169E+04 E0= -.13877169E+04  d E =-.138772E+04  mag=     1.0000
   7 F= -.13877176E+04 E0= -.13877176E+04  d E =-.138772E+04  mag=     1.0000
   8 F= -.13877185E+04 E0= -.13877185E+04  d E =-.138772E+04  mag=     1.0000
   1 F= -.13877187E+04 E0= -.13877187E+04  d E =-.324624E-15  mag=     1.0000

       N       E                     dE             d eps       ncg     rms          rms(c)
...
DAV:   2    -0.138773333473E+04    0.34233E-01   -0.18848E-01  1536   0.116E+00    0.752E-01
DAV:   3    -0.138771943962E+04    0.13895E-01   -0.51667E-02  1616   0.514E-01    0.319E-01
DAV:   4    -0.138771920725E+04    0.23237E-03   -0.19263E-02  1952   0.251E-01    0.229E-01
DAV:   5    -0.138771911687E+04    0.90384E-04   -0.39207E-03  1832   0.116E-01    0.166E-01
DAV:   6    -0.138771885962E+04    0.25725E-03   -0.15427E-03  1408   0.907E-02    0.910E-02
DAV:   7    -0.138771869211E+04    0.16750E-03   -0.59406E-04   976   0.622E-02
   1 F= -.13877187E+04 E0= -.13877187E+04  d E =-.324624E-15  mag=     1.0000

  free  energy   TOTEN  =     -1387.71869211 eV
  energy  without entropy=    -1387.71869211  energy(sigma->0) =    -1387.71869211
```

It has 1 electron more than the nominal charges would give. It started from an earlier relaxed structure of charge +1, whose atoms had ended in other places. In 10 steps F fell by 0.27 eV, E0 ended at −1387.7187 eV, and the largest force ended at 0.019 eV/Å. The cell's moment is 1.00 μB. The relaxation and the second sampling of k took 57 min of wall time on 16 CPU cores.

Its atoms are Ti 1 to 12, Br 13 to 83, Sn 84 to 87 and Pb 88 to 89. These are the relaxed atoms nearest to the defect, and any others that moved far or hold much spin, with the moments that VASP found in their spheres.

| Atom | From the defect (Å) | Offset x, y, z (Å) | Moved (Å) | Moment (μB) |
|---|---|---|---|---|
| Br62 | 3.78 | −2.59 −1.91 1.99 | 0.03 | 0.00 |
| Br71 | 3.80 | −2.57 2.05 1.90 | 0.14 | 0.00 |
| Br60 | 3.80 | −2.64 −1.87 −2.00 | 0.02 | 0.00 |
| Br59 | 3.86 | 0.09 −3.86 0.06 | 0.05 | 0.00 |
| Br52 | 3.89 | 2.79 −1.94 1.89 | 0.08 | 0.00 |
| Br79 | 3.96 | 2.78 −1.93 −2.06 | 0.06 | 0.00 |
| Br57 | 3.97 | 0.11 −0.03 −3.97 | 0.04 | 0.00 |
| Br68 | 4.00 | −0.17 4.00 −0.06 | 0.23 | 0.16 |
| Br65 | 4.04 | −2.73 2.13 −2.07 | 0.04 | 0.00 |
| Br81 | 4.05 | 2.89 1.87 −2.12 | 0.21 | 0.17 |
| Br70 | 4.06 | 0.09 0.17 4.05 | 0.03 | 0.00 |
| Br56 | 4.12 | 2.92 1.96 2.14 | 0.15 | 0.17 |
| Pb89 | 4.16 | 2.41 3.40 −0.02 | 1.62 | 0.16 |
| Sn87 | 4.48 | −4.04 0.08 1.93 | 0.04 | 0.00 |

VASP's levels round the last filled one were these, in eV.

```
 spin component 1
 k-point     1 :       0.2300    0.2700    0.3330
  band No.  band energies     occupation
    346      -1.2406      1.00000
    347      -1.1701      1.00000
    348      -1.1417      1.00000
    349      -1.0904      1.00000
    350      -1.0578      1.00000
    351      -0.4506      1.00000
    352       0.6383      0.00000
    353       1.4839      0.00000
    354       1.5131      0.00000
    355       1.5380      0.00000
    356       1.5629      0.00000
    357       1.6072      0.00000
 spin component 2
 k-point     1 :       0.2300    0.2700    0.3330
  band No.  band energies     occupation
    345      -1.2947      1.00000
    346      -1.1517      1.00000
    347      -1.0930      1.00000
    348      -1.0667      1.00000
    349      -1.0193      1.00000
    350      -0.9860      1.00000
    351       0.1323      0.00000
    352       0.6384      0.00000
    353       1.4938      0.00000
    354       1.5172      0.00000
    355       1.5488      0.00000
    356       1.5675      0.00000
```

The mean potential at the atoms differs from the perfect cell's so that +0.060 eV is added to each, and the perfect cell's highest filled level, −1.221 eV, is taken away. The shares are from VASP's projections on the atoms.

| Spin | Band | Level (eV) | Filling | Atoms spanned | Largest shares |
|---|---|---|---|---|---|
| up | 347 | 0.11 | 1.00 | 7.1 | Br68 31%, Br81 15%, Br56 12% |
| up | 348 | 0.14 | 1.00 | 4.6 | Br68 36%, Br81 26%, Br56 12% |
| up | 349 | 0.19 | 1.00 | 4.6 | Br81 39%, Br56 23%, Br68 9% |
| up | 350 | 0.22 | 1.00 | 4.3 | Br56 44%, Br68 17%, Br78 9% |
| up | 351 | 0.83 | 1.00 | 5.6 | Pb89 24%, Br56 20%, Br81 20% |
| up | 352 | 1.92 | 0.00 | 5.3 | Pb88 27%, Br20 17%, Br33 17% |
| down | 346 | 0.13 | 1.00 | 6.2 | Br56 25%, Br68 25%, Br81 18% |
| down | 347 | 0.19 | 1.00 | 5.4 | Br68 36%, Br81 16%, Br56 15% |
| down | 348 | 0.21 | 1.00 | 4 | Br68 38%, Br81 30%, Br56 8% |
| down | 349 | 0.26 | 1.00 | 4.1 | Br81 42%, Br56 22%, Br68 11% |
| down | 350 | 0.30 | 1.00 | 3.4 | Br56 51%, Br68 15%, Br78 8% |
| down | 351 | 1.41 | 0.00 | 5.2 | Pb89 26%, Br56 21%, Br81 21% |

E_defect − E_perfect = −1387.7187 − (−1401.6158) = 13.897 eV.

With the second sampling of k the same atoms gave this.

```
   1 F= -.13877180E+04 E0= -.13877180E+04  d E =-.531494E-24  mag=     1.0000
```

There the difference is −1387.7180 − (−1401.6177) = 13.900 eV. The error bar is √(0.003² + 0.001²), which is rounded to 0.01 eV.

Against the pure elements, with E_F = 0, E_f = 13.897 + (−13.062) = 0.84 ± 0.01 eV. It becomes 0.84 + (0.02) = 0.85 eV when fixed by the rival phases.

##### Charge 0, another start

VASP printed this energy after each step of the relaxation, in eV, and then these last iterations.

```
   1 F= -.13874894E+04 E0= -.13874894E+04  d E =-.752857E-20  mag=     1.0012
   1 F= -.13875608E+04 E0= -.13875608E+04  d E =-.138756E+04  mag=     1.0003
   2 F= -.13876211E+04 E0= -.13876211E+04  d E =-.138762E+04  mag=     1.0002
   3 F= -.13876323E+04 E0= -.13876323E+04  d E =-.138763E+04  mag=     0.9999
   4 F= -.13876370E+04 E0= -.13876370E+04  d E =-.138764E+04  mag=     0.9999
   5 F= -.13876382E+04 E0= -.13876382E+04  d E =-.138764E+04  mag=     1.0000
   6 F= -.13876394E+04 E0= -.13876394E+04  d E =-.138764E+04  mag=     0.9999
   1 F= -.13876404E+04 E0= -.13876404E+04  d E =-.174536E-36  mag=     1.0000
   1 F= -.13876413E+04 E0= -.13876413E+04  d E =-.154567E-35  mag=     1.0000

       N       E                     dE             d eps       ncg     rms          rms(c)
...
DAV:   4    -0.138764445932E+04    0.26778E-02   -0.66588E-02  1904   0.459E-01    0.335E-01
DAV:   5    -0.138764408262E+04    0.37670E-03   -0.16485E-02  1848   0.218E-01    0.275E-01
DAV:   6    -0.138764293391E+04    0.11487E-02   -0.50032E-03  1804   0.159E-01    0.155E-01
DAV:   7    -0.138764178825E+04    0.11457E-02   -0.16224E-03  1536   0.123E-01    0.626E-02
DAV:   8    -0.138764133746E+04    0.45080E-03   -0.21021E-03  1720   0.971E-02    0.910E-02
DAV:   9    -0.138764126780E+04    0.69653E-04   -0.11316E-03  1352   0.531E-02
   1 F= -.13876413E+04 E0= -.13876413E+04  d E =-.154567E-35  mag=     1.0000

  free  energy   TOTEN  =     -1387.64126780 eV
  energy  without entropy=    -1387.64126780  energy(sigma->0) =    -1387.64126780
```

It has 1 electron more than the nominal charges would give. It started from PET-MAD's structure, slightly shaken. In 9 steps F fell by 0.15 eV, E0 ended at −1387.6413 eV, and the largest force ended at 0.016 eV/Å. The cell's moment is 1.00 μB. The relaxation and the second sampling of k took 94 min of wall time on 16 CPU cores.

Its atoms are Ti 1 to 12, Br 13 to 83, Sn 84 to 87 and Pb 88 to 89. These are the relaxed atoms nearest to the defect, and any others that moved far or hold much spin, with the moments that VASP found in their spheres.

| Atom | From the defect (Å) | Offset x, y, z (Å) | Moved (Å) | Moment (μB) |
|---|---|---|---|---|
| Pb89 | 2.38 | 1.40 1.93 −0.02 | 0.17 | 0.14 |
| Br62 | 3.76 | −2.57 −1.89 1.98 | 0.03 | 0.00 |
| Br71 | 3.77 | −2.54 2.06 1.88 | 0.16 | 0.00 |
| Br60 | 3.80 | −2.64 −1.86 −2.00 | 0.02 | 0.00 |
| Br59 | 3.85 | 0.10 −3.85 0.06 | 0.04 | 0.00 |
| Br52 | 3.85 | 2.78 −1.90 1.88 | 0.12 | 0.00 |
| Br57 | 3.92 | 0.11 0.00 −3.92 | 0.09 | 0.00 |
| Br79 | 3.94 | 2.79 −1.90 −2.03 | 0.06 | 0.00 |
| Br65 | 4.01 | −2.69 2.13 −2.07 | 0.03 | 0.00 |
| Br70 | 4.05 | 0.09 0.18 4.04 | 0.02 | 0.00 |
| Br68 | 4.17 | 0.01 4.17 −0.04 | 0.01 | 0.18 |
| Br56 | 4.19 | 2.97 2.11 2.08 | 0.04 | 0.17 |
| Br81 | 4.21 | 3.00 2.07 −2.10 | 0.05 | 0.18 |
| Sn87 | 4.46 | −4.02 0.09 1.93 | 0.03 | 0.00 |

VASP's levels round the last filled one were these, in eV.

```
 spin component 1
 k-point     1 :       0.2300    0.2700    0.3330
  band No.  band energies     occupation
    346      -1.3130      1.00000
    347      -1.3008      1.00000
    348      -1.2829      1.00000
    349      -1.2358      1.00000
    350      -1.1787      1.00000
    351      -0.9146      1.00000
    352       0.6564      0.00000
    353       1.5779      0.00000
    354       1.6138      0.00000
    355       1.6337      0.00000
    356       1.6469      0.00000
    357       1.6583      0.00000
 spin component 2
 k-point     1 :       0.2300    0.2700    0.3330
  band No.  band energies     occupation
    345      -1.3070      1.00000
    346      -1.2615      1.00000
    347      -1.2396      1.00000
    348      -1.2069      1.00000
    349      -1.1779      1.00000
    350      -1.1220      1.00000
    351      -0.2656      0.00000
    352       0.6564      0.00000
    353       1.5781      0.00000
    354       1.6140      0.00000
    355       1.6341      0.00000
    356       1.6469      0.00000
```

The mean potential at the atoms differs from the perfect cell's so that +0.048 eV is added to each, and the perfect cell's highest filled level, −1.221 eV, is taken away. The shares are from VASP's projections on the atoms.

| Spin | Band | Level (eV) | Filling | Atoms spanned | Largest shares |
|---|---|---|---|---|---|
| up | 351 | 0.35 | 1.00 | 5.4 | Br68 23%, Br81 22%, Br56 20% |
| up | 352 | 1.93 | 0.00 | 5.3 | Pb88 27%, Br33 17%, Br27 17% |
| down | 350 | 0.15 | 1.00 | 4.2 | Br56 45%, Br68 11%, Br78 11% |
| down | 351 | 1.00 | 0.00 | 4.6 | Pb89 24%, Br68 24%, Br81 23% |

E_defect − E_perfect = −1387.6413 − (−1401.6158) = 13.975 eV.

With the second sampling of k the same atoms gave this.

```
   1 F= -.13876404E+04 E0= -.13876404E+04  d E =-.249229E-31  mag=     1.0000
```

There the difference is −1387.6404 − (−1401.6177) = 13.977 eV. The error bar is √(0.003² + 0.002²), which is rounded to 0.01 eV.

Against the pure elements, with E_F = 0, E_f = 13.975 + (−13.062) = 0.91 ± 0.01 eV. It becomes 0.91 + (0.02) = 0.93 eV when fixed by the rival phases. The first start shown for this charge has a formation energy lower by 0.077 eV, and that one counts.

##### Charge −1

VASP printed this energy after each step of the relaxation, in eV, and then these last iterations.

```
   1 F= -.13870259E+04 E0= -.13870227E+04  d E =-.634104E-02
   1 F= -.13876046E+04 E0= -.13876038E+04  d E =-.138760E+04
   2 F= -.13876386E+04 E0= -.13876386E+04  d E =-.138764E+04
   3 F= -.13877033E+04 E0= -.13877033E+04  d E =-.138770E+04
   4 F= -.13877170E+04 E0= -.13877170E+04  d E =-.138772E+04
   5 F= -.13877269E+04 E0= -.13877269E+04  d E =-.138773E+04
   6 F= -.13877297E+04 E0= -.13877297E+04  d E =-.138773E+04
   7 F= -.13877329E+04 E0= -.13877329E+04  d E =-.138773E+04
   1 F= -.13877340E+04 E0= -.13877340E+04  d E =-.117722E-11
   1 F= -.13877154E+04 E0= -.13877154E+04  d E =-.147814E-12
   1 F= -.13877345E+04 E0= -.13877345E+04  d E =-.306116E-12

       N       E                     dE             d eps       ncg     rms          rms(c)
...
DAV:   9    -0.138773757568E+04    0.23800E-02   -0.29174E-02   932   0.342E-01    0.505E-01
DAV:  10    -0.138773569797E+04    0.18777E-02   -0.75853E-03   880   0.134E-01    0.357E-01
DAV:  11    -0.138773435279E+04    0.13452E-02   -0.60836E-03  1048   0.122E-01    0.214E-01
DAV:  12    -0.138773431109E+04    0.41701E-04   -0.62624E-03   960   0.154E-01    0.122E-01
DAV:  13    -0.138773445846E+04   -0.14737E-03   -0.36388E-03   892   0.998E-02    0.880E-02
DAV:  14    -0.138773450231E+04   -0.43851E-04   -0.27353E-04   408   0.379E-02
   1 F= -.13877345E+04 E0= -.13877345E+04  d E =-.306116E-12

  free  energy   TOTEN  =     -1387.73450231 eV
  energy  without entropy=    -1387.73450231  energy(sigma->0) =    -1387.73450231
```

It has 2 electrons more than the nominal charges would give. It started from the perfect crystal's positions, slightly shaken. In 11 steps F fell by 0.71 eV, E0 ended at −1387.7345 eV, and the largest force ended at 0.031 eV/Å. Its electrons are even in number, and this run had no unpaired spins. The relaxation and the second sampling of k took 57 min of wall time on 16 CPU cores.

Its atoms are Ti 1 to 12, Br 13 to 83, Sn 84 to 87 and Pb 88 to 89. These are the relaxed atoms nearest to the defect, and any others that moved far.

| Atom | From the defect (Å) | Offset x, y, z (Å) | Moved (Å) |
|---|---|---|---|
| Pb89 | 2.03 | 1.25 1.59 0.05 | 0.55 |
| Br71 | 3.70 | −2.48 2.09 1.79 | 0.26 |
| Br62 | 3.75 | −2.57 −1.86 1.99 | 0.03 |
| Br60 | 3.78 | −2.62 −1.85 −2.00 | 0.01 |
| Br59 | 3.82 | 0.10 −3.82 0.06 | 0.04 |
| Br52 | 3.84 | 2.77 −1.86 1.89 | 0.14 |
| Br57 | 3.93 | 0.13 0.01 −3.93 | 0.08 |
| Br79 | 3.94 | 2.80 −1.88 −2.04 | 0.06 |
| Br70 | 4.02 | 0.12 0.21 4.01 | 0.04 |
| Br65 | 4.02 | −2.69 2.14 −2.09 | 0.05 |
| Br68 | 4.02 | −0.03 4.02 0.02 | 0.17 |
| Br81 | 4.15 | 2.96 2.08 −2.04 | 0.08 |
| Br56 | 4.26 | 3.02 2.21 2.03 | 0.14 |
| Sn87 | 4.43 | −3.98 0.15 1.94 | 0.07 |

VASP's levels round the last filled one were these, in eV.

```
 k-point     1 :       0.2300    0.2700    0.3330
  band No.  band energies     occupation
    346      -0.3238      2.00000
    347      -0.2567      2.00000
    348      -0.1400      2.00000
    349      -0.0486      2.00000
    350      -0.0299      2.00000
    351       0.1764      2.00000
    352       0.4915      0.00000
    353       1.4612      0.00000
    354       1.4809      0.00000
    355       1.5020      0.00000
    356       1.5224      0.00000
    357       1.5351      0.00000
```

The mean potential at the atoms differs from the perfect cell's so that +0.037 eV is added to each, and the perfect cell's highest filled level, −1.221 eV, is taken away. The shares are from VASP's projections on the atoms.

| Band | Level (eV) | Filling | Atoms spanned | Largest shares |
|---|---|---|---|---|
| 346 | 0.93 | 1.00 | 3.7 | Br68 41%, Br81 26%, Br56 19% |
| 347 | 1.00 | 1.00 | 4.1 | Br81 30%, Br56 29%, Br68 26% |
| 348 | 1.12 | 1.00 | 2.4 | Br81 48%, Br68 42% |
| 349 | 1.21 | 1.00 | 2.4 | Br56 49%, Br81 42% |
| 350 | 1.23 | 1.00 | 2.3 | Br56 53%, Br68 38% |
| 351 | 1.43 | 1.00 | 4.4 | Br68 26%, Br81 26%, Br56 25% |
| 352 | 1.75 | 0.00 | 5.3 | Pb88 27%, Br27 17%, Br33 17% |

VASP's potentials at the atoms were these, in eV.

```
       1 -62.7914       2 -62.7840       3 -62.4698       4 -62.7077       5 -62.6602
       6 -62.7568       7 -62.4960       8 -62.4316       9 -62.6688      10 -62.6804
      11 -62.5290      12 -62.6321      13 -70.0834      14 -70.1504      15 -69.9698
      16 -70.0558      17 -69.9553      18 -70.0929      19 -69.8487      20 -70.0784
      21 -69.9932      22 -70.0611      23 -70.0353      24 -69.8473      25 -69.9571
      26 -69.8701      27 -70.0882      28 -70.0815      29 -70.0394      30 -69.7796
      31 -70.1331      32 -70.0602      33 -70.0851      34 -69.9650      35 -70.0791
      36 -69.8706      37 -70.1656      38 -69.9790      39 -70.0702      40 -69.8201
      41 -69.7646      42 -69.8949      43 -70.0245      44 -70.0041      45 -69.7458
      46 -70.0874      47 -69.9928      48 -69.9739      49 -69.8122      50 -69.8004
      51 -69.9734      52 -69.9237      53 -69.7142      54 -69.7741      55 -69.9115
      56 -67.8558      57 -69.9658      58 -69.6766      59 -69.9546      60 -70.1325
      61 -69.7769      62 -70.0145      63 -69.8099      64 -69.9349      65 -69.9214
      66 -69.8572      67 -69.7611      68 -67.9182      69 -69.9913      70 -69.7868
      71 -70.0491      72 -69.8132      73 -69.7960      74 -69.6769      75 -69.9172
      76 -70.0817      77 -70.0492      78 -69.8055      79 -69.9462      80 -70.0702
      81 -67.9063      82 -69.7513      83 -69.8209      84-112.9392      85-112.9539
      86-113.2676      87-113.1306      88-103.8405      89-101.6279
```

The point-charge model gives +0.324 eV for the images. Beyond 6.55 Å the 64 far atoms' potentials differ from the model's by +0.020 V, with a scatter of 0.134 V. So E_corr = 0.324 − (−1)(0.020) = +0.344 eV.

E_defect − E_perfect = −1387.7345 − (−1401.6158) = 13.881 eV.

With the second sampling of k the same atoms gave this.

```
   1 F= -.13877327E+04 E0= -.13877327E+04  d E =-.152441E-14
```

There the difference is −1387.7327 − (−1401.6177) = 13.885 eV. The error bar is √(0.004² + 0.134² + 0.002²), which is rounded to 0.14 eV.

Against the pure elements, with E_F = 0, E_f = 13.881 + (0.344) + (−13.062) + (−1)(−1.643) = 2.81 ± 0.14 eV. It becomes 2.81 + (0.02) = 2.83 eV when fixed by the rival phases.

##### Its transition levels

Its lowest states cross where E_F = (0.84 − (−0.10))/1 = 0.94 eV, from +1 to 0 and E_F = (2.81 − (0.84))/1 = 1.97 eV, from 0 to −1.

#### The Br interstitial, from void 7

##### Charge +1

VASP printed this energy after each step of the relaxation, in eV, and then these last iterations.

```
   1 F= -.14114582E+04 E0= -.14114582E+04  d E =-.193794E-08  mag=     2.0000
   1 F= -.14123108E+04 E0= -.14123108E+04  d E =-.141231E+04  mag=     1.9936
   2 F= -.14123765E+04 E0= -.14123765E+04  d E =-.141238E+04  mag=     2.0063
   3 F= -.14124436E+04 E0= -.14124436E+04  d E =-.141244E+04  mag=     1.9951
   4 F= -.14124689E+04 E0= -.14124689E+04  d E =-.141247E+04  mag=     2.0036
   5 F= -.14124914E+04 E0= -.14124914E+04  d E =-.141249E+04  mag=     1.9998
   6 F= -.14125061E+04 E0= -.14125061E+04  d E =-.141251E+04  mag=     2.0002
   7 F= -.14125108E+04 E0= -.14125108E+04  d E =-.141251E+04  mag=     1.9997
   8 F= -.14125138E+04 E0= -.14125138E+04  d E =-.141251E+04  mag=     2.0005
   9 F= -.14125162E+04 E0= -.14125162E+04  d E =-.141252E+04  mag=     1.9990
  10 F= -.14125179E+04 E0= -.14125179E+04  d E =-.141252E+04  mag=     2.0004
  11 F= -.14125186E+04 E0= -.14125186E+04  d E =-.141252E+04  mag=     2.0006
  12 F= -.14125198E+04 E0= -.14125198E+04  d E =-.141252E+04  mag=     1.9995
   1 F= -.14125214E+04 E0= -.14125214E+04  d E =-.179820E-29  mag=     2.0000

       N       E                     dE             d eps       ncg     rms          rms(c)
...
DAV:   4    -0.141253147567E+04    0.43528E-02   -0.12645E-01  2004   0.773E-01    0.648E-01
DAV:   5    -0.141252704937E+04    0.44263E-02   -0.27904E-02  2000   0.379E-01    0.337E-01
DAV:   6    -0.141252437416E+04    0.26752E-02   -0.52818E-03  1908   0.208E-01    0.196E-01
DAV:   7    -0.141252216992E+04    0.22042E-02   -0.34809E-03  1936   0.178E-01    0.842E-02
DAV:   8    -0.141252160507E+04    0.56485E-03   -0.42664E-03  1788   0.120E-01    0.121E-01
DAV:   9    -0.141252143304E+04    0.17203E-03   -0.11724E-03  1400   0.584E-02
   1 F= -.14125214E+04 E0= -.14125214E+04  d E =-.179820E-29  mag=     2.0000

  free  energy   TOTEN  =     -1412.52143304 eV
  energy  without entropy=    -1412.52143304  energy(sigma->0) =    -1412.52143304
```

It has 2 holes more than the nominal charges would give. It started from PET-MAD's structure, with the bonds round one or two ions bent to hold the extra charge, slightly shaken. In 14 steps F fell by 1.06 eV, E0 ended at −1412.5214 eV, and the largest force ended at 0.039 eV/Å. The cell's moment is 2.00 μB. The relaxation and the second sampling of k took 72 min of wall time on 16 CPU cores.

Its atoms are Ti 1 to 12, Br 13 to 85, Sn 86 to 89 and Pb 90 to 91. These are the relaxed atoms nearest to the defect, and any others that moved far or hold much spin, with the moments that VASP found in their spheres.

| Atom | From the defect (Å) | Offset x, y, z (Å) | Moved (Å) | Moment (μB) |
|---|---|---|---|---|
| Br85 (the defect's) | 0.00 | 0.00 0.00 0.00 |  | 0.64 |
| Ti1 | 2.67 | 1.75 −2.01 0.04 | 0.22 | −0.04 |
| Br35 | 3.01 | 0.42 −2.25 −1.95 | 0.30 | 0.26 |
| Br39 | 3.05 | 0.17 1.94 −2.35 | 0.45 | 0.15 |
| Br47 | 3.08 | 0.13 2.09 2.25 | 0.26 | 0.12 |
| Br77 | 3.09 | 0.50 −2.24 2.08 | 0.33 | 0.21 |
| Br38 | 3.35 | −3.33 −0.29 0.11 | 0.78 | 0.01 |
| Br18 | 3.46 | 3.43 −0.41 0.04 | 0.52 | 0.01 |
| Br48 | 4.32 | −2.59 3.46 0.05 | 0.27 | 0.00 |
| Br32 | 4.57 | 2.81 3.61 −0.08 | 0.22 | 0.01 |
| Br46 | 4.60 | −2.52 −0.08 3.85 | 0.06 | 0.00 |
| Br36 | 4.60 | −2.64 −0.15 −3.77 | 0.14 | 0.00 |
| Ti2 | 4.61 | 1.59 3.82 −2.03 | 0.13 | 0.01 |
| Ti5 | 4.63 | −4.26 1.82 0.05 | 0.30 | 0.00 |
| Br25 | 6.23 | −5.57 1.99 1.95 | 0.30 | 0.00 |

These pairs are much closer than any of their kind in the perfect crystal: Br–Br at 3.01 Å, Br–Br at 3.05 Å, Br–Br at 3.08 Å and Br–Br at 3.09 Å.

VASP's levels round the last filled one were these, in eV.

```
 spin component 1
 k-point     1 :       0.2300    0.2700    0.3330
  band No.  band energies     occupation
    353      -1.1202      1.00000
    354      -1.1023      1.00000
    355      -1.0922      1.00000
    356      -1.0857      1.00000
    357      -1.0481      1.00000
    358      -1.0385      1.00000
    359       0.7028      0.00000
    360       0.9457      0.00000
    361       1.2126      0.00000
    362       1.2632      0.00000
    363       1.5237      0.00000
    364       1.5428      0.00000
 spin component 2
 k-point     1 :       0.2300    0.2700    0.3330
  band No.  band energies     occupation
    351      -1.1194      1.00000
    352      -1.1002      1.00000
    353      -1.0905      1.00000
    354      -1.0810      1.00000
    355      -1.0473      1.00000
    356      -1.0265      1.00000
    357      -0.7049      0.00000
    358      -0.5437      0.00000
    359       0.7077      0.00000
    360       0.9462      0.00000
    361       1.2269      0.00000
    362       1.2603      0.00000
```

The mean potential at the atoms differs from the perfect cell's so that −0.055 eV is added to each, and the perfect cell's highest filled level, −1.221 eV, is taken away. The shares are from VASP's projections on the atoms.

| Spin | Band | Level (eV) | Filling | Atoms spanned | Largest shares |
|---|---|---|---|---|---|
| up | 357 | 0.12 | 1.00 | 21.5 | Br56 12%, Br79 11%, Br24 6% |
| up | 358 | 0.13 | 1.00 | 30.5 | Br49 6%, Br24 6%, Br38 6% |
| up | 359 | 1.87 | 0.00 | 5.3 | Pb90 27%, Br27 18%, Br33 17% |
| down | 355 | 0.12 | 1.00 | 17.4 | Br56 14%, Br79 14%, Br24 8% |
| down | 356 | 0.14 | 1.00 | 26.6 | Br38 11%, Br49 8%, Br21 5% |
| down | 357 | 0.46 | 0.00 | 5.5 | Br85 34%, Br77 19%, Br39 12% |
| down | 358 | 0.62 | 0.00 | 4.2 | Br85 42%, Br35 20%, Br47 10% |

VASP's potentials at the atoms were these, in eV.

```
       1 -63.0408       2 -62.7641       3 -62.3023       4 -62.3668       5 -62.3759
       6 -62.4727       7 -62.2869       8 -62.2669       9 -62.6999      10 -62.3981
      11 -62.3681      12 -62.3697      13 -69.7638      14 -69.8663      15 -69.6155
      16 -69.7857      17 -69.9343      18 -70.0941      19 -69.6457      20 -69.8325
      21 -69.6408      22 -70.0118      23 -69.7269      24 -69.6067      25 -69.6569
      26 -69.7183      27 -69.8479      28 -70.1014      29 -69.7655      30 -69.5515
      31 -69.8661      32 -70.0607      33 -69.8798      34 -69.6597      35 -70.6377
      36 -69.7173      37 -69.8640      38 -69.7772      39 -70.4676      40 -69.5911
      41 -69.5478      42 -69.6423      43 -69.7656      44 -69.6395      45 -69.5373
      46 -69.8380      47 -70.3636      48 -69.7064      49 -69.6838      50 -69.6208
      51 -69.6942      52 -69.6257      53 -69.5596      54 -69.5584      55 -69.6642
      56 -69.6069      57 -69.6948      58 -69.5267      59 -69.6600      60 -69.9490
      61 -69.6373      62 -69.7678      63 -69.6197      64 -69.5468      65 -69.6350
      66 -69.9980      67 -69.6283      68 -69.5402      69 -69.6237      70 -69.6437
      71 -69.5441      72 -69.7444      73 -69.6535      74 -69.6238      75 -69.5295
      76 -69.9525      77 -70.5407      78 -69.7549      79 -69.6676      80 -69.6503
      81 -69.9935      82 -69.6199      83 -69.5783      84 -69.6065      85 -71.2874
      86-112.7262      87-112.7933      88-112.9595      89-112.8532      90-103.5821
      91-103.3650
```

The point-charge model gives +0.324 eV for the images. Beyond 6.55 Å the 46 far atoms' potentials differ from the model's by −0.034 V, with a scatter of 0.039 V. So E_corr = 0.324 − (+1)(−0.034) = +0.358 eV.

E_defect − E_perfect = −1412.5214 − (−1401.6158) = −10.906 eV.

With the second sampling of k the same atoms gave this.

```
   1 F= -.14125247E+04 E0= -.14125247E+04  d E =-.719732E-22  mag=     2.0002
```

There the difference is −1412.5247 − (−1401.6177) = −10.907 eV. The error bar is √(0.001² + 0.039² + 0.002²), which is rounded to 0.04 eV.

Against the pure elements, with E_F = 0, E_f = −10.906 + (0.358) − (−13.062) + (+1)(−1.643) = 0.87 ± 0.04 eV. It becomes 0.87 − (0.02) = 0.85 eV when fixed by the rival phases.

##### Charge 0

VASP printed this energy after each step of the relaxation, in eV, and then these last iterations.

```
   1 F= -.14127560E+04 E0= -.14127560E+04  d E =-.750230E-08  mag=     1.0000
   1 F= -.14130631E+04 E0= -.14130631E+04  d E =-.141306E+04  mag=     1.0000
   2 F= -.14131936E+04 E0= -.14131936E+04  d E =-.141319E+04  mag=     1.0000
   3 F= -.14132637E+04 E0= -.14132637E+04  d E =-.141326E+04  mag=     1.0000
   4 F= -.14132956E+04 E0= -.14132956E+04  d E =-.141330E+04  mag=     1.0000
   5 F= -.14133222E+04 E0= -.14133222E+04  d E =-.141332E+04  mag=     1.0000
   6 F= -.14133457E+04 E0= -.14133457E+04  d E =-.141335E+04  mag=     1.0000
   7 F= -.14133683E+04 E0= -.14133683E+04  d E =-.141337E+04  mag=     1.0000
   8 F= -.14133925E+04 E0= -.14133925E+04  d E =-.141339E+04  mag=     1.0000
   9 F= -.14134091E+04 E0= -.14134091E+04  d E =-.141341E+04  mag=     1.0000
  10 F= -.14134298E+04 E0= -.14134298E+04  d E =-.141343E+04  mag=     1.0000
  11 F= -.14134457E+04 E0= -.14134457E+04  d E =-.141345E+04  mag=     1.0000
  12 F= -.14134555E+04 E0= -.14134555E+04  d E =-.141346E+04  mag=     1.0000
  13 F= -.14134523E+04 E0= -.14134523E+04  d E =-.141345E+04  mag=     1.0000
  14 F= -.14134693E+04 E0= -.14134693E+04  d E =-.141347E+04  mag=     1.0000
  15 F= -.14134721E+04 E0= -.14134721E+04  d E =-.141347E+04  mag=     1.0000
  16 F= -.14134773E+04 E0= -.14134773E+04  d E =-.141348E+04  mag=     1.0000
  17 F= -.14134802E+04 E0= -.14134802E+04  d E =-.141348E+04  mag=     1.0000
  18 F= -.14134832E+04 E0= -.14134832E+04  d E =-.141348E+04  mag=     1.0000
  19 F= -.14134844E+04 E0= -.14134844E+04  d E =-.141348E+04  mag=     1.0000
  20 F= -.14134877E+04 E0= -.14134877E+04  d E =-.141349E+04  mag=     1.0000
  21 F= -.14134898E+04 E0= -.14134898E+04  d E =-.141349E+04  mag=     1.0000
   1 F= -.14134927E+04 E0= -.14134927E+04  d E =-.121261E-14  mag=     1.0000

       N       E                     dE             d eps       ncg     rms          rms(c)
...
DAV:   8    -0.141349529493E+04    0.73856E-03   -0.53568E-03  1896   0.151E-01    0.183E-01
DAV:   9    -0.141349464065E+04    0.65428E-03   -0.19214E-03  1704   0.765E-02    0.110E-01
DAV:  10    -0.141349364581E+04    0.99483E-03   -0.90357E-04  1312   0.109E-01    0.583E-02
DAV:  11    -0.141349286627E+04    0.77954E-03   -0.28281E-03  1760   0.136E-01    0.813E-02
DAV:  12    -0.141349285474E+04    0.11528E-04   -0.26463E-03  1648   0.831E-02    0.836E-02
DAV:  13    -0.141349268676E+04    0.16798E-03   -0.37564E-04   840   0.485E-02
   1 F= -.14134927E+04 E0= -.14134927E+04  d E =-.121261E-14  mag=     1.0000

  free  energy   TOTEN  =     -1413.49268676 eV
  energy  without entropy=    -1413.49268676  energy(sigma->0) =    -1413.49268676
```

It has 1 hole more than the nominal charges would give. It started from PET-MAD's structure, with the bonds round one or two ions bent to hold the extra charge, slightly shaken. In 23 steps F fell by 0.74 eV, E0 ended at −1413.4927 eV, and the largest force ended at 0.040 eV/Å. The cell's moment is 1.00 μB. The relaxation and the second sampling of k took 74 min of wall time on 16 CPU cores.

Its atoms are Ti 1 to 12, Br 13 to 85, Sn 86 to 89 and Pb 90 to 91. These are the relaxed atoms nearest to the defect, and any others that moved far or hold much spin, with the moments that VASP found in their spheres.

| Atom | From the defect (Å) | Offset x, y, z (Å) | Moved (Å) | Moment (μB) |
|---|---|---|---|---|
| Br85 (the defect's) | 0.00 | 0.00 0.00 0.00 |  | 0.32 |
| Ti1 | 2.54 | 1.49 −1.56 −1.33 | 0.03 | 0.00 |
| Br77 | 2.77 | 0.22 −2.71 0.50 | 1.19 | 0.35 |
| Br47 | 3.19 | 0.18 3.06 0.87 | 0.65 | 0.03 |
| Br38 | 3.41 | −3.03 0.35 −1.52 | 0.44 | 0.00 |
| Br18 | 3.45 | 3.08 0.18 −1.54 | 0.32 | 0.00 |
| Br46 | 3.58 | −2.56 0.41 2.47 | 0.07 | 0.00 |
| Br35 | 3.68 | 0.25 −1.63 −3.29 | 0.19 | 0.00 |
| Br66 | 3.75 | 2.79 0.67 2.42 | 0.22 | 0.00 |
| Br39 | 3.96 | 0.20 2.38 −3.16 | 0.16 | 0.00 |
| Ti9 | 4.08 | 1.56 2.63 2.69 | 0.25 | 0.01 |
| Br43 | 4.72 | 0.17 −1.56 4.45 | 0.15 | 0.00 |
| Br70 | 4.73 | −2.83 −3.57 −1.29 | 0.15 | 0.00 |
| Br28 | 4.74 | 2.92 −3.44 −1.45 | 0.16 | 0.01 |
| Br31 | 5.97 | 0.15 −5.92 0.74 | 0.40 | 0.06 |
| Br76 | 6.04 | 2.99 4.46 2.78 | 0.30 | 0.00 |

These pairs are much closer than any of their kind in the perfect crystal: Br–Br at 2.77 Å.

VASP's levels round the last filled one were these, in eV.

```
 spin component 1
 k-point     1 :       0.2300    0.2700    0.3330
  band No.  band energies     occupation
    353      -1.1728      1.00000
    354      -1.1461      1.00000
    355      -1.1243      1.00000
    356      -1.0147      1.00000
    357      -0.8876      1.00000
    358      -0.2930      1.00000
    359       0.7928      0.00000
    360       0.8066      0.00000
    361       1.7279      0.00000
    362       1.7602      0.00000
    363       1.7754      0.00000
    364       1.7787      0.00000
 spin component 2
 k-point     1 :       0.2300    0.2700    0.3330
  band No.  band energies     occupation
    352      -1.1799      1.00000
    353      -1.1648      1.00000
    354      -1.1415      1.00000
    355      -1.1122      1.00000
    356      -0.9650      1.00000
    357      -0.7981      1.00000
    358       0.6523      0.00000
    359       0.7946      0.00000
    360       0.8192      0.00000
    361       1.7318      0.00000
    362       1.7708      0.00000
    363       1.7791      0.00000
```

The mean potential at the atoms differs from the perfect cell's so that −0.067 eV is added to each, and the perfect cell's highest filled level, −1.221 eV, is taken away. The shares are from VASP's projections on the atoms.

| Spin | Band | Level (eV) | Filling | Atoms spanned | Largest shares |
|---|---|---|---|---|---|
| up | 356 | 0.14 | 1.00 | 10.8 | Br28 21%, Br85 15%, Br18 9% |
| up | 357 | 0.27 | 1.00 | 7.4 | Br85 23%, Br18 21%, Br28 12% |
| up | 358 | 0.86 | 1.00 | 3.7 | Br77 36%, Br85 34%, Br31 11% |
| up | 359 | 1.95 | 0.00 | 9 | Pb91 19%, Br63 12%, Br56 12% |
| down | 356 | 0.19 | 1.00 | 7.6 | Br28 28%, Br18 15%, Br85 12% |
| down | 357 | 0.36 | 1.00 | 6.2 | Br85 32%, Br77 15%, Br18 14% |
| down | 358 | 1.81 | 0.00 | 3.7 | Br77 38%, Br85 34%, Br31 6% |

E_defect − E_perfect = −1413.4927 − (−1401.6158) = −11.877 eV.

With the second sampling of k the same atoms gave this.

```
   1 F= -.14134989E+04 E0= -.14134989E+04  d E =-.304630E-17  mag=     1.0000
```

There the difference is −1413.4989 − (−1401.6177) = −11.881 eV. The error bar is √(0.004² + 0.002²), which is rounded to 0.01 eV.

Against the pure elements, with E_F = 0, E_f = −11.877 − (−13.062) = 1.18 ± 0.01 eV. It becomes 1.18 − (0.02) = 1.17 eV when fixed by the rival phases.

Another start, from the atoms of charge −1, ended at nearly the same energy, in 85 min of wall time on 16 CPU cores.

```
1 F= -.14134748E+04 E0= -.14134748E+04  d E =-.385221E-37  mag=     1.0000
```

##### Charge −1

VASP printed this energy after each step of the relaxation, in eV, and then these last iterations.

```
   1 F= -.14129043E+04 E0= -.14129043E+04  d E =-.130344E-14
   1 F= -.14130166E+04 E0= -.14130166E+04  d E =-.141302E+04
   2 F= -.14131040E+04 E0= -.14131040E+04  d E =-.141310E+04
   3 F= -.14131313E+04 E0= -.14131313E+04  d E =-.141313E+04
   4 F= -.14131482E+04 E0= -.14131482E+04  d E =-.141315E+04
   5 F= -.14131557E+04 E0= -.14131557E+04  d E =-.141316E+04
   6 F= -.14131616E+04 E0= -.14131616E+04  d E =-.141316E+04
   7 F= -.14131665E+04 E0= -.14131665E+04  d E =-.141317E+04
   8 F= -.14131691E+04 E0= -.14131691E+04  d E =-.141317E+04
   9 F= -.14131704E+04 E0= -.14131704E+04  d E =-.141317E+04
  10 F= -.14131715E+04 E0= -.14131715E+04  d E =-.141317E+04
  11 F= -.14131728E+04 E0= -.14131728E+04  d E =-.141317E+04
   1 F= -.14131736E+04 E0= -.14131736E+04  d E =-.202123E-44
   1 F= -.14130128E+04 E0= -.14130128E+04  d E =-.842127E-14
   1 F= -.14131733E+04 E0= -.14131733E+04  d E =-.181175E-26

       N       E                     dE             d eps       ncg     rms          rms(c)
...
DAV:  12    -0.141317473013E+04    0.38571E-02   -0.12941E-01   984   0.665E-01    0.565E-01
DAV:  13    -0.141317437642E+04    0.35372E-03   -0.44160E-02   944   0.367E-01    0.377E-01
DAV:  14    -0.141317379504E+04    0.58138E-03   -0.44309E-03   968   0.116E-01    0.273E-01
DAV:  15    -0.141317336747E+04    0.42757E-03   -0.29523E-03   944   0.107E-01    0.133E-01
DAV:  16    -0.141317335183E+04    0.15638E-04   -0.26826E-03   920   0.944E-02    0.838E-02
DAV:  17    -0.141317331508E+04    0.36749E-04   -0.23832E-04   432   0.391E-02
   1 F= -.14131733E+04 E0= -.14131733E+04  d E =-.181175E-26

  free  energy   TOTEN  =     -1413.17331508 eV
  energy  without entropy=    -1413.17331508  energy(sigma->0) =    -1413.17331508
```

At this charge every ion could keep its nominal one. It started from PET-MAD's structure, slightly shaken. In 15 steps F fell by 0.27 eV, E0 ended at −1413.1733 eV, and the largest force ended at 0.053 eV/Å. Its electrons are even in number, and this run had no unpaired spins. The relaxation and the second sampling of k took 43 min of wall time on 16 CPU cores.

Its atoms are Ti 1 to 12, Br 13 to 85, Sn 86 to 89 and Pb 90 to 91. These are the relaxed atoms nearest to the defect, and any others that moved far.

| Atom | From the defect (Å) | Offset x, y, z (Å) | Moved (Å) |
|---|---|---|---|
| Br85 (the defect's) | 0.00 | 0.00 0.00 0.00 |  |
| Ti1 | 2.43 | 1.06 −2.19 −0.03 | 0.26 |
| Br47 | 3.26 | −0.30 2.08 2.49 | 0.68 |
| Br18 | 3.27 | 3.14 −0.90 −0.23 | 0.69 |
| Br39 | 3.31 | −0.32 1.95 −2.66 | 0.77 |
| Br38 | 3.38 | −3.33 −0.55 −0.04 | 0.44 |
| Br77 | 3.39 | −0.11 −2.73 2.01 | 0.39 |
| Br35 | 3.42 | −0.16 −2.78 −1.98 | 0.42 |
| Br32 | 4.01 | 2.31 3.27 −0.24 | 0.37 |
| Br48 | 4.35 | −2.93 3.22 −0.05 | 0.24 |
| Ti2 | 4.44 | 1.16 3.66 −2.23 | 0.28 |
| Br66 | 4.46 | 2.41 −0.23 3.74 | 0.21 |
| Br20 | 4.58 | 2.57 −0.44 −3.77 | 0.19 |
| Ti9 | 4.66 | 1.22 1.72 4.16 | 0.29 |
| Br17 | 6.35 | −0.01 1.61 6.14 | 0.34 |

VASP's levels round the last filled one were these, in eV.

```
 k-point     1 :       0.2300    0.2700    0.3330
  band No.  band energies     occupation
    353      -0.7028      2.00000
    354      -0.3462      2.00000
    355      -0.3112      2.00000
    356      -0.2249      2.00000
    357       0.0647      2.00000
    358       0.2470      2.00000
    359       0.6416      0.00000
    360       0.8452      0.00000
    361       1.6046      0.00000
    362       1.6311      0.00000
    363       1.6548      0.00000
    364       1.6838      0.00000
```

The mean potential at the atoms differs from the perfect cell's so that −0.073 eV is added to each, and the perfect cell's highest filled level, −1.221 eV, is taken away. The shares are from VASP's projections on the atoms.

| Band | Level (eV) | Filling | Atoms spanned | Largest shares |
|---|---|---|---|---|
| 353 | 0.45 | 1.00 | 4.6 | Br77 29%, Br18 26%, Br35 25% |
| 354 | 0.80 | 1.00 | 3.1 | Br28 54%, Br77 11%, Br18 10% |
| 355 | 0.84 | 1.00 | 3.3 | Br28 52%, Br85 16%, Br18 8% |
| 356 | 0.92 | 1.00 | 6.8 | Br85 22%, Br35 17%, Br77 16% |
| 357 | 1.21 | 1.00 | 3.8 | Br85 46%, Br35 17%, Br77 14% |
| 358 | 1.40 | 1.00 | 3.7 | Br85 36%, Br18 35%, Br28 9% |
| 359 | 1.79 | 0.00 | 5.4 | Pb91 27%, Br63 17%, Br69 17% |

VASP's potentials at the atoms were these, in eV.

```
       1 -61.8520       2 -62.2824       3 -62.6066       4 -62.4808       5 -62.3510
       6 -62.4008       7 -62.6426       8 -62.6290       9 -62.3328      10 -62.4165
      11 -62.5247      12 -62.6054      13 -69.6897      14 -69.6826      15 -69.8023
      16 -69.6526      17 -69.6529      18 -68.5848      19 -69.7870      20 -69.7351
      21 -69.7974      22 -69.6268      23 -69.7477      24 -69.9803      25 -69.7019
      26 -69.9115      27 -69.6466      28 -68.3258      29 -69.6717      30 -69.8849
      31 -69.6970      32 -69.5867      33 -69.6584      34 -69.7370      35 -68.7679
      36 -69.8983      37 -69.7553      38 -69.6999      39 -69.6630      40 -69.9110
      41 -69.9423      42 -69.9078      43 -69.7198      44 -69.7552      45 -69.9258
      46 -69.7083      47 -69.7505      48 -69.6336      49 -69.9359      50 -69.9808
      51 -69.7043      52 -69.9171      53 -69.8965      54 -69.9531      55 -69.7160
      56 -69.9312      57 -69.7152      58 -69.9161      59 -69.8952      60 -69.7089
      61 -69.7869      62 -69.7899      63 -69.9413      64 -69.9401      65 -69.8998
      66 -69.6229      67 -69.9718      68 -69.9217      69 -69.9393      70 -69.7560
      71 -69.9361      72 -69.7638      73 -70.0022      74 -69.8328      75 -69.9235
      76 -69.7242      77 -68.7121      78 -69.7407      79 -69.9274      80 -69.7448
      81 -69.6072      82 -69.9360      83 -69.9314      84 -69.8222      85 -68.3216
      86-113.0980      87-113.0383      88-112.8323      89-112.8031      90-103.4382
      91-103.6904
```

The point-charge model gives +0.324 eV for the images. Beyond 6.55 Å the 52 far atoms' potentials differ from the model's by −0.088 V, with a scatter of 0.054 V. So E_corr = 0.324 − (−1)(−0.088) = +0.236 eV.

E_defect − E_perfect = −1413.1733 − (−1401.6158) = −11.558 eV.

With the second sampling of k the same atoms gave this.

```
   1 F= -.14131701E+04 E0= -.14131701E+04  d E =-.621962E-14
```

There the difference is −1413.1701 − (−1401.6177) = −11.552 eV. The error bar is √(0.005² + 0.054² + 0.001²), which is rounded to 0.06 eV.

Against the pure elements, with E_F = 0, E_f = −11.558 + (0.236) − (−13.062) + (−1)(−1.643) = 3.38 ± 0.06 eV. It becomes 3.38 − (0.02) = 3.36 eV when fixed by the rival phases.

Another start, from the atoms of charge 0, ended at nearly the same energy, in 66 min of wall time on 16 CPU cores.

```
1 F= -.14131577E+04 E0= -.14131577E+04  d E =-.771489E-24
```

##### Its transition levels

Its lowest states cross where E_F = (1.18 − (0.87))/1 = 0.31 eV, from +1 to 0 and E_F = (3.38 − (1.18))/1 = 2.20 eV, from 0 to −1.

### Self-trapping

A carrier can trap itself in the perfect crystal, if the ions' relaxation pays for its confinement. To test that, it's added to the perfect supercell and started on one ion of the kind that makes up its band's edge, which needn't be the best site.

#### An added hole

VASP printed this energy after each step of the relaxation, in eV, and then these last iterations.

```
   1 F= -.14000196E+04 E0= -.14000150E+04  d E =-.924933E-02  mag=     0.9327
   1 F= -.14003137E+04 E0= -.14003063E+04  d E =-.140031E+04  mag=    -0.7079
   2 F= -.14003626E+04 E0= -.14003558E+04  d E =-.140036E+04  mag=    -0.8437
   3 F= -.14003860E+04 E0= -.14003792E+04  d E =-.140039E+04  mag=    -0.7949
   4 F= -.14003924E+04 E0= -.14003855E+04  d E =-.140039E+04  mag=    -0.8192
   5 F= -.14003996E+04 E0= -.14003928E+04  d E =-.140040E+04  mag=    -0.8273
   6 F= -.14004012E+04 E0= -.14003944E+04  d E =-.140040E+04  mag=    -0.8302
   7 F= -.14004024E+04 E0= -.14003956E+04  d E =-.140040E+04  mag=    -0.8227
   1 F= -.14004027E+04 E0= -.14003958E+04  d E =-.137364E-01  mag=    -0.8122

       N       E                     dE             d eps       ncg     rms          rms(c)
DAV:   1    -0.140048011488E+04   -0.14005E+04   -0.19428E+00  1512   0.280E+00    0.289E+00
DAV:   2    -0.140042520341E+04    0.54911E-01   -0.27951E-01  1536   0.122E+00    0.106E+00
DAV:   3    -0.140040256935E+04    0.22634E-01   -0.83710E-02  1632   0.583E-01    0.384E-01
DAV:   4    -0.140040282980E+04   -0.26045E-03   -0.36735E-02  1736   0.287E-01    0.271E-01
DAV:   5    -0.140040287828E+04   -0.48481E-04   -0.49295E-03  1896   0.122E-01    0.180E-01
DAV:   6    -0.140040270267E+04    0.17561E-03   -0.85281E-04  1128   0.575E-02
   1 F= -.14004027E+04 E0= -.14003958E+04  d E =-.137364E-01  mag=    -0.8122

  free  energy   TOTEN  =     -1400.40270267 eV
  energy  without entropy=    -1400.38896631  energy(sigma->0) =    -1400.39583449
```

It started from the perfect crystal's positions, with the bonds round one or two ions bent to hold the extra charge, slightly shaken. In 9 steps F fell by 0.38 eV, E0 ended at −1400.3958 eV, and the largest force ended at 0.041 eV/Å. The cell's moment is −0.81 μB. The relaxation and the second sampling of k took 87 min of wall time on 16 CPU cores.

Its atoms are Ti 1 to 12, Br 13 to 84, Sn 85 to 88 and Pb 89 to 90. None ended more than 0.04 Å from its place in the perfect crystal.

VASP's levels round the last filled one were these, in eV.

```
 spin component 1
 k-point     1 :       0.2300    0.2700    0.3330
  band No.  band energies     occupation
    348      -1.2956      1.00000
    349      -1.2939      1.00000
    350      -1.2846      0.99998
    351      -1.2706      0.99911
    352      -1.2661      0.99749
    353      -1.2314      0.63657
    354      -1.2250      0.45979
    355       0.6893      0.00000
    356       0.7027      0.00000
    357       1.6625      0.00000
    358       1.7047      0.00000
    359       1.7069      0.00000
 spin component 2
 k-point     1 :       0.2300    0.2700    0.3330
  band No.  band energies     occupation
    349      -1.3091      1.00000
    350      -1.3024      1.00000
    351      -1.2847      0.99998
    352      -1.2804      0.99993
    353      -1.2550      0.97841
    354      -1.2472      0.92875
    355       0.6812      0.00000
    356       0.6945      0.00000
    357       1.6640      0.00000
    358       1.7069      0.00000
    359       1.7084      0.00000
    360       1.7242      0.00000
```

The mean potential at the atoms differs from the perfect cell's so that +0.023 eV is added to each, and the perfect cell's highest filled level, −1.221 eV, is taken away. The shares are from VASP's projections on the atoms.

| Spin | Band | Level (eV) | Filling | Atoms spanned | Largest shares |
|---|---|---|---|---|---|
| up | 353 | 0.01 | 0.64 | 48.6 | Br43 5%, Br79 4%, Br69 4% |
| up | 354 | 0.02 | 0.46 | 63.7 | none above 3% |
| down | 354 | 0.00 | 0.93 | 64.5 | none above 3% |
| down | 355 | 1.92 | 0.00 | 10.6 | Pb89 14%, Pb90 13%, Br20 9% |

The orbital that holds the hole, or part of it, spans 48.6 atoms and lies near the valence band's edge, so the hole has gone to the band. It didn't trap itself from this one start, though another start might find a trapped state.

#### An added electron

VASP printed this energy after each step of the relaxation, in eV, and then these last iterations.

```
   1 F= -.14006005E+04 E0= -.14005958E+04  d E =-.951653E-02  mag=     0.9979
   1 F= -.14000145E+04 E0= -.14000105E+04  d E =-.140001E+04  mag=     1.0005
   2 F= -.14008108E+04 E0= -.14008060E+04  d E =-.140081E+04  mag=     0.9997
   3 F= -.14009024E+04 E0= -.14008976E+04  d E =-.140090E+04  mag=     1.0007
   4 F= -.14009296E+04 E0= -.14009249E+04  d E =-.140093E+04  mag=     0.9997
   5 F= -.14009324E+04 E0= -.14009277E+04  d E =-.140093E+04  mag=     0.9997
   6 F= -.14009335E+04 E0= -.14009286E+04  d E =-.140093E+04  mag=     1.0001
   7 F= -.14009334E+04 E0= -.14009285E+04  d E =-.140093E+04  mag=     0.9999
   8 F= -.14009347E+04 E0= -.14009298E+04  d E =-.140093E+04  mag=     1.0001
   9 F= -.14009352E+04 E0= -.14009303E+04  d E =-.140094E+04  mag=     1.0000
  10 F= -.14009357E+04 E0= -.14009308E+04  d E =-.140094E+04  mag=     1.0000
  11 F= -.14009361E+04 E0= -.14009312E+04  d E =-.140094E+04  mag=     1.0001
   1 F= -.14009361E+04 E0= -.14009313E+04  d E =-.971730E-02  mag=     1.0000

       N       E                     dE             d eps       ncg     rms          rms(c)
...
DAV:  13    -0.140093626676E+04   -0.21932E-03   -0.12260E-03  1048   0.457E-02    0.365E-01
DAV:  14    -0.140093585403E+04    0.41273E-03   -0.16692E-04   856   0.244E-02    0.396E-01
DAV:  15    -0.140093546692E+04    0.38711E-03   -0.33489E-04   832   0.208E-02    0.285E-01
DAV:  16    -0.140093561973E+04   -0.15281E-03   -0.24071E-03   872   0.275E-02    0.347E-02
DAV:  17    -0.140093626331E+04   -0.64358E-03   -0.12996E-03  1008   0.349E-02    0.200E-01
DAV:  18    -0.140093611290E+04    0.15041E-03   -0.24211E-04   864   0.250E-02
   1 F= -.14009361E+04 E0= -.14009313E+04  d E =-.971730E-02  mag=     1.0000

  free  energy   TOTEN  =     -1400.93611290 eV
  energy  without entropy=    -1400.92639560  energy(sigma->0) =    -1400.93125425
```

It started from the perfect crystal's positions, with the bonds round one or two ions bent to hold the extra charge, slightly shaken. In 13 steps F fell by 0.34 eV, E0 ended at −1400.9313 eV, and the largest force ended at 0.050 eV/Å. The cell's moment is 1.00 μB. The relaxation and the second sampling of k took 74 min of wall time on 16 CPU cores.

Its atoms are Ti 1 to 12, Br 13 to 84, Sn 85 to 88 and Pb 89 to 90. None ended more than 0.09 Å from its place in the perfect crystal.

VASP's levels round the last filled one were these, in eV.

```
 spin component 1
 k-point     1 :       0.2300    0.2700    0.3330
  band No.  band energies     occupation
    350      -1.0790      1.00000
    351      -1.0516      1.00000
    352      -1.0478      1.00000
    353      -1.0319      1.00000
    354      -1.0214      1.00000
    355       0.6498      0.70772
    356       0.6652      0.29228
    357       1.6109      0.00000
    358       1.6514      0.00000
    359       1.6544      0.00000
    360       1.6722      0.00000
    361       1.6845      0.00000
 spin component 2
 k-point     1 :       0.2300    0.2700    0.3330
  band No.  band energies     occupation
    349      -1.0458      1.00000
    350      -1.0428      1.00000
    351      -1.0156      1.00000
    352      -1.0131      1.00000
    353      -0.9967      1.00000
    354      -0.9846      1.00000
    355       0.9246      0.00000
    356       0.9417      0.00000
    357       1.6125      0.00000
    358       1.6551      0.00000
    359       1.6563      0.00000
    360       1.6748      0.00000
```

The mean potential at the atoms differs from the perfect cell's so that −0.025 eV is added to each, and the perfect cell's highest filled level, −1.221 eV, is taken away. The shares are from VASP's projections on the atoms.

| Spin | Band | Level (eV) | Filling | Atoms spanned | Largest shares |
|---|---|---|---|---|---|
| up | 350 | 0.12 | 1.00 | 14.9 | Br33 14%, Br82 11%, Br20 11% |
| up | 351 | 0.14 | 1.00 | 11.9 | Br63 20%, Br82 13%, Br69 9% |
| up | 352 | 0.15 | 1.00 | 12.5 | Br69 15%, Br56 13%, Br27 11% |
| up | 353 | 0.16 | 1.00 | 12.1 | Br27 14%, Br20 14%, Br56 14% |
| up | 354 | 0.17 | 1.00 | 15 | Br20 17%, Br33 12%, Br56 7% |
| up | 355 | 1.85 | 0.71 | 10 | Pb90 16%, Br56 11%, Br69 11% |
| up | 356 | 1.86 | 0.29 | 10 | Pb89 16%, Br20 11%, Br33 11% |
| down | 349 | 0.15 | 1.00 | 10.5 | Br46 23%, Br69 12%, Br56 10% |
| down | 350 | 0.15 | 1.00 | 10.8 | Br33 19%, Br20 15%, Br82 13% |
| down | 351 | 0.18 | 1.00 | 8.1 | Br63 29%, Br82 13%, Br33 12% |
| down | 352 | 0.18 | 1.00 | 9.3 | Br69 22%, Br27 17%, Br56 12% |
| down | 353 | 0.20 | 1.00 | 11.3 | Br20 15%, Br27 14%, Br33 14% |
| down | 354 | 0.21 | 1.00 | 14.8 | Br20 16%, Br33 14%, Br56 7% |
| down | 355 | 2.12 | 0.00 | 9.2 | Pb90 18%, Br56 12%, Br69 12% |

The orbital that holds the electron, or part of it, spans 10 atoms and lies near the conduction band's edge, so the electron has gone to the band. It didn't trap itself from this one start, though another start might find a trapped state.

### All the formation energies

| Defect | Charge | fixed by the rival phases (eV) | Error bar (eV) |
|---|---|---|---|
| Ti vacancy | 0 | 0.94 | 0.01 |
| Ti vacancy | −3 | 10.17 | 1.34 |
| Ti vacancy | −4 | 12.93 | 1.31 |
| Ti interstitial | +3 | −0.19 | 0.44 |
| Ti interstitial | +2 | −0.41 | 0.30 |
| Ti-on-Sn antisite | 0 | 0.01 | 0.01 |
| Ti-on-Pb antisite | 0 | −0.70 | 0.01 |
| Sn vacancy | 0 | 0.95 | 0.01 |
| Sn vacancy | −1 | 3.34 | 0.29 |
| Sn vacancy | −2 | 5.77 | 0.71 |
| Sn vacancy | −3 | 9.70 | 0.80 |
| Sn vacancy | −4 | 13.72 | 1.25 |
| Sn interstitial | +3 | 0.23 | 0.61 |
| Sn interstitial | +2 | −0.14 | 0.26 |
| Sn-on-Ti antisite | 0 | −0.02 | 0.01 |
| Sn-on-Pb antisite | 0 | −0.72 | 0.01 |
| Pb vacancy | −2 | 6.44 | 0.34 |
| Pb vacancy | −3 | 10.59 | 0.79 |
| Pb interstitial | +2 | −0.60 | 0.54 |
| Pb-on-Ti antisite | 0 | 0.70 | 0.01 |
| Pb-on-Ti antisite | −1 | 3.10 | 0.22 |
| Pb-on-Ti antisite | −2 | 5.80 | 0.82 |
| Pb-on-Sn antisite | 0 | 0.72 | 0.01 |
| Br vacancy | +1 | −0.09 | 0.23 |
| Br vacancy | 0 | 0.85 | 0.01 |
| Br vacancy | −1 | 2.83 | 0.14 |
| Br interstitial | +1 | 0.85 | 0.04 |
| Br interstitial | 0 | 1.17 | 0.01 |
| Br interstitial | −1 | 3.36 | 0.06 |

These are for a Fermi level at the valence band's top, and each grows by its charge times the Fermi level.

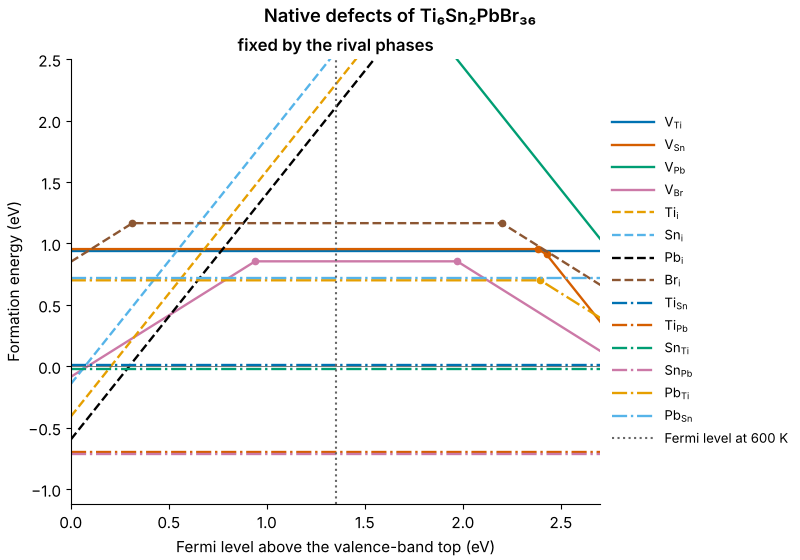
Each defect's formation energy against the Fermi level, in the lowest of the charge states that gave an energy, at the chemical potentials that the neighbouring phases fix. A line's slope is the charge, and a dot is a transition level. Vacancies (V) are solid, interstitials (i) dashed and antisites dash-dotted. The dotted line is the Fermi level at which the undoped crystal is neutral at 600 K. Lines above 2.5 eV or below −1.1 eV are cut off.

| Defect | Transition levels (eV above the valence band's top) |
|---|---|
| Ti vacancy | 0 throughout, of the charges tried |
| Ti interstitial | +2 throughout, of the charges tried |
| Ti-on-Sn antisite | 0 throughout, of the charges tried |
| Ti-on-Pb antisite | 0 throughout, of the charges tried |
| Sn vacancy | (0/−1) at 2.38 ± 0.29; (−1/−2) at 2.43 ± 0.77 |
| Sn interstitial | +2 throughout, of the charges tried |
| Sn-on-Ti antisite | 0 throughout, of the charges tried |
| Sn-on-Pb antisite | 0 throughout, of the charges tried |
| Pb vacancy | −2 throughout, of the charges tried (no energy for charge −4 and −1) |
| Pb interstitial | +2 throughout, of the charges tried |
| Pb-on-Ti antisite | (0/−1) at 2.40 ± 0.22 |
| Pb-on-Sn antisite | 0 throughout, of the charges tried |
| Br vacancy | (+1/0) at 0.94 ± 0.23; (0/−1) at 1.97 ± 0.13 |
| Br interstitial | (+1/0) at 0.31 ± 0.04; (0/−1) at 2.20 ± 0.06 |

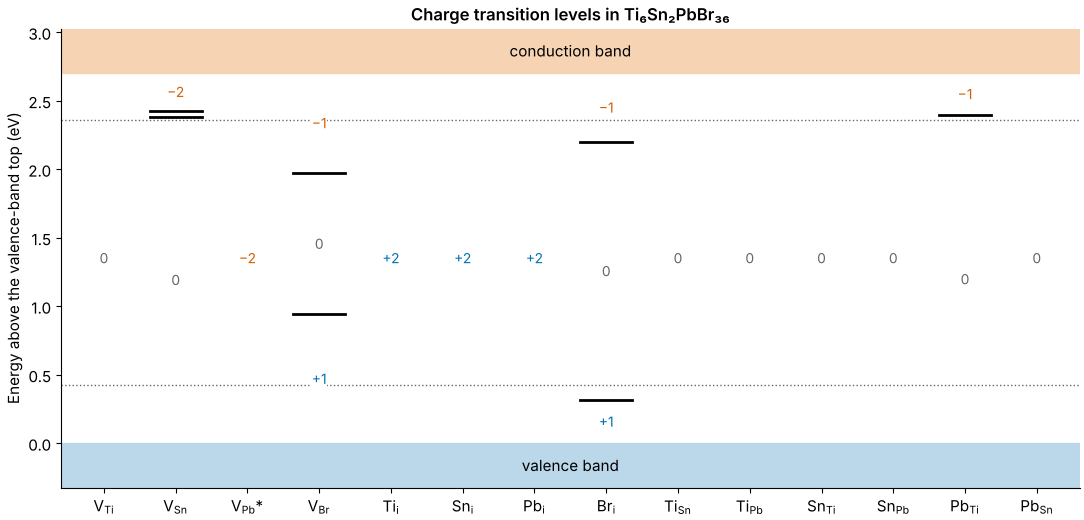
Each defect's transition levels in the gap, as black bars, with the charge that it takes for a Fermi level between them. Only some charges were tried, so a level can be missing, most of all for a dear defect. A defect without a bar keeps one of those charges across the gap, and a range too narrow for a label has none. A star marks one for which some charge gave no energy, so that its levels may be incomplete or misplaced. The band edges are HSE06's, and the dotted lines are those of r²SCAN+rVV10.

### Disorder that keeps the composition

A set of defects that changes neither the composition nor the charge has an energy that depends on no chemical potential or band edge. Its members are far apart, and take the cheapest of their calculated charges that cancel, one for each kind. Where a charge gave no energy, that can force unlikely ones, and the sum is only an upper bound. In its error bar their changes with k add with their signs. A set whose energy is negative means that this ordering isn't the lowest, so the equilibrium below is only formal.

| Set | Defects | Their E_f against the pure elements (eV) | Sum (eV) | For each defect (eV) |
|---|---|---|---|---|
| Ti–Sn exchange | Ti-on-Sn antisite at 0, Sn-on-Ti antisite at 0 | (−2.93) + (2.92) | −0.01 ± 0.01 | 0.00 |
| Sn–Pb exchange | Sn-on-Pb antisite at 0, Pb-on-Sn antisite at 0 | (−1.26) + (1.26) | 0.00 ± 0.01 | 0.00 |
| Ti–Pb exchange | Ti-on-Pb antisite at 0, Pb-on-Ti antisite at 0 | (−4.19) + (4.19) | 0.00 ± 0.01 | 0.00 |
| Br Frenkel pair | Br vacancy at 0, Br interstitial at 0 | (0.84) + (1.18) | 2.02 ± 0.01 | 1.01 |
| Sn Frenkel pair | Sn vacancy at −2, Sn interstitial at +2 | (9.47) + (−3.85) | 5.62 ± 0.76 | 2.81 |
| Pb Frenkel pair | Pb vacancy at −2, Pb interstitial at +2 | (9.60) + (−3.76) | 5.84 ± 0.64 | 2.92 |
| Ti Frenkel pair | Ti vacancy at −3, Ti interstitial at +3 | (16.82) + (−6.84) | 9.98 ± 1.42 | 4.99 |

### A larger supercell

The error bars leave out the supercell's size, so the leading defects were relaxed again in 135 atoms, a cell with edges of 16.70, 16.87 and 20.35 Å. Only the directions in which it grew are tested. Each started from the smaller cell's displacements, with the k-point (0.230, 0.270, 0.500).

The perfect supercell's runs took 3 min of wall time on 16 CPU cores. VASP's last iterations for it, and its energy in eV, were these.

```
       N       E                     dE             d eps       ncg     rms          rms(c)
...
DAV:   2    -0.210278634756E+04    0.18897E+00   -0.14174E+01  1528   0.596E+00    0.591E+00
DAV:   3    -0.210241124306E+04    0.37510E+00   -0.45581E+00  1416   0.306E+00    0.299E+00
DAV:   4    -0.210243018114E+04   -0.18938E-01   -0.25412E-01  1512   0.809E-01    0.168E+00
DAV:   5    -0.210242521266E+04    0.49685E-02   -0.88600E-02  1456   0.470E-01    0.347E-01
DAV:   6    -0.210242500076E+04    0.21191E-03   -0.92819E-03  1320   0.157E-01    0.205E-01
DAV:   7    -0.210242499487E+04    0.58889E-05   -0.77783E-04   656   0.479E-02
   1 F= -.21024250E+04 E0= -.21024250E+04  d E =-.161228E-29

  free  energy   TOTEN  =     -2102.42499487 eV
  energy  without entropy=    -2102.42499487  energy(sigma->0) =    -2102.42499487
```

It printed this electrostatic potential at each atom, as an electron's energy in eV. Its atoms are Ti 1 to 18, Br 19 to 126, Sn 127 to 132 and Pb 133 to 135.

```
       1 -62.5196       2 -62.5164       3 -62.5170       4 -62.5085       5 -62.5103
       6 -62.5308       7 -62.5193       8 -62.5171       9 -62.5172      10 -62.5089
      11 -62.5102      12 -62.5315      13 -62.5193      14 -62.5168      15 -62.5177
      16 -62.5088      17 -62.5100      18 -62.5305      19 -69.8620      20 -69.8546
      21 -69.7797      22 -69.8061      23 -69.7827      24 -69.8090      25 -69.7825
      26 -69.8214      27 -69.7870      28 -69.7832      29 -69.8162      30 -69.8524
      31 -69.7818      32 -69.8627      33 -69.8277      34 -69.7900      35 -69.8071
      36 -69.7801      37 -69.8469      38 -69.7945      39 -69.8278      40 -69.7835
      41 -69.7921      42 -69.8462      43 -69.8706      44 -69.7944      45 -69.7896
      46 -69.8072      47 -69.7941      48 -69.8122      49 -69.8458      50 -69.7783
      51 -69.7869      52 -69.8261      53 -69.8123      54 -69.7771      55 -69.8613
      56 -69.8545      57 -69.7797      58 -69.8052      59 -69.7829      60 -69.8092
      61 -69.7821      62 -69.8212      63 -69.7867      64 -69.7827      65 -69.8163
      66 -69.8524      67 -69.7819      68 -69.8628      69 -69.8276      70 -69.7895
      71 -69.8069      72 -69.7797      73 -69.8471      74 -69.7944      75 -69.8279
      76 -69.7829      77 -69.7924      78 -69.8464      79 -69.8704      80 -69.7944
      81 -69.7895      82 -69.8072      83 -69.7936      84 -69.8120      85 -69.8455
      86 -69.7779      87 -69.7872      88 -69.8260      89 -69.8124      90 -69.7771
      91 -69.8619      92 -69.8543      93 -69.7793      94 -69.8062      95 -69.7828
      96 -69.8094      97 -69.7821      98 -69.8212      99 -69.7865     100 -69.7828
     101 -69.8171     102 -69.8529     103 -69.7821     104 -69.8629     105 -69.8282
     106 -69.7898     107 -69.8074     108 -69.7798     109 -69.8474     110 -69.7949
     111 -69.8280     112 -69.7829     113 -69.7923     114 -69.8468     115 -69.8703
     116 -69.7943     117 -69.7896     118 -69.8077     119 -69.7942     120 -69.8121
     121 -69.8455     122 -69.7782     123 -69.7874     124 -69.8263     125 -69.8123
     126 -69.7775     127-112.9598     128-112.9605     129-112.9598     130-112.9605
     131-112.9597     132-112.9605     133-103.5795     134-103.5797     135-103.5797
```

#### The Ti-on-Pb antisite at 0

VASP's energies, step by step, were these.

```
   1 F= -.20634045E+04 E0= -.20634045E+04  d E =-.196706E-28
   1 F= -.20634038E+04 E0= -.20634038E+04  d E =-.206340E+04
   2 F= -.20634095E+04 E0= -.20634095E+04  d E =-.206341E+04
   1 F= -.20634093E+04 E0= -.20634093E+04  d E =-.411985E-24

  free  energy   TOTEN  =     -2063.40930895 eV
  energy  without entropy=    -2063.40930895  energy(sigma->0) =    -2063.40930895
```

The difference from the perfect cell is −2063.4093 − (−2102.4250) = 39.016 eV. So the formation energy changes by (39.016) − (39.016) = 0.00 eV. The relaxation took 16 min of wall time on 16 CPU cores.

#### The Sn-on-Pb antisite at 0

VASP's energies, step by step, were these.

```
   1 F= -.20721191E+04 E0= -.20721191E+04  d E =-.186469E-29
   1 F= -.20721189E+04 E0= -.20721189E+04  d E =-.207212E+04
   2 F= -.20721218E+04 E0= -.20721218E+04  d E =-.207212E+04
   3 F= -.20721214E+04 E0= -.20721214E+04  d E =-.207212E+04
   4 F= -.20721219E+04 E0= -.20721219E+04  d E =-.207212E+04
   1 F= -.20721221E+04 E0= -.20721221E+04  d E =-.172583E-23

  free  energy   TOTEN  =     -2072.12210825 eV
  energy  without entropy=    -2072.12210825  energy(sigma->0) =    -2072.12210825
```

The difference from the perfect cell is −2072.1221 − (−2102.4250) = 30.303 eV. So the formation energy changes by (30.303) − (30.303) = 0.00 eV. The relaxation took 10 min of wall time on 16 CPU cores.

The tables and diagrams keep the smaller cell's energies, so that all the defects are treated alike.

### Equilibrium

A charge state's concentration is its sites per cm³ times exp(−E_f/kT), held below the number of sites, which a defect's charges share, and the Fermi level is where all charges cancel. Different defects don't compete for a site. Only the chosen site and its equivalents are counted. The entropy of vibrations and of spins is left out, as are clusters of defects. Free carriers follow Boltzmann's statistics in one parabolic valley, whose mass comes from the curvatures along x, y and z at the band's very edge. Those are taken from the calculation that relaxed the crystal. In a band this undercounts the states, and so the carriers, if there are several valleys, other bands near the edge, or a heavy direction between the axes. For holes the inverse masses along x, y and z are 0.514, 0.357 and 0.031, so the mass is (1² × 1.95 × 2.80 × 32.26)^(1/3) = 5.60, where the first factor is the edge's degeneracy. For electrons the inverse masses along x, y and z are 0.168, 0.031 and 0.052, so the mass is (1² × 5.95 × 32.26 × 19.23)^(1/3) = 15.46, where the first factor is the edge's degeneracy. A band then offers 2(2πmkT/h²)^(3/2) states, which at 600 K is 9.4×10²⁰ cm⁻³ for holes and 4.3×10²¹ cm⁻³ for electrons. The temperatures are chosen to show the trend, and aren't a recipe for growth. The crystal may not survive the higher ones.

#### fixed by the rival phases

|  | 450 K | 600 K | 750 K | 900 K | E_f at 600 K (eV) |
|---|---|---|---|---|---|
| Fermi level (eV) | 1.37 | 1.35 | 1.33 | 1.32 |  |
| Sn-on-Pb antisite at 0 (cm⁻³) | 6.4×10²⁰ | 6.4×10²⁰ | 6.4×10²⁰ | 6.4×10²⁰ | −0.72 |
| Ti-on-Pb antisite at 0 (cm⁻³) | 6.4×10²⁰ | 6.4×10²⁰ | 6.4×10²⁰ | 6.4×10²⁰ | −0.70 |
| Sn-on-Ti antisite at 0 (cm⁻³) | 4.1×10²⁰ | 3.9×10²⁰ | 3.8×10²⁰ | 3.7×10²⁰ | −0.02 |
| Ti-on-Sn antisite at 0 (cm⁻³) | 2.7×10²⁰ | 2.8×10²⁰ | 2.9×10²⁰ | 2.9×10²⁰ | 0.01 |
| Pb-on-Ti antisite at 0 (cm⁻³) | 9.2×10¹² | 8.4×10¹⁴ | 1.3×10¹⁶ | 7.7×10¹⁶ | 0.70 |
| Pb-on-Sn antisite at 0 (cm⁻³) | 6.1×10¹² | 6.2×10¹⁴ | 9.9×10¹⁵ | 6.3×10¹⁶ | 0.72 |
| Br vacancy at 0 (cm⁻³) | 1.7×10¹¹ | 4.2×10¹³ | 1.2×10¹⁵ | 1.1×10¹⁶ | 0.85 |
| Ti vacancy at 0 (cm⁻³) | 1.9×10¹⁰ | 8.2×10¹² | 3.1×10¹⁴ | 3.5×10¹⁵ | 0.94 |
| Sn vacancy at 0 (cm⁻³) | 1.3×10¹⁰ | 6.2×10¹² | 2.5×10¹⁴ | 2.9×10¹⁵ | 0.95 |
| Br interstitial at 0 (cm⁻³) | 5.7×10⁷ | 1.0×10¹¹ | 9.5×10¹² | 1.9×10¹⁴ | 1.17 |
| Br vacancy at +1 (cm⁻³) | 2.9×10⁶ | 1.5×10¹⁰ | 2.6×10¹² | 7.8×10¹³ | 1.27 |
| Br vacancy at −1 (cm⁻³) | 2.9×10⁴ | 2.6×10⁸ | 6.1×10¹⁰ | 2.4×10¹² | 1.48 |
| Pb-on-Ti antisite at −1 (cm⁻³) | 2.8×10¹ | 1.4×10⁶ | 9.5×10⁸ | 7.4×10¹⁰ | 1.75 |
| Sn vacancy at −1 (cm⁻³) | under 1 | 1.3×10⁴ | 2.2×10⁷ | 3.2×10⁹ | 1.99 |
| Free holes (cm⁻³) | 3.0×10⁵ | 4.3×10⁹ | 1.4×10¹² | 7.0×10¹³ |  |
| Free electrons (cm⁻³) | 3.1×10⁶ | 1.9×10¹⁰ | 3.9×10¹² | 1.5×10¹⁴ |  |
| Fermi level after cooling to 300 K (eV) | 1.46 | 1.46 | 1.50 | 1.59 |  |
| Free holes after cooling (cm⁻³) | under 1 | under 1 | under 1 | under 1 |  |
| Free electrons after cooling (cm⁻³) | 1.8×10⁰ | 1.8×10⁰ | 1.1×10¹ | 3.8×10² |  |

The neutrality was solved again 300 times, with each formation energy drawn independently from its error bar. The middle 68% of those put the Fermi level at 600 K at 1.31 to 1.47 eV and the Sn-on-Pb antisite at 0 at 6.4×10²⁰ cm⁻³, and after cooling gave under 1 free holes and under 1 to 3.2×10³ free electrons per cm³.

When fixed by the rival phases, the Sn-on-Pb antisite at 0 fills 100% of the sites equivalent to its own at 600 K, which is beyond the dilute limit, so the figures only show that such disorder is easy.

In cooling, each kind of defect keeps the number that it had when hot, and only its charge changes.

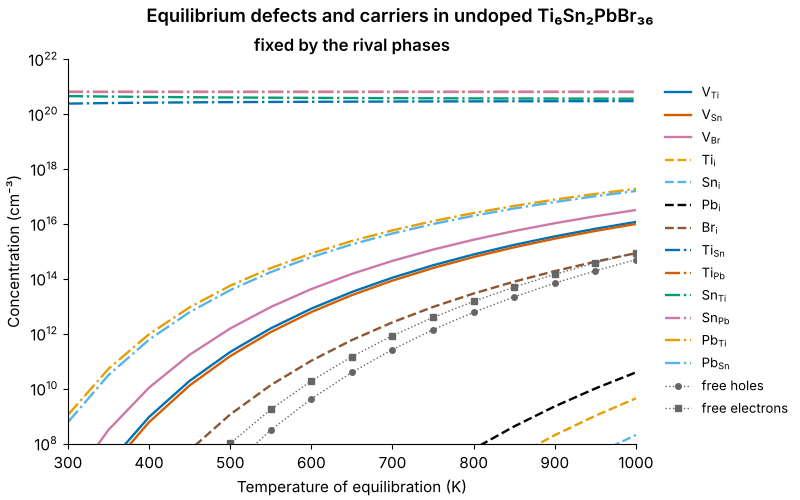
The concentrations of defects, summed over their charge states, and of carriers, if the crystal reaches equilibrium at each temperature. The formation energies and chemical potentials are those at 0 K. Two defects that compensate each other have nearly the same curve, so one can hide the other. What stays below the axis is left out.

### Limits on doping

Doping moves the Fermi level towards a band, which makes the defects of opposite sign cheaper, and it stops where one of them costs nothing. Each limit is taken at the point of the chemical potentials' region that favours it most, which a linear programme finds, and which can lie between corners. For p-type doping that is Δμ = −6.65 eV for Ti, −3.71 eV for Sn, −3.16 eV for Pb and 0.02 eV for Br. For n-type doping that is Δμ = −6.65 eV for Ti, −3.71 eV for Sn, −3.16 eV for Pb and 0.02 eV for Br. Even under the best conditions for p-type doping, the Pb interstitial at +2 costs nothing once the Fermi level falls to 0.30 eV, which is 0.30 eV short of the valence band. No native acceptor forbids n-type doping under the best conditions: the first, the Br vacancy at −1, would cost nothing only with the Fermi level 0.12 eV inside the band. This says nothing of whether a suitable dopant exists.

### Limits

The supercell has 90 atoms. In 135 atoms the energy changed by 0.00 eV for the Ti-on-Pb antisite at 0 and 0.00 eV for the Sn-on-Pb antisite at 0. Each kind was calculated on one site, from one start for each charge, except for the few that were started again, where the lowest corrected formation energy counts. Clusters and impurities are left out, so the commonest defect is only that among defects of single atoms. The diagrams, the sets and the equilibrium lack the Pb vacancy at −4 and Pb vacancy at −1, for which no run reached a usable energy. In 1 of the states that count the energy had nearly stopped falling, but a force of over 0.1 eV/Å was left. The error bars cover the k-points, the charge correction and the unfinished relaxation, and leave out the cell's size, the functional and any lower minimum that no start found. The two functionals put the valence and conduction edges 0.43 and 0.34 eV apart. A level's distance from an edge depends on the functional by at least that much, and by more for any that gives a wider gap than HSE06. A level outside the semilocal gap is in the gap only by that shift, and may really be shallow. Charges beyond those listed weren't tried. Semilocal DFT tends to bind holes too weakly. Only one of the polymorph's orderings was used, and it stands for orderings with 51% of the weight at 300 K.

## Dopants and hydrogen in polymorph F1 of Ti₆Sn₂PbBr₃₆

### The set-up

A dopant is useful if it takes a site as an ion of another charge, and leaves its spare electron or hole in a band. For each of the crystal's ions, the ion of one charge more or less that is nearest to it in tabulated radius, from a list of common dopants, was tried where one was near enough. Hydrogen, which gets into most crystals, was put between the sites.

The supercell of 90 atoms, the settings of VASP's r²SCAN+rVV10, the formation energy and the crystal's chemical potentials are those of the native point defects. There the perfect cell's energy was −1401.6158 eV, and HSE06's band edges gave E_v = −1.643 eV and a gap of 2.70 eV.

### The dopants' chemical potentials

Each dopant is as rich as it can be without forming its pure element, or one of a few of its binaries with the crystal's elements. Unlike the crystal's own competing phases, these keep their calculated energies. Its other compounds weren't calculated, and any that form first would raise its formation energy, so these values favour dissolving it. The transition levels don't depend on that. A substitute was tried ionised and neutral, and with one more carrier if the neutral one kept its first, since two carriers together can be cheaper than one.

VASP's last line for each pure dopant is this, with the cell that it's for.

```
Ga4     1 F= -.44131000E+02 E0= -.44128874E+02  d E =-.425191E-02
Se3     1 F= -.42470223E+02 E0= -.42470223E+02  d E =-.333289E-14
In1     1 F= -.22215227E+02 E0= -.22213985E+02  d E =-.248297E-02
Nb1     1 F= -.24538030E+02 E0= -.24533870E+02  d E =-.831998E-02
Sc2     1 F= -.22179520E+02 E0= -.22170399E+02  d E =-.182421E-01
H2      1 F= -.67942095E+01 E0= -.67942095E+01  d E =-.125739E-33
```

So for each atom they have −11.0322 eV for Ga, −14.1567 eV for Se, −22.2140 eV for In, −24.5339 eV for Nb, −11.0852 eV for Sc and −3.3971 eV for H.

For the binaries it printed these.

```
Ga4Br12     1 F= -.21533607E+03 E0= -.21533607E+03  d E =-.161135E-15
Ti1Se2      1 F= -.44920605E+02 E0= -.44919515E+02  d E =-.218057E-02
Ti6Se8      1 F= -.20858610E+03 E0= -.20858542E+03  d E =-.136041E-02
Ti5Se4      1 F= -.13085277E+03 E0= -.13083581E+03  d E =-.339371E-01
Sn1Se2      1 F= -.53960782E+02 E0= -.53960782E+02  d E =-.105408E-16
Sn4Se4      1 F= -.15760572E+03 E0= -.15760572E+03  d E =-.268621E-24
Pb2Se4      1 F= -.17094326E+03 E0= -.17094326E+03  d E =-.231193E-14
Pb1Se1      1 F= -.71411103E+02 E0= -.71411103E+02  d E =-.753133E-11
In2Br6      1 F= -.13083944E+03 E0= -.13083944E+03  d E =-.134026E-20
In2Br2      1 F= -.73533718E+02 E0= -.73533718E+02  d E =-.288902E-14
Nb2Br10     1 F= -.19154385E+03 E0= -.19154385E+03  d E =-.173079E-16
Nb2Br8      1 F= -.16393151E+03 E0= -.16393151E+03  d E =-.605351E-11
Sc2Br6      1 F= -.11623134E+03 E0= -.11623134E+03  d E =-.122465E-34
H2Ti1       1 F= -.21170366E+02 E0= -.21165597E+02  d E =-.953911E-02
Ti2H2       1 F= -.33926977E+02 E0= -.33922941E+02  d E =-.807329E-02
H2Br2       1 F= -.33998450E+02 E0= -.33998450E+02  d E =-.102736E-11
```

A binary D_m X_n with a formation energy ΔH from the pure elements allows at most Δμ(D) = (ΔH − n Δμ(X))/m.

| Binary | ΔH (eV for its formula) | Most Δμ of the dopant, fixed by the rival phases (eV) |
|---|---|---|
| GaBr₃ | −3.62 | −3.67 |
| TiSe₂ | −3.91 | 1.37 |
| Ti₃Se₄ | −9.57 | 2.60 |
| Ti₅Se₄ | −10.72 | 5.64 |
| SnSe₂ | −1.31 | 1.20 |
| SnSe | −0.91 | 2.80 |
| PbSe₂ | −1.26 | 0.95 |
| PbSe | −1.35 | 1.81 |
| InBr₃ | −4.02 | −4.08 |
| InBr | −1.49 | −1.51 |
| NbBr₅ | −5.93 | −6.03 |
| NbBr₄ | −5.18 | −5.26 |
| ScBr₃ | −7.85 | −7.90 |
| TiH₂ | −1.67 | 2.49 |
| TiH | −0.87 | 5.79 |
| HBr | −0.54 | −0.56 |

The lowest limit counts, and the pure element's is 0.

| Dopant | Δμ, fixed by the rival phases (eV) |
|---|---|
| Ga | −3.67, by GaBr₃ |
| Se | 0.00, by Se |
| In | −4.08, by InBr₃ |
| Nb | −6.03, by NbBr₅ |
| Sc | −7.90, by ScBr₃ |
| H | −0.56, by HBr |

### Choosing each dopant's site

Each was first relaxed on every distinct site, neutral, in the potential PET-MAD, which returned these energies in eV. A star marks a relaxation that hadn't ended. An element's distinct sites are numbered, and so are the voids between the atoms, the widest first.

| Dopant | Sites |
|---|---|
| Ga-on-Ti substitute | Ti1 −335.843; Ti2 −335.812; Ti3 −335.855; Ti4 −335.802; Ti5 −335.830; Ti6 −335.868 |
| Se-on-Br substitute | Br1 −343.308; Br2 −342.856; Br3 −342.630; Br4 −342.689; Br5 −342.649; Br6 −342.863; Br7 −342.652; Br8 −343.014; Br9 −342.645; Br10 −342.646; Br11 −342.859; Br12 −342.901; Br13 −342.651; Br14 −343.276; Br15 −343.033; Br16 −342.635; Br17 −342.665; Br18 −342.626; Br19 −342.832; Br20 −342.655; Br21 −343.023; Br22 −342.639; Br23 −342.663; Br24 −342.848; Br25 −343.269; Br26 −342.852; Br27 −342.644; Br28 −342.902; Br29 −342.660; Br30 −342.665; Br31 −342.836; Br32 −342.644; Br33 −342.651; Br34 −343.028; Br35 −342.880; Br36 −342.648 |
| In-on-Pb substitute | Pb1 −342.925 |
| Nb-on-Ti substitute | Ti1 −344.110; Ti2 −344.101; Ti3 −344.121; Ti4 −344.112; Ti5 −344.121; Ti6 −344.096 |
| Nb-on-Sn substitute | Sn1 −350.078; Sn2 −350.091 |
| Sc-on-Sn substitute | Sn1 −346.625; Sn2 −346.608 |
| H interstitial | void 1 −343.448*; void 2 −344.129*; void 3 −343.355*; void 4 −345.019*; void 5 −344.675; void 6 −344.056*; void 7 −344.103*; void 8 −344.040* |

Together these 61 relaxations took 2 min of wall time on 60 CPU cores.

### The dopants, one by one

Each cell's orbitals, correction and error bar are found as for the native defects.

#### The Ga-on-Ti substitute, on site Ti6

##### Charge +1

VASP printed this energy after each step of the relaxation, in eV, and then these last iterations.

```
   1 F= -.13946873E+04 E0= -.13946760E+04  d E =-.226146E-01
   1 F= -.13947183E+04 E0= -.13947073E+04  d E =-.139472E+04
   2 F= -.13947615E+04 E0= -.13947479E+04  d E =-.139476E+04
   3 F= -.13947221E+04 E0= -.13947089E+04  d E =-.139472E+04
   4 F= -.13947828E+04 E0= -.13947690E+04  d E =-.139478E+04
   5 F= -.13947924E+04 E0= -.13947789E+04  d E =-.139479E+04
   6 F= -.13947945E+04 E0= -.13947806E+04  d E =-.139479E+04
   7 F= -.13947978E+04 E0= -.13947838E+04  d E =-.139480E+04
   8 F= -.13948029E+04 E0= -.13947891E+04  d E =-.139480E+04
   9 F= -.13948045E+04 E0= -.13947910E+04  d E =-.139480E+04
  10 F= -.13948074E+04 E0= -.13947939E+04  d E =-.139481E+04
  11 F= -.13948091E+04 E0= -.13947956E+04  d E =-.139481E+04
  12 F= -.13948098E+04 E0= -.13947960E+04  d E =-.139481E+04
  13 F= -.13948107E+04 E0= -.13947971E+04  d E =-.139481E+04
  14 F= -.13948114E+04 E0= -.13947977E+04  d E =-.139481E+04
   1 F= -.13948115E+04 E0= -.13947977E+04  d E =-.276012E-01

       N       E                     dE             d eps       ncg     rms          rms(c)
...
DAV:   9    -0.139481452329E+04    0.39814E-02   -0.57096E-02   888   0.290E-01    0.597E-01
DAV:  10    -0.139481229421E+04    0.22291E-02   -0.38928E-02   720   0.212E-01    0.302E-01
DAV:  11    -0.139481151555E+04    0.77866E-03   -0.52586E-03   800   0.127E-01    0.147E-01
DAV:  12    -0.139481187861E+04   -0.36306E-03   -0.42941E-03   768   0.871E-02    0.194E-01
DAV:  13    -0.139481148449E+04    0.39411E-03   -0.25861E-03   480   0.565E-02    0.785E-02
DAV:  14    -0.139481154667E+04   -0.62174E-04   -0.48768E-04   432   0.346E-02
   1 F= -.13948115E+04 E0= -.13947977E+04  d E =-.276012E-01

  free  energy   TOTEN  =     -1394.81154667 eV
  energy  without entropy=    -1394.78394543  energy(sigma->0) =    -1394.79774605
```

It has 2 holes more than the nominal charges would give. It started from the neutral state's atoms. In 16 steps F fell by 0.12 eV, E0 ended at −1394.7977 eV, and the largest force ended at 0.029 eV/Å. Its electrons are even in number, and this run had no unpaired spins. The relaxation and the second sampling of k took 56 min of wall time on 16 CPU cores.

Its atoms are Ti 1 to 11, Ga 12, Br 13 to 84, Sn 85 to 88 and Pb 89 to 90. These are the relaxed atoms nearest to the defect, and any others that moved far.

| Atom | From the defect (Å) | Offset x, y, z (Å) | Moved (Å) |
|---|---|---|---|
| Ga12 (the defect's) | 0.00 | 0.00 0.00 0.00 | 0.08 |
| Br52 | 2.33 | 1.42 1.85 −0.04 | 0.08 |
| Br59 | 2.33 | −1.40 −0.02 −1.87 | 0.07 |
| Br65 | 2.34 | −1.33 0.02 1.93 | 0.05 |
| Br42 | 2.34 | 1.35 −1.91 0.01 | 0.06 |
| Br63 | 4.44 | −1.46 3.74 −1.90 | 0.06 |
| Br73 | 4.48 | 4.05 −0.10 −1.92 | 0.02 |
| Br62 | 4.50 | −4.07 1.92 0.11 | 0.01 |
| Br17 | 4.58 | −1.26 −3.94 −1.97 | 0.08 |
| Br22 | 4.60 | −4.14 −1.98 0.18 | 0.05 |
| Br64 | 4.60 | 1.28 1.99 3.95 | 0.07 |
| Br80 | 4.61 | 1.35 1.90 −3.98 | 0.01 |
| Br45 | 4.62 | 4.17 −0.17 2.00 | 0.05 |
| Br19 | 4.64 | −1.29 −3.96 2.06 | 0.07 |

VASP's levels round the last filled one were these, in eV.

```
 k-point     1 :       0.2300    0.2700    0.3330
  band No.  band energies     occupation
    350      -1.2860      2.00000
    351      -1.2725      1.99998
    352      -1.2596      1.99909
    353      -1.2502      1.99215
    354      -1.2301      1.78382
    355      -1.2173      1.25613
    356      -1.2121      0.96883
    357       0.6578      0.00000
    358       0.6927      0.00000
    359       1.6660      0.00000
    360       1.6871      0.00000
    361       1.6962      0.00000
```

The mean potential at the atoms differs from the perfect cell's so that +0.036 eV is added to each, and the perfect cell's highest filled level, −1.221 eV, is taken away. The shares are from VASP's projections on the atoms.

| Band | Level (eV) | Filling | Atoms spanned | Largest shares |
|---|---|---|---|---|
| 355 | 0.04 | 0.63 | 16.7 | Br59 13%, Br42 11%, Br52 10% |
| 356 | 0.04 | 0.48 | 21.3 | Br42 12%, Br65 12%, Br52 8% |

Some of these orbitals are only partly filled, so a further distortion or another spin state could lower the energy.

VASP's potentials at the atoms were these, in eV.

```
       1 -62.5280       2 -62.5510       3 -62.5263       4 -62.5303       5 -62.5124
       6 -62.5138       7 -62.5657       8 -62.5394       9 -62.5944      10 -62.5278
      11 -62.5583      12 -74.7601      13 -69.9011      14 -69.8871      15 -69.8084
      16 -69.7829      17 -69.9290      18 -69.8321      19 -69.8646      20 -69.8747
      21 -69.8338      22 -69.8639      23 -69.7925      24 -69.8929      25 -69.7781
      26 -69.8947      27 -69.8779      28 -69.7995      29 -69.7893      30 -69.8014
      31 -69.8700      32 -69.8337      33 -69.9164      34 -69.8277      35 -69.7853
      36 -69.8719      37 -69.9081      38 -69.7958      39 -69.8441      40 -69.8062
      41 -69.8577      42 -69.7772      43 -69.9142      44 -69.8136      45 -69.8570
      46 -69.8973      47 -69.8937      48 -69.7880      49 -69.8910      50 -69.8901
      51 -69.8055      52 -69.6867      53 -69.7969      54 -69.8648      55 -69.7925
      56 -69.9262      57 -69.8191      58 -69.8169      59 -69.6931      60 -69.8898
      61 -69.8408      62 -69.9553      63 -69.9575      64 -69.8898      65 -69.7575
      66 -69.8807      67 -69.8718      68 -69.8327      69 -69.9292      70 -69.8129
      71 -69.8627      72 -69.8697      73 -70.0079      74 -69.8491      75 -69.8233
      76 -69.9047      77 -69.8047      78 -69.7971      79 -69.9184      80 -69.8129
      81 -69.8299      82 -69.8973      83 -69.8320      84 -69.8494      85-112.9834
      86-112.9750      87-112.9693      88-112.9814      89-103.6108      90-103.6372
```

The point-charge model gives +0.324 eV for the images. Beyond 6.55 Å the 54 far atoms' potentials differ from the model's by +0.159 V, with a scatter of 0.053 V. So E_corr = 0.324 − (+1)(0.159) = +0.164 eV.

E_defect − E_perfect = −1394.7977 − (−1401.6158) = 6.818 eV.

With the second sampling of k the same atoms gave this.

```
   1 F= -.13947954E+04 E0= -.13947804E+04  d E =-.299694E-01
```

There the difference is −1394.7804 − (−1401.6177) = 6.837 eV. The error bar is √(0.019² + 0.053² + 0.000²), which is rounded to 0.06 eV.

Against the pure elements, with E_F = 0, E_f = 6.818 + (0.164) + (−12.697) − (−11.032) + (+1)(−1.643) = 3.67 ± 0.06 eV. It becomes 3.67 + (−6.65) − (−3.67) = 0.69 eV when fixed by the rival phases.

##### Charge +1, another start, with two parallel spins

VASP printed this energy after each step of the relaxation, in eV, and then these last iterations.

```
   1 F= -.13948975E+04 E0= -.13948913E+04  d E =-.123869E-01  mag=     2.0000
   1 F= -.13948979E+04 E0= -.13948921E+04  d E =-.139490E+04  mag=     2.0000
   2 F= -.13949036E+04 E0= -.13948980E+04  d E =-.139490E+04  mag=     2.0000
   3 F= -.13949032E+04 E0= -.13948974E+04  d E =-.139490E+04  mag=     2.0000
   4 F= -.13949045E+04 E0= -.13948988E+04  d E =-.139490E+04  mag=     2.0000
   1 F= -.13949046E+04 E0= -.13948990E+04  d E =-.112776E-01  mag=     2.0000

       N       E                     dE             d eps       ncg     rms          rms(c)
...
DAV:   2    -0.139492635235E+04    0.73168E-01   -0.26681E-01  1528   0.151E+00    0.106E+00
DAV:   3    -0.139490676414E+04    0.19588E-01   -0.11355E-01  1616   0.676E-01    0.555E-01
DAV:   4    -0.139490520991E+04    0.15542E-02   -0.41903E-02  1904   0.326E-01    0.307E-01
DAV:   5    -0.139490474076E+04    0.46915E-03   -0.88701E-03  1504   0.172E-01    0.162E-01
DAV:   6    -0.139490471549E+04    0.25262E-04   -0.26201E-03  1816   0.844E-02    0.125E-01
DAV:   7    -0.139490460243E+04    0.11307E-03   -0.37856E-04   864   0.457E-02
   1 F= -.13949046E+04 E0= -.13948990E+04  d E =-.112776E-01  mag=     2.0000

  free  energy   TOTEN  =     -1394.90460243 eV
  energy  without entropy=    -1394.89332483  energy(sigma->0) =    -1394.89896363
```

It started from the neutral state's atoms. In 6 steps F fell by 0.01 eV, E0 ended at −1394.8990 eV, and the largest force ended at 0.026 eV/Å. The cell's moment was held at 2.00 μB. The relaxation and the second sampling of k took 39 min of wall time on 16 CPU cores.

Its atoms are Ti 1 to 11, Ga 12, Br 13 to 84, Sn 85 to 88 and Pb 89 to 90. These are the relaxed atoms nearest to the defect, and any others that moved far or hold much spin, with the moments that VASP found in their spheres.

| Atom | From the defect (Å) | Offset x, y, z (Å) | Moved (Å) | Moment (μB) |
|---|---|---|---|---|
| Ga12 (the defect's) | 0.00 | 0.00 0.00 0.00 | 0.46 | −0.01 |
| Br65 | 2.28 | −1.13 0.04 1.98 | 0.27 | 0.05 |
| Br59 | 2.29 | −1.19 0.00 −1.95 | 0.31 | 0.06 |
| Br52 | 2.39 | 1.86 1.50 −0.06 | 0.33 | 0.34 |
| Br42 | 2.40 | 1.78 −1.61 −0.01 | 0.35 | 0.35 |
| Br62 | 4.17 | −3.70 1.92 0.06 | 0.08 | 0.02 |
| Br63 | 4.23 | −0.92 3.68 −1.89 | 0.16 | 0.03 |
| Br22 | 4.29 | −3.77 −2.05 0.09 | 0.07 | 0.03 |
| Br19 | 4.45 | −0.78 −3.92 1.96 | 0.16 | 0.02 |
| Br17 | 4.45 | −0.76 −3.91 −1.99 | 0.16 | 0.03 |
| Br71 | 4.55 | −0.92 3.96 2.05 | 0.04 | 0.01 |
| Br64 | 4.73 | 1.75 2.00 3.91 | 0.04 | 0.02 |
| Br80 | 4.79 | 1.81 1.85 −4.04 | 0.04 | 0.01 |
| Br84 | 4.81 | 1.82 −2.03 3.96 | 0.07 | 0.01 |

These pairs are much closer than any of their kind in the perfect crystal: Br–Br at 3.11 Å.

VASP's levels round the last filled one were these, in eV.

```
 spin component 1
 k-point     1 :       0.2300    0.2700    0.3330
  band No.  band energies     occupation
    351      -1.2992      1.00000
    352      -1.2873      1.00000
    353      -1.2765      1.00000
    354      -1.2710      1.00000
    355      -1.2506      1.00000
    356      -1.2408      1.00000
    357       0.6642      0.00000
    358       0.6984      0.00000
    359       1.6816      0.00000
    360       1.7044      0.00000
    361       1.7174      0.00000
    362       1.7383      0.00000
 spin component 2
 k-point     1 :       0.2300    0.2700    0.3330
  band No.  band energies     occupation
    349      -1.2842      1.00000
    350      -1.2765      1.00000
    351      -1.2633      0.99992
    352      -1.2466      0.99521
    353      -1.2345      0.95828
    354      -1.2184      0.72309
    355      -1.2035      0.32350
    356      -0.7391      0.00000
    357       0.6761      0.00000
    358       0.7085      0.00000
    359       1.6803      0.00000
    360       1.7031      0.00000
```

The mean potential at the atoms differs from the perfect cell's so that +0.032 eV is added to each, and the perfect cell's highest filled level, −1.221 eV, is taken away. The shares are from VASP's projections on the atoms.

| Spin | Band | Level (eV) | Filling | Atoms spanned | Largest shares |
|---|---|---|---|---|---|
| up | 356 | 0.01 | 1.00 | 55.9 | Br36 3%, Br27 3%, Br55 3% |
| up | 357 | 1.92 | 0.00 | 5.7 | Pb90 26%, Br69 17%, Br56 16% |
| down | 354 | 0.03 | 0.72 | 51.1 | Br59 5%, Br60 4%, Br43 4% |
| down | 355 | 0.05 | 0.32 | 33 | Br65 9%, Br59 9%, Br22 5% |
| down | 356 | 0.51 | 0.00 | 2.5 | Br42 45%, Br52 44% |

The orbital that holds the hole, or part of it, spans 51.1 atoms and lies near the valence band's edge, so the hole has gone to the band. Another start for this charge left no carrier in a band, and that one counts as the defect's own state. Its cell's energy is 0.10 eV higher than this, so in this functional it is only metastable.

##### Charge 0

VASP printed this energy after each step of the relaxation, in eV, and then these last iterations.

```
   1 F= -.13956001E+04 E0= -.13955980E+04  d E =-.430289E-02  mag=     1.0008
   1 F= -.13959448E+04 E0= -.13959404E+04  d E =-.139594E+04  mag=    -0.3831
   2 F= -.13959689E+04 E0= -.13959655E+04  d E =-.139597E+04  mag=    -0.5724
   3 F= -.13960136E+04 E0= -.13960090E+04  d E =-.139601E+04  mag=    -0.4461
   4 F= -.13960186E+04 E0= -.13960136E+04  d E =-.139602E+04  mag=    -0.2905
   5 F= -.13960263E+04 E0= -.13960212E+04  d E =-.139603E+04  mag=    -0.3082
   6 F= -.13960296E+04 E0= -.13960242E+04  d E =-.139603E+04  mag=    -0.3687
   7 F= -.13960307E+04 E0= -.13960255E+04  d E =-.139603E+04  mag=    -0.3348
   8 F= -.13960312E+04 E0= -.13960263E+04  d E =-.139603E+04  mag=    -0.3116
   9 F= -.13960322E+04 E0= -.13960274E+04  d E =-.139603E+04  mag=    -0.3326
  10 F= -.13960334E+04 E0= -.13960287E+04  d E =-.139603E+04  mag=    -0.4336
  11 F= -.13960342E+04 E0= -.13960298E+04  d E =-.139603E+04  mag=    -0.5163
  12 F= -.13960398E+04 E0= -.13960394E+04  d E =-.139604E+04  mag=    -0.7883
  13 F= -.13960388E+04 E0= -.13960388E+04  d E =-.139604E+04  mag=    -1.1785
  14 F= -.13960278E+04 E0= -.13960278E+04  d E =-.139603E+04  mag=    -1.1078
  15 F= -.13960392E+04 E0= -.13960392E+04  d E =-.139604E+04  mag=    -0.9378
  16 F= -.13960810E+04 E0= -.13960810E+04  d E =-.139608E+04  mag=    -1.0008
  17 F= -.13960834E+04 E0= -.13960834E+04  d E =-.139608E+04  mag=    -0.9965
  18 F= -.13960893E+04 E0= -.13960893E+04  d E =-.139609E+04  mag=    -1.0013
   1 F= -.13960908E+04 E0= -.13960908E+04  d E =-.582855E-37  mag=    -1.0000

       N       E                     dE             d eps       ncg     rms          rms(c)
...
DAV:   4    -0.139609553898E+04    0.37448E-02   -0.96378E-02  1976   0.584E-01    0.473E-01
DAV:   5    -0.139609447654E+04    0.10624E-02   -0.26010E-02  2032   0.279E-01    0.316E-01
DAV:   6    -0.139609291756E+04    0.15590E-02   -0.74028E-03  1856   0.192E-01    0.210E-01
DAV:   7    -0.139609146820E+04    0.14494E-02   -0.25339E-03  1736   0.134E-01    0.728E-02
DAV:   8    -0.139609090788E+04    0.56031E-03   -0.24250E-03  1680   0.108E-01    0.964E-02
DAV:   9    -0.139609084198E+04    0.65906E-04   -0.12696E-03  1384   0.576E-02
   1 F= -.13960908E+04 E0= -.13960908E+04  d E =-.582855E-37  mag=    -1.0000

  free  energy   TOTEN  =     -1396.09084198 eV
  energy  without entropy=    -1396.09084198  energy(sigma->0) =    -1396.09084198
```

It has 1 hole more than the nominal charges would give. It started from PET-MAD's structure, with the bonds round one or two ions bent to hold the extra charge, slightly shaken. In 20 steps F fell by 0.49 eV, E0 ended at −1396.0908 eV, and the largest force ended at 0.042 eV/Å. The cell's moment is −1.00 μB. The relaxation and the second sampling of k took 130 min of wall time on 16 CPU cores.

Its atoms are Ti 1 to 11, Ga 12, Br 13 to 84, Sn 85 to 88 and Pb 89 to 90. These are the relaxed atoms nearest to the defect, and any others that moved far or hold much spin, with the moments that VASP found in their spheres.

| Atom | From the defect (Å) | Offset x, y, z (Å) | Moved (Å) | Moment (μB) |
|---|---|---|---|---|
| Ga12 (the defect's) | 0.00 | 0.00 0.00 0.00 | 0.49 | 0.01 |
| Br65 | 2.27 | −1.09 0.03 1.99 | 0.27 | 0.00 |
| Br59 | 2.27 | −1.14 0.00 −1.96 | 0.29 | 0.00 |
| Br52 | 2.40 | 1.90 1.47 −0.07 | 0.36 | −0.35 |
| Br42 | 2.41 | 1.80 −1.60 −0.04 | 0.37 | −0.36 |
| Br62 | 4.14 | −3.67 1.92 0.04 | 0.07 | 0.00 |
| Br63 | 4.22 | −0.88 3.66 −1.90 | 0.18 | −0.01 |
| Br22 | 4.28 | −3.75 −2.06 0.07 | 0.07 | 0.00 |
| Br19 | 4.44 | −0.75 −3.93 1.94 | 0.17 | −0.01 |
| Br17 | 4.47 | −0.72 −3.93 −2.01 | 0.15 | −0.01 |
| Br71 | 4.54 | −0.89 3.95 2.05 | 0.03 | 0.00 |
| Br64 | 4.73 | 1.79 2.00 3.90 | 0.04 | 0.00 |
| Br84 | 4.81 | 1.85 −2.03 3.95 | 0.07 | 0.00 |
| Br80 | 4.82 | 1.84 1.84 −4.06 | 0.04 | 0.00 |

These pairs are much closer than any of their kind in the perfect crystal: Br–Br at 3.07 Å.

VASP's levels round the last filled one were these, in eV.

```
 spin component 1
 k-point     1 :       0.2300    0.2700    0.3330
  band No.  band energies     occupation
    350      -1.2661      1.00000
    351      -1.2365      1.00000
    352      -1.2200      1.00000
    353      -1.1793      1.00000
    354      -1.1638      1.00000
    355      -1.1253      1.00000
    356      -0.5896      0.00000
    357       0.7036      0.00000
    358       0.7274      0.00000
    359       1.6629      0.00000
    360       1.6988      0.00000
    361       1.7123      0.00000
 spin component 2
 k-point     1 :       0.2300    0.2700    0.3330
  band No.  band energies     occupation
    351      -1.2630      1.00000
    352      -1.2415      1.00000
    353      -1.2235      1.00000
    354      -1.1866      1.00000
    355      -1.1704      1.00000
    356      -1.1305      1.00000
    357       0.7000      0.00000
    358       0.7270      0.00000
    359       1.6628      0.00000
    360       1.6988      0.00000
    361       1.7123      0.00000
    362       1.7295      0.00000
```

The mean potential at the atoms differs from the perfect cell's so that +0.010 eV is added to each, and the perfect cell's highest filled level, −1.221 eV, is taken away. The shares are from VASP's projections on the atoms.

| Spin | Band | Level (eV) | Filling | Atoms spanned | Largest shares |
|---|---|---|---|---|---|
| up | 355 | 0.11 | 1.00 | 8 | Br59 24%, Br65 23%, Br62 9% |
| up | 356 | 0.64 | 0.00 | 2.4 | Br42 46%, Br52 45% |
| down | 356 | 0.10 | 1.00 | 7.8 | Br65 25%, Br59 23%, Br62 9% |
| down | 357 | 1.93 | 0.00 | 6 | Pb90 25%, Br63 16%, Br69 16% |

E_defect − E_perfect = −1396.0908 − (−1401.6158) = 5.525 eV.

With the second sampling of k the same atoms gave this.

```
   1 F= -.13960903E+04 E0= -.13960903E+04  d E =-.938846E-14  mag=    -1.0000
```

There the difference is −1396.0903 − (−1401.6177) = 5.527 eV. The error bar is √(0.002² + 0.002²), which is rounded to 0.01 eV.

Against the pure elements, with E_F = 0, E_f = 5.525 + (−12.697) − (−11.032) = 3.86 ± 0.01 eV. It becomes 3.86 + (−6.65) − (−3.67) = 0.88 eV when fixed by the rival phases.

##### Charge −1

VASP printed this energy after each step of the relaxation, in eV, and then these last iterations.

```
   1 F= -.13967115E+04 E0= -.13967115E+04  d E =-.197465E-29
   1 F= -.13967248E+04 E0= -.13967248E+04  d E =-.139672E+04
   2 F= -.13967731E+04 E0= -.13967731E+04  d E =-.139677E+04
   3 F= -.13967745E+04 E0= -.13967745E+04  d E =-.139677E+04
   4 F= -.13967798E+04 E0= -.13967798E+04  d E =-.139678E+04
   1 F= -.13967803E+04 E0= -.13967803E+04  d E =-.963459E-13

       N       E                     dE             d eps       ncg     rms          rms(c)
...
DAV:   3    -0.139678030268E+04    0.53932E-01   -0.19896E-01   800   0.804E-01    0.556E-01
DAV:   4    -0.139678075886E+04   -0.45619E-03   -0.86497E-02   976   0.499E-01    0.471E-01
DAV:   5    -0.139678115982E+04   -0.40096E-03   -0.15018E-02   968   0.228E-01    0.335E-01
DAV:   6    -0.139678055492E+04    0.60490E-03   -0.24603E-03   864   0.110E-01    0.206E-01
DAV:   7    -0.139678034851E+04    0.20642E-03   -0.24198E-03   848   0.838E-02    0.651E-02
DAV:   8    -0.139678032391E+04    0.24600E-04   -0.48735E-04   472   0.533E-02
   1 F= -.13967803E+04 E0= -.13967803E+04  d E =-.963459E-13

  free  energy   TOTEN  =     -1396.78032391 eV
  energy  without entropy=    -1396.78032391  energy(sigma->0) =    -1396.78032391
```

At this charge every ion could keep its nominal one. It started from the perfect crystal's positions, slightly shaken. In 6 steps F fell by 0.07 eV, E0 ended at −1396.7803 eV, and the largest force ended at 0.036 eV/Å. Its electrons are even in number, and this run had no unpaired spins. The relaxation and the second sampling of k took 26 min of wall time on 16 CPU cores.

Its atoms are Ti 1 to 11, Ga 12, Br 13 to 84, Sn 85 to 88 and Pb 89 to 90. These are the relaxed atoms nearest to the defect, and any others that moved far.

| Atom | From the defect (Å) | Offset x, y, z (Å) | Moved (Å) |
|---|---|---|---|
| Ga12 (the defect's) | 0.00 | 0.00 0.00 0.00 | 0.02 |
| Br52 | 2.34 | 1.41 1.87 −0.03 | 0.06 |
| Br65 | 2.35 | −1.36 0.03 1.91 | 0.01 |
| Br42 | 2.35 | 1.33 −1.93 −0.04 | 0.05 |
| Br59 | 2.35 | −1.41 0.05 −1.88 | 0.06 |
| Br73 | 4.46 | 3.99 −0.04 −1.99 | 0.05 |
| Br63 | 4.48 | −1.46 3.76 −1.94 | 0.09 |
| Br62 | 4.51 | −4.06 1.97 0.07 | 0.05 |
| Br45 | 4.58 | 4.13 −0.09 1.97 | 0.02 |
| Br22 | 4.61 | −4.17 −1.96 0.09 | 0.01 |
| Br64 | 4.63 | 1.28 2.08 3.93 | 0.01 |
| Br17 | 4.64 | −1.32 −3.93 −2.07 | 0.03 |
| Br84 | 4.65 | 1.31 −2.03 3.97 | 0.01 |
| Br19 | 4.65 | −1.34 −3.96 2.04 | 0.01 |

VASP's levels round the last filled one were these, in eV.

```
 k-point     1 :       0.2300    0.2700    0.3330
  band No.  band energies     occupation
    351      -0.6332      2.00000
    352      -0.5731      2.00000
    353      -0.5533      2.00000
    354      -0.3927      2.00000
    355      -0.3747      2.00000
    356      -0.3516      2.00000
    357       0.5426      0.00000
    358       0.8167      0.00000
    359       1.5079      0.00000
    360       1.5395      0.00000
    361       1.5733      0.00000
    362       1.5868      0.00000
```

The mean potential at the atoms differs from the perfect cell's so that +0.002 eV is added to each, and the perfect cell's highest filled level, −1.221 eV, is taken away. The shares are from VASP's projections on the atoms.

| Band | Level (eV) | Filling | Atoms spanned | Largest shares |
|---|---|---|---|---|
| 351 | 0.59 | 1.00 | 5.7 | Br42 25%, Br52 24%, Br59 18% |
| 352 | 0.65 | 1.00 | 5.6 | Br59 29%, Br65 21%, Br52 15% |
| 353 | 0.67 | 1.00 | 5.8 | Br52 25%, Br42 19%, Br65 19% |
| 354 | 0.83 | 1.00 | 4.1 | Br52 31%, Br42 31%, Br59 23% |
| 355 | 0.85 | 1.00 | 3.6 | Br65 41%, Br59 28%, Br42 16% |
| 356 | 0.87 | 1.00 | 3.6 | Br52 37%, Br65 28%, Br42 25% |
| 357 | 1.77 | 0.00 | 5.4 | Pb89 27%, Br20 17%, Br33 17% |

VASP's potentials at the atoms were these, in eV.

```
       1 -62.6950       2 -62.5400       3 -62.6728       4 -62.6968       5 -62.7047
       6 -62.7399       7 -62.4698       8 -62.5162       9 -62.4781      10 -62.4528
      11 -62.4312      12 -73.8311      13 -69.8838      14 -69.9614      15 -69.9670
      16 -70.0295      17 -69.7335      18 -69.9815      19 -69.6933      20 -70.0219
      21 -69.9843      22 -69.7913      23 -70.0313      24 -69.8582      25 -69.9870
      26 -69.9823      27 -70.0249      28 -69.9795      29 -70.0282      30 -69.9480
      31 -69.9783      32 -69.8082      33 -70.0271      34 -69.7472      35 -69.9891
      36 -69.9567      37 -70.0107      38 -70.0001      39 -69.8518      40 -69.9882
      41 -69.7591      42 -68.4672      43 -69.8740      44 -69.9834      45 -69.7763
      46 -70.0227      47 -69.8240      48 -69.9832      49 -69.9434      50 -69.8525
      51 -69.7466      52 -68.4384      53 -69.9417      54 -69.7938      55 -69.9797
      56 -69.7103      57 -69.7610      58 -69.8071      59 -68.5224      60 -69.9535
      61 -69.7201      62 -69.8438      63 -69.7579      64 -69.7193      65 -68.4453
      66 -69.7673      67 -69.8116      68 -69.8408      69 -69.7477      70 -69.9844
      71 -69.7204      72 -69.8264      73 -69.8260      74 -69.7399      75 -69.7865
      76 -69.7355      77 -69.9848      78 -70.0350      79 -69.9264      80 -69.7040
      81 -69.8504      82 -69.7365      83 -69.9612      84 -69.6863      85-112.9328
      86-113.0723      87-113.0927      88-112.9517      89-103.7883      90-103.4897
```

The point-charge model gives +0.324 eV for the images. Beyond 6.55 Å the 54 far atoms' potentials differ from the model's by −0.011 V, with a scatter of 0.048 V. So E_corr = 0.324 − (−1)(−0.011) = +0.312 eV.

E_defect − E_perfect = −1396.7803 − (−1401.6158) = 4.835 eV.

With the second sampling of k the same atoms gave this.

```
   1 F= -.13967722E+04 E0= -.13967722E+04  d E =-.154035E-20
```

There the difference is −1396.7722 − (−1401.6177) = 4.845 eV. The error bar is √(0.010² + 0.048² + 0.002²), which is rounded to 0.05 eV.

Against the pure elements, with E_F = 0, E_f = 4.835 + (0.312) + (−12.697) − (−11.032) + (−1)(−1.643) = 5.13 ± 0.05 eV. It becomes 5.13 + (−6.65) − (−3.67) = 2.15 eV when fixed by the rival phases.

##### Its transition levels

Its lowest states cross where E_F = (3.86 − (3.67))/1 = 0.19 eV, from +1 to 0 and E_F = (5.13 − (3.86))/1 = 1.27 eV, from 0 to −1.

#### The Se-on-Br substitute, on site Br1

##### Charge +1

VASP printed this energy after each step of the relaxation, in eV, and then these last iterations.

```
   1 F= -.14003395E+04 E0= -.14003395E+04  d E =-.615573E-08
   1 F= -.14004409E+04 E0= -.14004409E+04  d E =-.140044E+04
   2 F= -.14005142E+04 E0= -.14005142E+04  d E =-.140051E+04
   3 F= -.14005513E+04 E0= -.14005513E+04  d E =-.140055E+04
   4 F= -.14005892E+04 E0= -.14005892E+04  d E =-.140059E+04
   5 F= -.14005982E+04 E0= -.14005982E+04  d E =-.140060E+04
   6 F= -.14006223E+04 E0= -.14006223E+04  d E =-.140062E+04
   7 F= -.14006273E+04 E0= -.14006273E+04  d E =-.140063E+04
   8 F= -.14006376E+04 E0= -.14006376E+04  d E =-.140064E+04
   9 F= -.14006408E+04 E0= -.14006408E+04  d E =-.140064E+04
  10 F= -.14006445E+04 E0= -.14006445E+04  d E =-.140064E+04
  11 F= -.14006461E+04 E0= -.14006461E+04  d E =-.140065E+04
  12 F= -.14006471E+04 E0= -.14006471E+04  d E =-.140065E+04
  13 F= -.14006481E+04 E0= -.14006481E+04  d E =-.140065E+04
  14 F= -.14006488E+04 E0= -.14006488E+04  d E =-.140065E+04
   1 F= -.14006490E+04 E0= -.14006490E+04  d E =-.111876E-11

       N       E                     dE             d eps       ncg     rms          rms(c)
...
DAV:   3    -0.140064803483E+04    0.42251E-01   -0.15259E-01   824   0.873E-01    0.556E-01
DAV:   4    -0.140064976102E+04   -0.17262E-02   -0.69400E-02   968   0.448E-01    0.416E-01
DAV:   5    -0.140064971757E+04    0.43443E-04   -0.12129E-02   928   0.200E-01    0.287E-01
DAV:   6    -0.140064919192E+04    0.52565E-03   -0.42018E-03   920   0.139E-01    0.162E-01
DAV:   7    -0.140064905866E+04    0.13326E-03   -0.22507E-03   856   0.825E-02    0.570E-02
DAV:   8    -0.140064902149E+04    0.37167E-04   -0.30991E-04   424   0.456E-02
   1 F= -.14006490E+04 E0= -.14006490E+04  d E =-.111876E-11

  free  energy   TOTEN  =     -1400.64902149 eV
  energy  without entropy=    -1400.64902149  energy(sigma->0) =    -1400.64902149
```

It has 2 holes more than the nominal charges would give. It started from the neutral state's atoms. In 16 steps F fell by 0.31 eV, E0 ended at −1400.6490 eV, and the largest force ended at 0.024 eV/Å. Its electrons are even in number, and this run had no unpaired spins. The relaxation and the second sampling of k took 45 min of wall time on 16 CPU cores.

Its atoms are Ti 1 to 12, Se 13, Br 14 to 84, Sn 85 to 88 and Pb 89 to 90. These are the relaxed atoms nearest to the defect, and any others that moved far.

| Atom | From the defect (Å) | Offset x, y, z (Å) | Moved (Å) |
|---|---|---|---|
| Se13 (the defect's) | 0.00 | 0.00 0.00 0.00 | 1.14 |
| Br56 | 2.32 | −1.26 1.56 −1.17 | 0.51 |
| Sn86 | 2.61 | 2.01 −0.19 −1.65 | 0.47 |
| Br54 | 3.58 | −1.88 1.50 2.66 | 0.11 |
| Br52 | 3.59 | −1.82 −2.69 −1.53 | 0.21 |
| Br64 | 3.88 | −1.85 −2.30 2.51 | 0.11 |
| Br79 | 3.90 | 0.82 −0.40 −3.79 | 0.41 |
| Br55 | 3.91 | 0.94 3.72 0.75 | 0.23 |
| Ti7 | 4.13 | −3.20 −0.41 2.57 | 0.06 |
| Br27 | 4.13 | 3.29 −2.21 −1.15 | 0.52 |
| Br37 | 4.19 | 3.53 1.72 −1.45 | 0.24 |
| Br71 | 4.53 | −4.48 −0.34 0.63 | 0.18 |
| Br22 | 4.67 | 0.87 −0.43 4.57 | 0.08 |
| Br46 | 4.68 | 0.87 −4.55 0.64 | 0.09 |
| Pb90 | 4.82 | −3.09 1.09 −3.54 | 0.49 |
| Br69 | 6.25 | −4.30 3.31 −3.11 | 0.58 |

VASP's levels round the last filled one were these, in eV.

```
 k-point     1 :       0.2300    0.2700    0.3330
  band No.  band energies     occupation
    348      -1.1971      2.00000
    349      -1.1895      2.00000
    350      -1.1623      2.00000
    351      -1.1543      2.00000
    352      -1.1220      2.00000
    353      -1.1130      2.00000
    354      -0.4069      0.00000
    355       0.8742      0.00000
    356       1.0238      0.00000
    357       1.6226      0.00000
    358       1.6613      0.00000
    359       1.6963      0.00000
```

The mean potential at the atoms differs from the perfect cell's so that −0.001 eV is added to each, and the perfect cell's highest filled level, −1.221 eV, is taken away. The shares are from VASP's projections on the atoms.

| Band | Level (eV) | Filling | Atoms spanned | Largest shares |
|---|---|---|---|---|
| 353 | 0.11 | 1.00 | 24.5 | Br34 10%, Br21 7%, Br44 7% |
| 354 | 0.81 | 0.00 | 6.5 | Pb90 22%, Br63 19%, Br82 19% |

VASP's potentials at the atoms were these, in eV.

```
       1 -62.3391       2 -62.3512       3 -62.5323       4 -62.4144       5 -62.4339
       6 -62.3705       7 -62.6272       8 -62.5562       9 -62.4030      10 -62.4978
      11 -62.5069      12 -62.5600      13 -63.5398      14 -69.7845      15 -69.6890
      16 -69.6726      17 -69.6259      18 -69.6469      19 -69.6107      20 -69.7555
      21 -69.6537      22 -69.6879      23 -69.6047      24 -69.6518      25 -69.8168
      26 -69.6790      27 -70.0909      28 -69.6734      29 -69.5885      30 -69.6334
      31 -69.7813      32 -69.6836      33 -69.6130      34 -69.6733      35 -69.7499
      36 -69.5921      37 -70.0498      38 -69.7088      39 -69.7172      40 -69.6062
      41 -69.7882      42 -69.9113      43 -69.8097      44 -69.7551      45 -69.6609
      46 -69.8328      47 -69.6623      48 -69.6658      49 -69.6703      50 -69.8023
      51 -69.7365      52 -69.9055      53 -69.8312      54 -69.9480      55 -69.7528
      56 -71.9620      57 -69.7674      58 -69.8474      59 -69.8359      60 -69.7029
      61 -69.7617      62 -69.9171      63 -70.4835      64 -69.9012      65 -69.8055
      66 -69.6587      67 -69.8095      68 -69.8101      69 -70.2063      70 -69.6914
      71 -69.9202      72 -69.7899      73 -69.8420      74 -69.8555      75 -69.8341
      76 -69.6754      77 -69.5946      78 -69.6374      79 -70.1500      80 -69.7955
      81 -69.6079      82 -70.4567      83 -69.8317      84 -69.7534      85-112.9108
      86-113.1739      87-112.7939      88-112.8981      89-103.4190      90-104.1556
```

The point-charge model gives +0.324 eV for the images. Beyond 6.55 Å the 55 far atoms' potentials differ from the model's by +0.028 V, with a scatter of 0.079 V. So E_corr = 0.324 − (+1)(0.028) = +0.296 eV.

E_defect − E_perfect = −1400.6490 − (−1401.6158) = 0.967 eV.

With the second sampling of k the same atoms gave this.

```
   1 F= -.14006514E+04 E0= -.14006514E+04  d E =-.629616E-49
```

There the difference is −1400.6514 − (−1401.6177) = 0.966 eV. The error bar is √(0.001² + 0.079² + 0.002²), which is rounded to 0.08 eV.

Against the pure elements, with E_F = 0, E_f = 0.967 + (0.296) + (−13.062) − (−14.157) + (+1)(−1.643) = 0.71 ± 0.08 eV. It becomes 0.71 + (0.02) − (0.00) = 0.73 eV when fixed by the rival phases.

##### Charge 0

VASP printed this energy after each step of the relaxation, in eV, and then these last iterations.

```
   1 F= -.14008309E+04 E0= -.14008309E+04  d E =-.503567E-44  mag=     1.0000
   1 F= -.14009367E+04 E0= -.14009367E+04  d E =-.140094E+04  mag=     1.0000
   2 F= -.14010263E+04 E0= -.14010263E+04  d E =-.140103E+04  mag=     1.0000
   3 F= -.14010469E+04 E0= -.14010469E+04  d E =-.140105E+04  mag=     1.0000
   4 F= -.14010898E+04 E0= -.14010898E+04  d E =-.140109E+04  mag=     1.0000
   5 F= -.14011055E+04 E0= -.14011055E+04  d E =-.140111E+04  mag=     1.0000
   6 F= -.14011178E+04 E0= -.14011178E+04  d E =-.140112E+04  mag=     1.0000
   7 F= -.14011212E+04 E0= -.14011212E+04  d E =-.140112E+04  mag=     1.0000
   8 F= -.14011240E+04 E0= -.14011240E+04  d E =-.140112E+04  mag=     1.0000
   9 F= -.14011267E+04 E0= -.14011267E+04  d E =-.140113E+04  mag=     1.0000
  10 F= -.14011277E+04 E0= -.14011277E+04  d E =-.140113E+04  mag=     1.0000
   1 F= -.14011283E+04 E0= -.14011283E+04  d E =-.155075E-21  mag=     1.0000
   1 F= -.14009249E+04 E0= -.14009249E+04  d E =-.116182E-19  mag=     0.9997
   1 F= -.14011293E+04 E0= -.14011293E+04  d E =-.239768E-12  mag=     1.0000

       N       E                     dE             d eps       ncg     rms          rms(c)
...
DAV:  14    -0.140114977988E+04    0.34987E-02   -0.58089E-03  1896   0.139E-01    0.913E-01
DAV:  15    -0.140114251661E+04    0.72633E-02   -0.87250E-03  1800   0.208E-01    0.731E-01
DAV:  16    -0.140113221110E+04    0.10306E-01   -0.14074E-02  2064   0.410E-01    0.372E-01
DAV:  17    -0.140112974408E+04    0.24670E-02   -0.18492E-02  1864   0.263E-01    0.273E-01
DAV:  18    -0.140112942862E+04    0.31546E-03   -0.86906E-03  1736   0.140E-01    0.152E-01
DAV:  19    -0.140112928303E+04    0.14559E-03   -0.84681E-04  1224   0.556E-02
   1 F= -.14011293E+04 E0= -.14011293E+04  d E =-.239768E-12  mag=     1.0000

  free  energy   TOTEN  =     -1401.12928303 eV
  energy  without entropy=    -1401.12928303  energy(sigma->0) =    -1401.12928303
```

It has 1 hole more than the nominal charges would give. It started from PET-MAD's structure, slightly shaken. In 14 steps F fell by 0.30 eV, E0 ended at −1401.1293 eV, and the largest force ended at 0.052 eV/Å. The cell's moment is 1.00 μB. The relaxation and the second sampling of k took 60 min of wall time on 16 CPU cores.

Its atoms are Ti 1 to 12, Se 13, Br 14 to 84, Sn 85 to 88 and Pb 89 to 90. These are the relaxed atoms nearest to the defect, and any others that moved far or hold much spin, with the moments that VASP found in their spheres.

| Atom | From the defect (Å) | Offset x, y, z (Å) | Moved (Å) | Moment (μB) |
|---|---|---|---|---|
| Se13 (the defect's) | 0.00 | 0.00 0.00 0.00 | 0.50 | 0.08 |
| Br56 | 2.35 | −1.44 1.43 −1.19 | 0.96 | 0.06 |
| Sn86 | 2.56 | 1.73 −0.09 −1.88 | 0.19 | 0.00 |
| Br54 | 3.75 | −2.35 1.71 2.37 | 0.18 | 0.00 |
| Br52 | 3.77 | −2.34 −2.32 −1.84 | 0.09 | 0.00 |
| Br64 | 3.85 | −2.40 −2.07 2.19 | 0.01 | 0.00 |
| Br55 | 4.00 | 0.56 3.95 0.38 | 0.23 | 0.00 |
| Br79 | 4.01 | 0.45 −0.19 −3.98 | 0.22 | 0.00 |
| Br27 | 4.12 | 3.15 −2.09 −1.63 | 0.16 | 0.00 |
| Br37 | 4.12 | 3.19 1.89 −1.80 | 0.11 | 0.00 |
| Br22 | 4.20 | 0.40 −0.20 4.18 | 0.07 | 0.00 |
| Br70 | 4.28 | 3.05 −2.04 2.20 | 0.18 | 0.00 |
| Br39 | 4.31 | 3.16 1.91 2.23 | 0.03 | 0.00 |
| Br46 | 4.34 | 0.47 −4.31 0.18 | 0.08 | 0.00 |
| Pb90 | 5.30 | −3.59 1.65 −3.53 | 0.25 | 0.12 |
| Br63 | 6.43 | −5.21 −0.40 −3.75 | 0.11 | 0.13 |
| Br82 | 6.45 | −2.24 1.73 −5.79 | 0.04 | 0.14 |
| Br69 | 7.37 | −5.17 3.77 −3.67 | 0.11 | 0.16 |

VASP's levels round the last filled one were these, in eV.

```
 spin component 1
 k-point     1 :       0.2300    0.2700    0.3330
  band No.  band energies     occupation
    349      -1.1314      1.00000
    350      -1.0910      1.00000
    351      -1.0442      1.00000
    352      -1.0157      1.00000
    353      -0.9141      1.00000
    354      -0.5298      1.00000
    355       0.7152      0.00000
    356       1.4413      0.00000
    357       1.6709      0.00000
    358       1.6886      0.00000
    359       1.7072      0.00000
    360       1.7262      0.00000
 spin component 2
 k-point     1 :       0.2300    0.2700    0.3330
  band No.  band energies     occupation
    348      -1.1037      1.00000
    349      -1.0535      1.00000
    350      -1.0287      1.00000
    351      -0.9856      1.00000
    352      -0.9615      1.00000
    353      -0.7608      1.00000
    354      -0.0406      0.00000
    355       0.7153      0.00000
    356       1.5429      0.00000
    357       1.6720      0.00000
    358       1.6870      0.00000
    359       1.7056      0.00000
```

The mean potential at the atoms differs from the perfect cell's so that −0.020 eV is added to each, and the perfect cell's highest filled level, −1.221 eV, is taken away. The shares are from VASP's projections on the atoms.

| Spin | Band | Level (eV) | Filling | Atoms spanned | Largest shares |
|---|---|---|---|---|---|
| up | 350 | 0.11 | 1.00 | 4.6 | Br82 36%, Br69 29%, Br80 5% |
| up | 351 | 0.16 | 1.00 | 5.4 | Br69 32%, Br63 27%, Br82 7% |
| up | 352 | 0.18 | 1.00 | 6.2 | Br63 33%, Br82 15%, Br69 14% |
| up | 353 | 0.29 | 1.00 | 4.7 | Se13 43%, Br56 10%, Br82 8% |
| up | 354 | 0.67 | 1.00 | 7.2 | Br69 17%, Pb90 16%, Se13 16% |
| up | 355 | 1.92 | 0.00 | 5.3 | Pb89 27%, Br21 17%, Br34 17% |
| down | 349 | 0.15 | 1.00 | 5 | Br63 31%, Br82 31%, Br69 5% |
| down | 350 | 0.17 | 1.00 | 3.9 | Br82 38%, Br69 32%, Br79 4% |
| down | 351 | 0.21 | 1.00 | 4.7 | Br63 35%, Br69 28%, Br82 9% |
| down | 352 | 0.24 | 1.00 | 6.2 | Br69 27%, Br63 24%, Br82 15% |
| down | 353 | 0.44 | 1.00 | 3.2 | Se13 54%, Br56 15%, Br82 5% |
| down | 354 | 1.16 | 0.00 | 6.3 | Pb90 20%, Br69 20%, Br82 18% |

E_defect − E_perfect = −1401.1293 − (−1401.6158) = 0.487 eV.

With the second sampling of k the same atoms gave this.

```
   1 F= -.14011286E+04 E0= -.14011286E+04  d E =-.199383E-19  mag=     1.0000
```

There the difference is −1401.1286 − (−1401.6177) = 0.489 eV. The error bar is √(0.003² + 0.001²), which is rounded to 0.01 eV.

Against the pure elements, with E_F = 0, E_f = 0.487 + (−13.062) − (−14.157) = 1.58 ± 0.01 eV. It becomes 1.58 + (0.02) − (0.00) = 1.60 eV when fixed by the rival phases.

##### Charge −1

VASP printed this energy after each step of the relaxation, in eV, and then these last iterations.

```
   1 F= -.14002893E+04 E0= -.14002883E+04  d E =-.211784E-02
   1 F= -.14004848E+04 E0= -.14004848E+04  d E =-.140048E+04
   2 F= -.14007797E+04 E0= -.14007797E+04  d E =-.140078E+04
   3 F= -.14009815E+04 E0= -.14009815E+04  d E =-.140098E+04
   4 F= -.14009725E+04 E0= -.14009725E+04  d E =-.140097E+04
   5 F= -.14010397E+04 E0= -.14010397E+04  d E =-.140104E+04
   6 F= -.14010999E+04 E0= -.14010999E+04  d E =-.140110E+04
   7 F= -.14011235E+04 E0= -.14011235E+04  d E =-.140112E+04
   8 F= -.14011330E+04 E0= -.14011330E+04  d E =-.140113E+04
   9 F= -.14011394E+04 E0= -.14011394E+04  d E =-.140114E+04
  10 F= -.14011429E+04 E0= -.14011429E+04  d E =-.140114E+04
  11 F= -.14011446E+04 E0= -.14011446E+04  d E =-.140114E+04
  12 F= -.14011455E+04 E0= -.14011455E+04  d E =-.140115E+04
   1 F= -.14011461E+04 E0= -.14011461E+04  d E =-.253768E-25
   1 F= -.14008841E+04 E0= -.14008841E+04  d E =-.335394E-26
   1 F= -.14011462E+04 E0= -.14011462E+04  d E =-.580828E-20

       N       E                     dE             d eps       ncg     rms          rms(c)
...
DAV:  13    -0.140115996739E+04    0.21599E-01   -0.86229E-02   968   0.582E-01    0.119E+00
DAV:  14    -0.140115672225E+04    0.32451E-02   -0.11961E-02   960   0.191E-01    0.105E+00
DAV:  15    -0.140115295035E+04    0.37719E-02   -0.50032E-03   872   0.147E-01    0.884E-01
DAV:  16    -0.140114605923E+04    0.68911E-02   -0.22782E-02   992   0.385E-01    0.293E-01
DAV:  17    -0.140114617182E+04   -0.11259E-03   -0.12329E-02   920   0.176E-01    0.172E-01
DAV:  18    -0.140114624598E+04   -0.74162E-04   -0.13369E-03   720   0.642E-02
   1 F= -.14011462E+04 E0= -.14011462E+04  d E =-.580828E-20

  free  energy   TOTEN  =     -1401.14624598 eV
  energy  without entropy=    -1401.14624598  energy(sigma->0) =    -1401.14624598
```

At this charge every ion could keep its nominal one. It started from the perfect crystal's positions, slightly shaken. In 16 steps F fell by 0.86 eV, E0 ended at −1401.1463 eV, and the largest force ended at 0.042 eV/Å. Its electrons are even in number, and this run had no unpaired spins. The relaxation and the second sampling of k took 72 min of wall time on 16 CPU cores.

Its atoms are Ti 1 to 12, Se 13, Br 14 to 84, Sn 85 to 88 and Pb 89 to 90. These are the relaxed atoms nearest to the defect, and any others that moved far.

| Atom | From the defect (Å) | Offset x, y, z (Å) | Moved (Å) |
|---|---|---|---|
| Se13 (the defect's) | 0.00 | 0.00 0.00 0.00 | 0.28 |
| Br56 | 2.46 | −1.68 1.16 −1.36 | 1.06 |
| Sn86 | 2.51 | 1.60 −0.10 −1.93 | 0.06 |
| Br54 | 3.82 | −2.55 1.79 2.21 | 0.17 |
| Br64 | 3.85 | −2.59 −2.00 2.04 | 0.02 |
| Br55 | 3.92 | 0.36 3.90 0.19 | 0.11 |
| Br52 | 3.93 | −2.50 −2.30 −1.98 | 0.10 |
| Br22 | 4.03 | 0.24 −0.17 4.02 | 0.05 |
| Br70 | 4.06 | 2.89 −1.99 2.05 | 0.17 |
| Br79 | 4.10 | 0.39 −0.16 −4.08 | 0.22 |
| Br37 | 4.11 | 3.10 1.89 −1.94 | 0.09 |
| Br27 | 4.14 | 3.10 −2.07 −1.80 | 0.08 |
| Br39 | 4.16 | 3.00 1.97 2.09 | 0.02 |
| Br46 | 4.26 | 0.31 −4.25 0.00 | 0.10 |
| Pb90 | 5.42 | −3.72 1.90 −3.45 | 0.45 |

VASP's levels round the last filled one were these, in eV.

```
 k-point     1 :       0.2300    0.2700    0.3330
  band No.  band energies     occupation
    349      -0.4420      2.00000
    350      -0.3397      2.00000
    351      -0.3236      2.00000
    352      -0.2720      2.00000
    353      -0.2289      2.00000
    354       0.0614      2.00000
    355       0.5811      0.00000
    356       1.5198      0.00000
    357       1.5627      0.00000
    358       1.5800      0.00000
    359       1.6137      0.00000
    360       1.6196      0.00000
```

The mean potential at the atoms differs from the perfect cell's so that −0.028 eV is added to each, and the perfect cell's highest filled level, −1.221 eV, is taken away. The shares are from VASP's projections on the atoms.

| Band | Level (eV) | Filling | Atoms spanned | Largest shares |
|---|---|---|---|---|
| 349 | 0.75 | 1.00 | 4.1 | Br69 35%, Br63 30%, Br82 17% |
| 350 | 0.85 | 1.00 | 3.7 | Se13 45%, Br82 18%, Br56 15% |
| 351 | 0.87 | 1.00 | 4.2 | Br82 37%, Br69 27%, Se13 13% |
| 352 | 0.92 | 1.00 | 2.7 | Br69 49%, Br63 36%, Br82 3% |
| 353 | 0.96 | 1.00 | 2.5 | Br63 48%, Br82 41% |
| 354 | 1.25 | 1.00 | 5.9 | Br82 23%, Br69 22%, Br63 17% |
| 355 | 1.77 | 0.00 | 5.3 | Pb89 27%, Br21 17%, Br34 17% |

VASP's potentials at the atoms were these, in eV.

```
       1 -62.6663       2 -62.6419       3 -62.5476       4 -62.7291       5 -62.6495
       6 -62.7049       7 -62.5496       8 -62.6297       9 -62.4527      10 -62.4088
      11 -62.4530      12 -62.4240      13 -62.1592      14 -69.8532      15 -69.9636
      16 -69.9824      17 -69.9931      18 -69.7606      19 -69.9589      20 -69.7611
      21 -69.9938      22 -70.0140      23 -69.9230      24 -69.9933      25 -69.8096
      26 -69.9379      27 -69.7483      28 -69.9881      29 -69.9527      30 -69.9925
      31 -69.8291      32 -69.9865      33 -69.9197      34 -69.9879      35 -69.7270
      36 -69.9557      37 -69.6416      38 -69.9932      39 -69.9548      40 -69.9322
      41 -69.8703      42 -69.8027      43 -69.7273      44 -69.8571      45 -70.0064
      46 -69.8950      47 -69.9873      48 -69.7952      49 -69.9337      50 -69.7915
      51 -69.7280      52 -69.7380      53 -69.8117      54 -69.8437      55 -69.9435
      56 -70.0611      57 -69.6774      58 -69.9031      59 -69.7266      60 -69.9552
      61 -69.7043      62 -69.8121      63 -68.1603      64 -69.8362      65 -69.7545
      66 -69.7030      67 -69.8081      68 -69.9109      69 -68.1993      70 -70.0425
      71 -69.8150      72 -69.7999      73 -69.7714      74 -69.7339      75 -69.8983
      76 -69.7318      77 -69.9590      78 -69.9943      79 -69.6144      80 -69.6571
      81 -69.9225      82 -68.1572      83 -69.8213      84 -69.7552      85-112.9058
      86-112.6697      87-113.0810      88-112.9414      89-103.7546      90-101.8990
```

Br63, 6.6 Å away, lies 1.7 V from the far atoms' median. So the alignment leaves out Br63. Br69, 7.8 Å away, lies 1.7 V from the far atoms' median. So the alignment leaves out Br69. Br82, 6.6 Å away, lies 1.6 V from the far atoms' median. So the alignment leaves out Br82.

The point-charge model gives +0.324 eV for the images. Beyond 6.55 Å the 59 remaining far atoms' potentials differ from the model's by −0.071 V, with a scatter of 0.135 V. So E_corr = 0.324 − (−1)(−0.071) = +0.252 eV.

E_defect − E_perfect = −1401.1463 − (−1401.6158) = 0.470 eV.

With the second sampling of k the same atoms gave this.

```
   1 F= -.14011460E+04 E0= -.14011460E+04  d E =-.154385E-36
```

There the difference is −1401.1460 − (−1401.6177) = 0.472 eV. The error bar is √(0.002² + 0.135² + 0.000²), which is rounded to 0.14 eV.

Against the pure elements, with E_F = 0, E_f = 0.470 + (0.252) + (−13.062) − (−14.157) + (−1)(−1.643) = 3.46 ± 0.14 eV. It becomes 3.46 + (0.02) − (0.00) = 3.48 eV when fixed by the rival phases.

##### Its transition levels

Its lowest states cross where E_F = (1.58 − (0.71))/1 = 0.87 eV, from +1 to 0 and E_F = (3.46 − (1.58))/1 = 1.88 eV, from 0 to −1.

#### The In-on-Pb substitute, on site Pb1

##### Charge +1, with two parallel spins

VASP printed this energy after each step of the relaxation, in eV, and then these last iterations.

```
   1 F= -.13668878E+04 E0= -.13668859E+04  d E =-.383172E-02  mag=     2.0000
   1 F= -.13668898E+04 E0= -.13668883E+04  d E =-.136689E+04  mag=     2.0000
   2 F= -.13669037E+04 E0= -.13669023E+04  d E =-.136690E+04  mag=     2.0000
   3 F= -.13669059E+04 E0= -.13669043E+04  d E =-.136691E+04  mag=     2.0000
   4 F= -.13669085E+04 E0= -.13669070E+04  d E =-.136691E+04  mag=     2.0000
   5 F= -.13669103E+04 E0= -.13669090E+04  d E =-.136691E+04  mag=     2.0000
   1 F= -.13669110E+04 E0= -.13669097E+04  d E =-.259280E-02  mag=     2.0000
   1 F= -.13666952E+04 E0= -.13666938E+04  d E =-.286069E-02  mag=     2.0000
   1 F= -.13669112E+04 E0= -.13669098E+04  d E =-.263713E-02  mag=     2.0000

       N       E                     dE             d eps       ncg     rms          rms(c)
...
DAV:  16    -0.136691270127E+04    0.86506E-03   -0.15537E-02  1912   0.271E-01    0.390E-01
DAV:  17    -0.136691138228E+04    0.13190E-02   -0.77600E-03  1672   0.213E-01    0.319E-01
DAV:  18    -0.136691119645E+04    0.18584E-03   -0.52968E-03  1856   0.139E-01    0.198E-01
DAV:  19    -0.136691128709E+04   -0.90638E-04   -0.20532E-03  1608   0.970E-02    0.219E-01
DAV:  20    -0.136691100157E+04    0.28551E-03   -0.10508E-03  1336   0.695E-02    0.691E-02
DAV:  21    -0.136691116779E+04   -0.16621E-03   -0.72935E-04  1224   0.580E-02
   1 F= -.13669112E+04 E0= -.13669098E+04  d E =-.263713E-02  mag=     2.0000

  free  energy   TOTEN  =     -1366.91116779 eV
  energy  without entropy=    -1366.90853066  energy(sigma->0) =    -1366.90984922
```

It has 2 holes more than the nominal charges would give. It started from the neutral state's atoms. In 9 steps F fell by 0.02 eV, E0 ended at −1366.9099 eV, and the largest force ended at 0.045 eV/Å. The cell's moment was held at 2.00 μB. The relaxation and the second sampling of k took 84 min of wall time on 16 CPU cores.

Its atoms are Ti 1 to 12, Br 13 to 84, In 85, Sn 86 to 89 and Pb 90. These are the relaxed atoms nearest to the defect, and any others that moved far or hold much spin, with the moments that VASP found in their spheres.

| Atom | From the defect (Å) | Offset x, y, z (Å) | Moved (Å) | Moment (μB) |
|---|---|---|---|---|
| In85 (the defect's) | 0.00 | 0.00 0.00 0.00 | 0.05 | −0.01 |
| Br82 | 2.52 | 1.43 −0.10 −2.07 | 0.06 | 0.14 |
| Br69 | 2.52 | −1.47 2.05 0.01 | 0.04 | 0.15 |
| Br56 | 2.53 | 1.49 −0.07 2.05 | 0.03 | 0.18 |
| Br63 | 2.54 | −1.48 −2.07 0.02 | 0.07 | 0.20 |
| Br72 | 4.44 | −4.01 −0.07 1.90 | 0.17 | 0.07 |
| Br79 | 4.47 | 4.00 −2.01 0.03 | 0.15 | 0.07 |
| Br50 | 4.52 | 1.38 3.87 −1.90 | 0.10 | 0.03 |
| Br53 | 4.56 | 4.13 1.94 −0.13 | 0.08 | 0.02 |
| Br66 | 4.59 | −4.11 0.07 −2.03 | 0.10 | 0.03 |
| Br75 | 4.59 | −1.28 1.96 3.94 | 0.10 | 0.04 |
| Br58 | 4.62 | 1.33 3.93 2.04 | 0.03 | 0.02 |
| Br80 | 4.66 | 1.26 −4.02 −2.01 | 0.11 | 0.04 |
| Br61 | 4.68 | −1.34 1.82 −4.09 | 0.06 | 0.01 |

VASP's levels round the last filled one were these, in eV.

```
 spin component 1
 k-point     1 :       0.2300    0.2700    0.3330
  band No.  band energies     occupation
    349      -1.3213      1.00000
    350      -1.3109      1.00000
    351      -1.2981      1.00000
    352      -1.2884      1.00000
    353      -1.2617      1.00000
    354      -1.2510      1.00000
    355       0.7376      0.00000
    356       1.6344      0.00000
    357       1.6834      0.00000
    358       1.6939      0.00000
    359       1.7071      0.00000
    360       1.7291      0.00000
 spin component 2
 k-point     1 :       0.2300    0.2700    0.3330
  band No.  band energies     occupation
    347      -1.2952      1.00000
    348      -1.2793      1.00000
    349      -1.2650      0.99993
    350      -1.2569      0.99938
    351      -1.2457      0.99263
    352      -1.2375      0.96892
    353      -1.1841      0.02790
    354      -1.1789      0.01124
    355       0.7426      0.00000
    356       1.6342      0.00000
    357       1.6828      0.00000
    358       1.6890      0.00000
```

The mean potential at the atoms differs from the perfect cell's so that +0.040 eV is added to each, and the perfect cell's highest filled level, −1.221 eV, is taken away. The shares are from VASP's projections on the atoms.

| Spin | Band | Level (eV) | Filling | Atoms spanned | Largest shares |
|---|---|---|---|---|---|
| up | 354 | 0.01 | 1.00 | 40.5 | Br33 5%, Br44 5%, Br31 5% |
| up | 355 | 2.00 | 0.00 | 5.3 | Pb90 27%, Br33 17%, Br20 17% |
| down | 352 | 0.02 | 0.97 | 40.6 | Br56 8%, Br69 6%, Br82 4% |
| down | 353 | 0.08 | 0.03 | 12.2 | Br56 22%, Br69 12%, Br79 8% |

VASP's potentials at the atoms were these, in eV.

```
       1 -62.5270       2 -62.5158       3 -62.5437       4 -62.5122       5 -62.4826
       6 -62.5376       7 -62.5300       8 -62.6050       9 -62.5378      10 -62.6057
      11 -62.5523      12 -62.5500      13 -69.9652      14 -69.8263      15 -69.7919
      16 -69.8064      17 -69.8031      18 -69.8110      19 -69.8467      20 -69.8120
      21 -69.7884      22 -69.7808      23 -69.8171      24 -69.9674      25 -69.7385
      26 -69.9510      27 -69.8219      28 -69.7993      29 -69.8120      30 -69.7978
      31 -69.8239      32 -69.7918      33 -69.8375      34 -69.8946      35 -69.7797
      36 -69.9315      37 -69.8659      38 -69.7485      39 -69.7791      40 -69.8187
      41 -69.8080      42 -69.8541      43 -69.9604      44 -69.7831      45 -69.8897
      46 -69.8290      47 -69.8270      48 -69.7396      49 -69.9820      50 -69.9941
      51 -69.8767      52 -69.8494      53 -69.8420      54 -69.8174      55 -69.7602
      56 -69.8554      57 -69.9324      58 -69.9113      59 -69.8293      60 -69.8489
      61 -69.8300      62 -70.0037      63 -69.8982      64 -69.8042      65 -69.8294
      66 -69.8560      67 -69.9316      68 -69.8701      69 -69.7644      70 -69.7947
      71 -69.8119      72 -70.1655      73 -69.9900      74 -69.8212      75 -69.9557
      76 -69.8123      77 -69.7984      78 -69.8216      79 -70.1651      80 -69.9544
      81 -69.7929      82 -69.7011      83 -69.8238      84 -69.8346      85-106.4472
      86-113.0379      87-113.0657      88-112.9316      89-113.0810      90-103.5580
```

The point-charge model gives +0.324 eV for the images. Beyond 6.55 Å the 51 far atoms' potentials differ from the model's by +0.156 V, with a scatter of 0.042 V. So E_corr = 0.324 − (+1)(0.156) = +0.168 eV.

E_defect − E_perfect = −1366.9099 − (−1401.6158) = 34.706 eV.

With the second sampling of k the same atoms gave this.

```
   1 F= -.13668932E+04 E0= -.13668872E+04  d E =-.120910E-01  mag=     1.9998
```

There the difference is −1366.8872 − (−1401.6177) = 34.730 eV. The error bar is √(0.025² + 0.042² + 0.001²), which is rounded to 0.05 eV.

Against the pure elements, with E_F = 0, E_f = 34.706 + (0.168) + (−55.900) − (−22.214) + (+1)(−1.643) = −0.46 ± 0.05 eV. It becomes −0.46 + (−3.16) − (−4.08) = 0.46 eV when fixed by the rival phases.

##### Charge +1, another start

VASP printed this energy after each step of the relaxation, in eV, and then these last iterations.

```
   1 F= -.13668215E+04 E0= -.13668098E+04  d E =-.232144E-01
   1 F= -.13668233E+04 E0= -.13668120E+04  d E =-.136682E+04
   2 F= -.13668343E+04 E0= -.13668232E+04  d E =-.136683E+04
   3 F= -.13668352E+04 E0= -.13668239E+04  d E =-.136684E+04
   4 F= -.13668371E+04 E0= -.13668259E+04  d E =-.136684E+04
   5 F= -.13668358E+04 E0= -.13668249E+04  d E =-.136684E+04
   6 F= -.13668390E+04 E0= -.13668280E+04  d E =-.136684E+04
   1 F= -.13668393E+04 E0= -.13668281E+04  d E =-.224608E-01

       N       E                     dE             d eps       ncg     rms          rms(c)
...
DAV:   8    -0.136685934352E+04    0.17342E-01   -0.22064E-02   984   0.348E-01    0.101E+00
DAV:   9    -0.136684078951E+04    0.18554E-01   -0.21479E-02   944   0.254E-01    0.519E-01
DAV:  10    -0.136684227250E+04   -0.14830E-02   -0.13383E-02   960   0.184E-01    0.592E-01
DAV:  11    -0.136683988533E+04    0.23872E-02   -0.10789E-02   832   0.131E-01    0.330E-01
DAV:  12    -0.136683947000E+04    0.41533E-03   -0.18586E-03   680   0.728E-02    0.200E-01
DAV:  13    -0.136683933063E+04    0.13937E-03   -0.10135E-03   680   0.684E-02
   1 F= -.13668393E+04 E0= -.13668281E+04  d E =-.224608E-01

  free  energy   TOTEN  =     -1366.83933063 eV
  energy  without entropy=    -1366.81686985  energy(sigma->0) =    -1366.82810024
```

It has 2 holes more than the nominal charges would give. It started from the neutral state's atoms. In 8 steps F fell by 0.02 eV, E0 ended at −1366.8281 eV, and the largest force ended at 0.033 eV/Å. Its electrons are even in number, and this run had no unpaired spins. The relaxation and the second sampling of k took 20 min of wall time on 16 CPU cores.

Its atoms are Ti 1 to 12, Br 13 to 84, In 85, Sn 86 to 89 and Pb 90. These are the relaxed atoms nearest to the defect, and any others that moved far.

| Atom | From the defect (Å) | Offset x, y, z (Å) | Moved (Å) |
|---|---|---|---|
| In85 (the defect's) | 0.00 | 0.00 0.00 0.00 | 0.02 |
| Br82 | 2.53 | 1.45 −0.05 −2.07 | 0.04 |
| Br69 | 2.53 | −1.47 2.06 0.00 | 0.03 |
| Br56 | 2.53 | 1.48 −0.01 2.05 | 0.03 |
| Br63 | 2.53 | −1.48 −2.06 −0.01 | 0.06 |
| Br72 | 4.49 | −4.04 0.00 1.94 | 0.10 |
| Br79 | 4.52 | 4.05 −2.01 −0.02 | 0.08 |
| Br50 | 4.54 | 1.39 3.89 −1.89 | 0.10 |
| Br66 | 4.60 | −4.13 0.08 −2.03 | 0.07 |
| Br53 | 4.61 | 4.16 1.97 −0.12 | 0.05 |
| Br75 | 4.64 | −1.32 2.03 3.96 | 0.05 |
| Br58 | 4.64 | 1.33 3.95 2.05 | 0.03 |
| Br80 | 4.66 | 1.30 −3.98 −2.03 | 0.07 |
| Br52 | 4.67 | 1.34 −4.04 1.93 | 0.06 |

VASP's levels round the last filled one were these, in eV.

```
 k-point     1 :       0.2300    0.2700    0.3330
  band No.  band energies     occupation
    348      -1.2942      2.00000
    349      -1.2855      2.00000
    350      -1.2728      1.99979
    351      -1.2646      1.99820
    352      -1.2575      1.99118
    353      -1.2237      1.18444
    354      -1.2173      0.82640
    355       0.7064      0.00000
    356       1.6264      0.00000
    357       1.6696      0.00000
    358       1.6779      0.00000
    359       1.6911      0.00000
```

The mean potential at the atoms differs from the perfect cell's so that +0.043 eV is added to each, and the perfect cell's highest filled level, −1.221 eV, is taken away. The shares are from VASP's projections on the atoms.

| Band | Level (eV) | Filling | Atoms spanned | Largest shares |
|---|---|---|---|---|
| 353 | 0.04 | 0.59 | 19.5 | Br56 14%, Br63 12%, Br82 7% |
| 354 | 0.05 | 0.41 | 21.5 | Br69 12%, Br82 10%, Br56 8% |

Some of these orbitals are only partly filled, so a further distortion or another spin state could lower the energy.

VASP's potentials at the atoms were these, in eV.

```
       1 -62.5455       2 -62.5420       3 -62.5404       4 -62.5381       5 -62.4992
       6 -62.5618       7 -62.5311       8 -62.5968       9 -62.5407      10 -62.6023
      11 -62.5707      12 -62.5616      13 -69.9455      14 -69.8551      15 -69.8149
      16 -69.8365      17 -69.8191      18 -69.8373      19 -69.8724      20 -69.8611
      21 -69.8190      22 -69.8101      23 -69.8513      24 -69.9891      25 -69.7683
      26 -69.9478      27 -69.8617      28 -69.8229      29 -69.8397      30 -69.8174
      31 -69.8540      32 -69.8189      33 -69.8840      34 -69.8880      35 -69.8108
      36 -69.9358      37 -69.8990      38 -69.7796      39 -69.8160      40 -69.8254
      41 -69.8170      42 -69.8727      43 -69.9575      44 -69.8166      45 -69.8860
      46 -69.8725      47 -69.8378      48 -69.7710      49 -69.9729      50 -70.0062
      51 -69.8775      52 -69.8627      53 -69.8376      54 -69.8219      55 -69.7795
      56 -69.5693      57 -69.9250      58 -69.9103      59 -69.8409      60 -69.8688
      61 -69.8487      62 -69.9739      63 -69.5969      64 -69.8186      65 -69.8442
      66 -69.8484      67 -69.9507      68 -69.8708      69 -69.6411      70 -69.8248
      71 -69.8077      72 -70.0651      73 -70.0216      74 -69.8323      75 -69.9289
      76 -69.8181      77 -69.8251      78 -69.8524      79 -70.0868      80 -69.9478
      81 -69.8286      82 -69.5968      83 -69.8297      84 -69.8480      85-106.2979
      86-113.0529      87-113.0485      88-112.9528      89-113.0507      90-103.5965
```

The point-charge model gives +0.324 eV for the images. Beyond 6.55 Å the 51 far atoms' potentials differ from the model's by +0.179 V, with a scatter of 0.046 V. So E_corr = 0.324 − (+1)(0.179) = +0.145 eV.

E_defect − E_perfect = −1366.8281 − (−1401.6158) = 34.788 eV.

With the second sampling of k the same atoms gave this.

```
   1 F= -.13668163E+04 E0= -.13668018E+04  d E =-.290574E-01
```

There the difference is −1366.8018 − (−1401.6177) = 34.816 eV. The error bar is √(0.028² + 0.046² + 0.001²), which is rounded to 0.06 eV.

Against the pure elements, with E_F = 0, E_f = 34.788 + (0.145) + (−55.900) − (−22.214) + (+1)(−1.643) = −0.40 ± 0.06 eV. It becomes −0.40 + (−3.16) − (−4.08) = 0.52 eV when fixed by the rival phases. The first start shown for this charge has a formation energy lower by 0.059 eV, and that one counts.

##### Charge 0

VASP printed this energy after each step of the relaxation, in eV, and then these last iterations.

```
   1 F= -.13675939E+04 E0= -.13675897E+04  d E =-.833488E-02  mag=     1.0000
   1 F= -.13679212E+04 E0= -.13679163E+04  d E =-.136792E+04  mag=     1.0000
   2 F= -.13674646E+04 E0= -.13674595E+04  d E =-.136746E+04  mag=     1.0000
   3 F= -.13679069E+04 E0= -.13679019E+04  d E =-.136791E+04  mag=     1.0000
   4 F= -.13678656E+04 E0= -.13678606E+04  d E =-.136787E+04  mag=     1.0000
   5 F= -.13679127E+04 E0= -.13679075E+04  d E =-.136791E+04  mag=     1.0000
   6 F= -.13678461E+04 E0= -.13678407E+04  d E =-.136785E+04  mag=     1.0000
   7 F= -.13680086E+04 E0= -.13680033E+04  d E =-.136801E+04  mag=     1.0000
   8 F= -.13679761E+04 E0= -.13679709E+04  d E =-.136798E+04  mag=     1.0000
   9 F= -.13680339E+04 E0= -.13680287E+04  d E =-.136803E+04  mag=     1.0000
  10 F= -.13680031E+04 E0= -.13679979E+04  d E =-.136800E+04  mag=     1.0000
  11 F= -.13680436E+04 E0= -.13680384E+04  d E =-.136804E+04  mag=     1.0000
  12 F= -.13680255E+04 E0= -.13680201E+04  d E =-.136803E+04  mag=     1.0000
  13 F= -.13680472E+04 E0= -.13680418E+04  d E =-.136805E+04  mag=     1.0000
  14 F= -.13680483E+04 E0= -.13680429E+04  d E =-.136805E+04  mag=     1.0000
  15 F= -.13680503E+04 E0= -.13680449E+04  d E =-.136805E+04  mag=     1.0000
  16 F= -.13680401E+04 E0= -.13680348E+04  d E =-.136804E+04  mag=     1.0000
  17 F= -.13680495E+04 E0= -.13680441E+04  d E =-.136805E+04  mag=     1.0000
  18 F= -.13669355E+04 E0= -.13669301E+04  d E =-.136694E+04  mag=     1.0000
  19 F= -.13680152E+04 E0= -.13680097E+04  d E =-.136802E+04  mag=     1.0000
  20 F= -.13680523E+04 E0= -.13680468E+04  d E =-.136805E+04  mag=     1.0000
   1 F= -.13680538E+04 E0= -.13680485E+04  d E =-.105721E-01  mag=     1.0000

       N       E                     dE             d eps       ncg     rms          rms(c)
DAV:   1    -0.136805429546E+04   -0.13681E+04   -0.21034E-03   840   0.790E-02    0.341E-01
DAV:   2    -0.136805352278E+04    0.77269E-03   -0.10293E-03   864   0.502E-02    0.225E-01
DAV:   3    -0.136805376602E+04   -0.24325E-03   -0.13797E-04   832   0.262E-02
   1 F= -.13680538E+04 E0= -.13680485E+04  d E =-.105721E-01  mag=     1.0000

  free  energy   TOTEN  =     -1368.05376602 eV
  energy  without entropy=    -1368.04319392  energy(sigma->0) =    -1368.04847997
```

It has 1 hole more than the nominal charges would give. It started from PET-MAD's structure, with the bonds round one or two ions bent to hold the extra charge, slightly shaken. In 22 steps F fell by 0.46 eV, E0 ended at −1368.0485 eV, and the largest force ended at 0.077 eV/Å. The cell's moment is 1.00 μB. The relaxation and the second sampling of k took 285 min of wall time on 16 CPU cores.

Its atoms are Ti 1 to 12, Br 13 to 84, In 85, Sn 86 to 89 and Pb 90. These are the relaxed atoms nearest to the defect, and any others that moved far or hold much spin, with the moments that VASP found in their spheres.

| Atom | From the defect (Å) | Offset x, y, z (Å) | Moved (Å) | Moment (μB) |
|---|---|---|---|---|
| In85 (the defect's) | 0.00 | 0.00 0.00 0.00 | 0.07 | −0.01 |
| Br82 | 2.52 | 1.48 −0.07 −2.03 | 0.05 | 0.10 |
| Br69 | 2.52 | −1.47 2.05 0.05 | 0.05 | 0.09 |
| Br63 | 2.53 | −1.45 −2.07 0.00 | 0.08 | 0.16 |
| Br56 | 2.53 | 1.49 −0.02 2.05 | 0.09 | 0.14 |
| Br72 | 4.45 | −3.99 −0.03 1.96 | 0.12 | 0.04 |
| Br66 | 4.56 | −4.11 0.06 −1.98 | 0.03 | 0.01 |
| Br50 | 4.57 | 1.46 3.90 −1.87 | 0.07 | 0.01 |
| Br79 | 4.58 | 4.12 −1.99 0.04 | 0.08 | 0.03 |
| Br75 | 4.65 | −1.28 2.03 3.99 | 0.04 | 0.02 |
| Br61 | 4.67 | −1.32 1.85 −4.08 | 0.07 | 0.00 |
| Br53 | 4.68 | 4.25 1.96 −0.07 | 0.03 | 0.01 |
| Br57 | 4.69 | −1.28 −2.14 −3.97 | 0.03 | 0.01 |
| Br80 | 4.69 | 1.36 −4.02 −1.99 | 0.05 | 0.02 |

VASP's levels round the last filled one were these, in eV.

```
 spin component 1
 k-point     1 :       0.2300    0.2700    0.3330
  band No.  band energies     occupation
    349      -1.2841      1.00000
    350      -1.2755      1.00000
    351      -1.2612      1.00000
    352      -1.2500      1.00000
    353      -1.2372      1.00000
    354      -1.1831      1.00000
    355       0.7042      0.00000
    356       1.6343      0.00000
    357       1.6721      0.00000
    358       1.6811      0.00000
    359       1.6942      0.00000
    360       1.7102      0.00000
 spin component 2
 k-point     1 :       0.2300    0.2700    0.3330
  band No.  band energies     occupation
    348      -1.2356      1.00000
    349      -1.2133      1.00000
    350      -1.1851      1.00000
    351      -1.1422      1.00000
    352      -1.1297      1.00000
    353      -1.0693      0.64095
    354      -1.0591      0.35905
    355       0.7044      0.00000
    356       1.6344      0.00000
    357       1.6720      0.00000
    358       1.6811      0.00000
    359       1.6939      0.00000
```

The mean potential at the atoms differs from the perfect cell's so that +0.021 eV is added to each, and the perfect cell's highest filled level, −1.221 eV, is taken away. The shares are from VASP's projections on the atoms.

| Spin | Band | Level (eV) | Filling | Atoms spanned | Largest shares |
|---|---|---|---|---|---|
| up | 354 | 0.06 | 1.00 | 11.8 | Br82 23%, Br69 13%, Br63 6% |
| up | 355 | 1.95 | 0.00 | 5.4 | Pb90 27%, Br33 17%, Br27 17% |
| down | 352 | 0.11 | 1.00 | 7.4 | Br69 25%, Br63 18%, Br56 17% |
| down | 353 | 0.17 | 0.64 | 8.5 | Br69 25%, Br56 17%, Br63 11% |
| down | 354 | 0.18 | 0.36 | 6.7 | Br63 27%, Br56 20%, Br82 16% |

Some of these orbitals are only partly filled, so a further distortion or another spin state could lower the energy.

E_defect − E_perfect = −1368.0485 − (−1401.6158) = 33.567 eV.

With the second sampling of k the same atoms gave this.

```
   1 F= -.13680499E+04 E0= -.13680452E+04  d E =-.947159E-02  mag=     1.0000
```

There the difference is −1368.0452 − (−1401.6177) = 33.573 eV. The error bar is √(0.005² + 0.005²), which is rounded to 0.01 eV.

Against the pure elements, with E_F = 0, E_f = 33.567 + (−55.900) − (−22.214) = −0.12 ± 0.01 eV. It becomes −0.12 + (−3.16) − (−4.08) = 0.80 eV when fixed by the rival phases.

##### Charge −1

VASP printed this energy after each step of the relaxation, in eV, and then these last iterations.

```
   1 F= -.13688075E+04 E0= -.13688075E+04  d E =-.890316E-13
   1 F= -.13687605E+04 E0= -.13687605E+04  d E =-.136876E+04
   2 F= -.13688535E+04 E0= -.13688535E+04  d E =-.136885E+04
   3 F= -.13688558E+04 E0= -.13688558E+04  d E =-.136886E+04
   4 F= -.13688611E+04 E0= -.13688611E+04  d E =-.136886E+04
   5 F= -.13688614E+04 E0= -.13688614E+04  d E =-.136886E+04
   6 F= -.13688619E+04 E0= -.13688619E+04  d E =-.136886E+04
   1 F= -.13688613E+04 E0= -.13688613E+04  d E =-.955513E-29
   1 F= -.13688627E+04 E0= -.13688627E+04  d E =-.276786E-23
   1 F= -.13688516E+04 E0= -.13688516E+04  d E =-.171954E-32
   1 F= -.13688624E+04 E0= -.13688624E+04  d E =-.642378E-31

       N       E                     dE             d eps       ncg     rms          rms(c)
...
DAV:   9    -0.136886494172E+04    0.28723E-02   -0.17042E-02   960   0.267E-01    0.390E-01
DAV:  10    -0.136886377450E+04    0.11672E-02   -0.52900E-03   880   0.113E-01    0.287E-01
DAV:  11    -0.136886280215E+04    0.97235E-03   -0.47879E-03  1064   0.140E-01    0.121E-01
DAV:  12    -0.136886227521E+04    0.52693E-03   -0.27162E-03   912   0.147E-01    0.949E-02
DAV:  13    -0.136886242296E+04   -0.14775E-03   -0.22748E-03   712   0.723E-02    0.685E-02
DAV:  14    -0.136886236905E+04    0.53913E-04   -0.28879E-04   424   0.412E-02
   1 F= -.13688624E+04 E0= -.13688624E+04  d E =-.642378E-31

  free  energy   TOTEN  =     -1368.86236905 eV
  energy  without entropy=    -1368.86236905  energy(sigma->0) =    -1368.86236905
```

At this charge every ion could keep its nominal one. It started from the perfect crystal's positions, slightly shaken. In 11 steps F fell by 0.05 eV, E0 ended at −1368.8624 eV, and the largest force ended at 0.013 eV/Å. Its electrons are even in number, and this run had no unpaired spins. The relaxation and the second sampling of k took 33 min of wall time on 16 CPU cores.

Its atoms are Ti 1 to 12, Br 13 to 84, In 85, Sn 86 to 89 and Pb 90. These are the relaxed atoms nearest to the defect, and any others that moved far.

| Atom | From the defect (Å) | Offset x, y, z (Å) | Moved (Å) |
|---|---|---|---|
| In85 (the defect's) | 0.00 | 0.00 0.00 0.00 | 0.01 |
| Br56 | 2.52 | 1.47 0.02 2.05 | 0.05 |
| Br69 | 2.52 | −1.48 2.04 0.00 | 0.04 |
| Br82 | 2.53 | 1.48 −0.03 −2.04 | 0.04 |
| Br63 | 2.53 | −1.47 −2.05 −0.01 | 0.06 |
| Br79 | 4.54 | 4.09 −1.97 −0.06 | 0.05 |
| Br72 | 4.54 | −4.09 0.05 1.97 | 0.04 |
| Br50 | 4.59 | 1.45 3.91 −1.91 | 0.05 |
| Br66 | 4.62 | −4.16 0.07 −2.00 | 0.02 |
| Br53 | 4.64 | 4.20 1.98 −0.09 | 0.02 |
| Br61 | 4.64 | −1.35 1.86 −4.03 | 0.03 |
| Br71 | 4.67 | −1.36 −1.90 4.04 | 0.03 |
| Br58 | 4.67 | 1.33 3.98 2.07 | 0.02 |
| Br52 | 4.68 | 1.36 −4.03 1.94 | 0.04 |

VASP's levels round the last filled one were these, in eV.

```
 k-point     1 :       0.2300    0.2700    0.3330
  band No.  band energies     occupation
    349      -0.6084      2.00000
    350      -0.5807      2.00000
    351      -0.5426      2.00000
    352      -0.5108      2.00000
    353      -0.4875      2.00000
    354      -0.4594      2.00000
    355       0.5323      0.00000
    356       1.5165      0.00000
    357       1.5474      0.00000
    358       1.5753      0.00000
    359       1.5909      0.00000
    360       1.6242      0.00000
```

The mean potential at the atoms differs from the perfect cell's so that +0.011 eV is added to each, and the perfect cell's highest filled level, −1.221 eV, is taken away. The shares are from VASP's projections on the atoms.

| Band | Level (eV) | Filling | Atoms spanned | Largest shares |
|---|---|---|---|---|
| 349 | 0.62 | 1.00 | 5 | Br69 31%, Br82 20%, Br63 19% |
| 350 | 0.65 | 1.00 | 5.5 | Br82 27%, Br63 20%, Br56 19% |
| 351 | 0.69 | 1.00 | 5.7 | Br56 24%, Br82 23%, Br69 22% |
| 352 | 0.72 | 1.00 | 4.4 | Br63 34%, Br56 26%, Br69 17% |
| 353 | 0.74 | 1.00 | 4.7 | Br82 31%, Br63 23%, Br56 19% |
| 354 | 0.77 | 1.00 | 4.3 | Br56 33%, Br69 29%, Br63 17% |
| 355 | 1.76 | 0.00 | 5.3 | Pb90 27%, Br20 17%, Br33 17% |

VASP's potentials at the atoms were these, in eV.

```
       1 -62.7207       2 -62.6933       3 -62.5396       4 -62.6834       5 -62.6634
       6 -62.7294       7 -62.4631       8 -62.4971       9 -62.5407      10 -62.4863
      11 -62.4962      12 -62.4826      13 -69.9152      14 -70.0158      15 -69.9576
      16 -70.0226      17 -69.8341      18 -70.0134      19 -69.8016      20 -70.0341
      21 -69.9748      22 -69.9733      23 -70.0197      24 -69.8686      25 -69.9520
      26 -69.9145      27 -70.0412      28 -70.0038      29 -70.0186      30 -69.8331
      31 -70.0283      32 -69.9731      33 -70.0416      34 -69.7875      35 -70.0113
      36 -69.9072      37 -70.0380      38 -69.9704      39 -69.9901      40 -69.8712
      41 -69.7444      42 -69.7655      43 -69.9141      44 -69.9778      45 -69.7921
      46 -70.0402      47 -69.8767      48 -69.9560      49 -69.8651      50 -69.8362
      51 -69.7942      52 -69.7420      53 -69.7906      54 -69.7555      55 -69.9232
      56 -68.4069      57 -69.7528      58 -69.7510      59 -69.7682      60 -69.9885
      61 -69.7575      62 -69.8700      63 -68.4251      64 -69.7688      65 -69.7897
      66 -69.7892      67 -69.8585      68 -69.8103      69 -68.4285      70 -69.9739
      71 -69.7211      72 -69.8445      73 -69.8383      74 -69.7662      75 -69.7426
      76 -69.8127      77 -70.0090      78 -70.0241      79 -69.8419      80 -69.7320
      81 -69.9781      82 -68.4412      83 -69.8172      84 -69.7852      85-105.3750
      86-112.9663      87-112.9997      88-113.1262      89-113.0032      90-103.7975
```

The point-charge model gives +0.324 eV for the images. Beyond 6.55 Å the 51 far atoms' potentials differ from the model's by −0.002 V, with a scatter of 0.042 V. So E_corr = 0.324 − (−1)(−0.002) = +0.322 eV.

E_defect − E_perfect = −1368.8624 − (−1401.6158) = 32.753 eV.

With the second sampling of k the same atoms gave this.

```
   1 F= -.13688635E+04 E0= -.13688635E+04  d E =-.632079E-35
```

There the difference is −1368.8635 − (−1401.6177) = 32.754 eV. The error bar is √(0.001² + 0.042² + 0.001²), which is rounded to 0.04 eV.

Against the pure elements, with E_F = 0, E_f = 32.753 + (0.322) + (−55.900) − (−22.214) + (−1)(−1.643) = 1.03 ± 0.04 eV. It becomes 1.03 + (−3.16) − (−4.08) = 1.95 eV when fixed by the rival phases.

##### Its transition levels

Its lowest states cross where E_F = (−0.12 − (−0.46))/1 = 0.34 eV, from +1 to 0 and E_F = (1.03 − (−0.12))/1 = 1.15 eV, from 0 to −1.

#### The Nb-on-Ti substitute, on site Ti3

##### Charge +1

VASP printed this energy after each step of the relaxation, in eV, and then these last iterations.

```
   1 F= -.14118852E+04 E0= -.14118852E+04  d E =-.173634E-41
   1 F= -.14115937E+04 E0= -.14115937E+04  d E =-.141159E+04
   2 F= -.14120190E+04 E0= -.14120190E+04  d E =-.141202E+04
   3 F= -.14120170E+04 E0= -.14120170E+04  d E =-.141202E+04
   4 F= -.14120256E+04 E0= -.14120256E+04  d E =-.141203E+04
   5 F= -.14120260E+04 E0= -.14120260E+04  d E =-.141203E+04
   6 F= -.14120264E+04 E0= -.14120264E+04  d E =-.141203E+04
   1 F= -.14120268E+04 E0= -.14120268E+04  d E =-.713470E-25

       N       E                     dE             d eps       ncg     rms          rms(c)
...
DAV:   3    -0.141202673916E+04    0.50299E-01   -0.14967E-01   920   0.973E-01    0.617E-01
DAV:   4    -0.141202812371E+04   -0.13845E-02   -0.90815E-02   888   0.462E-01    0.436E-01
DAV:   5    -0.141202759196E+04    0.53175E-03   -0.11465E-02  1008   0.218E-01    0.263E-01
DAV:   6    -0.141202682619E+04    0.76577E-03   -0.30581E-03   952   0.120E-01    0.141E-01
DAV:   7    -0.141202686669E+04   -0.40501E-04   -0.32923E-03   880   0.975E-02    0.914E-02
DAV:   8    -0.141202677720E+04    0.89485E-04   -0.46098E-04   488   0.583E-02
   1 F= -.14120268E+04 E0= -.14120268E+04  d E =-.713470E-25

  free  energy   TOTEN  =     -1412.02677720 eV
  energy  without entropy=    -1412.02677720  energy(sigma->0) =    -1412.02677720
```

At this charge every ion could keep its nominal one. It started from the perfect crystal's positions, slightly shaken. In 8 steps F fell by 0.14 eV, E0 ended at −1412.0268 eV, and the largest force ended at 0.032 eV/Å. Its electrons are even in number, and this run had no unpaired spins. The relaxation and the second sampling of k took 27 min of wall time on 16 CPU cores.

Its atoms are Ti 1 to 11, Br 12 to 83, Nb 84, Sn 85 to 88 and Pb 89 to 90. These are the relaxed atoms nearest to the defect, and any others that moved far.

| Atom | From the defect (Å) | Offset x, y, z (Å) | Moved (Å) |
|---|---|---|---|
| Nb84 (the defect's) | 0.00 | 0.00 0.00 0.00 | 0.02 |
| Br65 | 2.36 | 1.35 −1.94 −0.01 | 0.03 |
| Br46 | 2.36 | −1.38 0.00 −1.92 | 0.05 |
| Br75 | 2.36 | 1.37 1.93 −0.03 | 0.06 |
| Br16 | 2.36 | −1.35 0.01 1.94 | 0.03 |
| Br68 | 4.50 | 4.03 0.09 1.98 | 0.02 |
| Br45 | 4.51 | −4.05 −1.98 −0.06 | 0.02 |
| Br13 | 4.54 | −4.09 1.96 0.09 | 0.04 |
| Br60 | 4.61 | 4.14 −0.10 −2.03 | 0.02 |
| Br71 | 4.62 | 1.36 −1.92 3.98 | 0.03 |
| Br31 | 4.63 | 1.34 1.91 −4.00 | 0.00 |
| Br42 | 4.63 | −1.39 −3.96 1.94 | 0.04 |
| Br76 | 4.64 | −1.33 −3.96 −2.01 | 0.02 |
| Br50 | 4.64 | −1.36 3.99 −1.94 | 0.01 |

VASP's levels round the last filled one were these, in eV.

```
 k-point     1 :       0.2300    0.2700    0.3330
  band No.  band energies     occupation
    349      -1.1835      2.00000
    350      -1.1778      2.00000
    351      -1.1601      2.00000
    352      -1.1287      2.00000
    353      -1.1113      2.00000
    354      -1.0960      2.00000
    355       0.4771      0.00000
    356       0.4919      0.00000
    357       0.7521      0.00000
    358       0.7638      0.00000
    359       1.4431      0.00000
    360       1.4568      0.00000
```

The mean potential at the atoms differs from the perfect cell's so that +0.003 eV is added to each, and the perfect cell's highest filled level, −1.221 eV, is taken away. The shares are from VASP's projections on the atoms.

| Band | Level (eV) | Filling | Atoms spanned | Largest shares |
|---|---|---|---|---|
| 353 | 0.11 | 1.00 | 27.5 | Br52 8%, Br29 7%, Br78 7% |
| 354 | 0.13 | 1.00 | 30.9 | Br78 6%, Br14 5%, Br69 5% |
| 355 | 1.70 | 0.00 | 1.8 | Nb84 73%, Br16 6%, Br65 6% |
| 356 | 1.72 | 0.00 | 1.8 | Nb84 74%, Br65 6%, Br46 6% |

VASP's potentials at the atoms were these, in eV.

```
       1 -62.5649       2 -62.5811       3 -62.3184       4 -62.3152       5 -62.4208
       6 -62.3647       7 -62.3539       8 -62.3206       9 -62.5744      10 -62.5157
      11 -62.5720      12 -69.8932      13 -69.8849      14 -69.5608      15 -69.6405
      16 -71.3518      17 -69.8844      18 -69.7874      19 -69.8035      20 -69.5817
      21 -69.8345      22 -69.6239      23 -69.7396      24 -69.6633      25 -69.6703
      26 -69.8034      27 -69.8095      28 -69.6216      29 -69.5658      30 -69.8147
      31 -69.8760      32 -69.7996      33 -69.8079      34 -69.7881      35 -69.6582
      36 -69.8469      37 -69.7172      38 -69.8351      39 -69.5925      40 -69.6216
      41 -69.8718      42 -69.9230      43 -69.5822      44 -69.5793      45 -69.8135
      46 -71.3728      47 -69.7165      48 -69.6677      49 -69.7349      50 -69.8627
      51 -69.7963      52 -69.5627      53 -69.6106      54 -69.6436      55 -69.7961
      56 -69.8290      57 -69.5755      58 -69.8921      59 -69.8698      60 -69.8000
      61 -69.8988      62 -69.8074      63 -69.6069      64 -69.8177      65 -71.3518
      66 -69.7846      67 -69.5712      68 -69.8089      69 -69.5812      70 -69.6260
      71 -69.9205      72 -69.7976      73 -69.7613      74 -69.5893      75 -71.3612
      76 -69.8639      77 -69.6394      78 -69.6584      79 -69.8199      80 -69.8149
      81 -69.7956      82 -69.5939      83 -69.7336      84 -47.6470      85-112.8577
      86-112.7604      87-112.9627      88-112.9990      89-103.5483      90-103.5440
```

The point-charge model gives +0.324 eV for the images. Beyond 6.55 Å the 54 far atoms' potentials differ from the model's by +0.008 V, with a scatter of 0.045 V. So E_corr = 0.324 − (+1)(0.008) = +0.315 eV.

E_defect − E_perfect = −1412.0268 − (−1401.6158) = −10.411 eV.

With the second sampling of k the same atoms gave this.

```
   1 F= -.14120289E+04 E0= -.14120289E+04  d E =-.792771E-40
```

There the difference is −1412.0289 − (−1401.6177) = −10.411 eV. The error bar is √(0.000² + 0.045² + 0.002²), which is rounded to 0.05 eV.

Against the pure elements, with E_F = 0, E_f = −10.411 + (0.315) + (−12.697) − (−24.534) + (+1)(−1.643) = 0.10 ± 0.05 eV. It becomes 0.10 + (−6.65) − (−6.03) = −0.53 eV when fixed by the rival phases.

##### Charge 0

VASP printed this energy after each step of the relaxation, in eV, and then these last iterations.

```
   1 F= -.14111241E+04 E0= -.14111241E+04  d E =-.189443E-05  mag=     1.0000
   1 F= -.14110269E+04 E0= -.14110262E+04  d E =-.141103E+04  mag=     1.0000
   2 F= -.14113514E+04 E0= -.14113514E+04  d E =-.141135E+04  mag=     1.0000
   3 F= -.14112548E+04 E0= -.14112546E+04  d E =-.141125E+04  mag=     1.0000
   4 F= -.14114023E+04 E0= -.14114022E+04  d E =-.141140E+04  mag=     1.0000
   5 F= -.14112149E+04 E0= -.14112148E+04  d E =-.141121E+04  mag=     1.0000
   6 F= -.14114159E+04 E0= -.14114159E+04  d E =-.141142E+04  mag=     1.0000
   7 F= -.14113797E+04 E0= -.14113796E+04  d E =-.141138E+04  mag=     1.0000
   8 F= -.14114185E+04 E0= -.14114185E+04  d E =-.141142E+04  mag=     1.0000
   9 F= -.14113990E+04 E0= -.14113989E+04  d E =-.141140E+04  mag=     1.0000
  10 F= -.14114193E+04 E0= -.14114192E+04  d E =-.141142E+04  mag=     1.0000
  11 F= -.14114200E+04 E0= -.14114199E+04  d E =-.141142E+04  mag=     1.0000
  12 F= -.14114208E+04 E0= -.14114208E+04  d E =-.141142E+04  mag=     1.0000
  13 F= -.14114167E+04 E0= -.14114166E+04  d E =-.141142E+04  mag=     1.0000
   1 F= -.14114189E+04 E0= -.14114188E+04  d E =-.208801E-03  mag=     1.0000

       N       E                     dE             d eps       ncg     rms          rms(c)
DAV:   1    -0.141141903335E+04   -0.14114E+04   -0.33733E-03   824   0.411E-02    0.187E-01
DAV:   2    -0.141141888902E+04    0.14432E-03   -0.26814E-04   792   0.421E-02    0.176E-01
DAV:   3    -0.141141886189E+04    0.27132E-04   -0.82798E-05   784   0.257E-02
   1 F= -.14114189E+04 E0= -.14114188E+04  d E =-.208801E-03  mag=     1.0000

  free  energy   TOTEN  =     -1411.41886189 eV
  energy  without entropy=    -1411.41865309  energy(sigma->0) =    -1411.41875749
```

It has 1 electron more than the nominal charges would give. It started from PET-MAD's structure, with the bonds round one or two ions bent to hold the extra charge, slightly shaken. In 15 steps F fell by 0.29 eV, E0 ended at −1411.4188 eV, and the largest force ended at 0.169 eV/Å. The cell's moment is 1.00 μB. The relaxation and the second sampling of k took 196 min of wall time on 16 CPU cores.

Its atoms are Ti 1 to 11, Br 12 to 83, Nb 84, Sn 85 to 88 and Pb 89 to 90. These are the relaxed atoms nearest to the defect, and any others that moved far or hold much spin, with the moments that VASP found in their spheres.

| Atom | From the defect (Å) | Offset x, y, z (Å) | Moved (Å) | Moment (μB) |
|---|---|---|---|---|
| Nb84 (the defect's) | 0.00 | 0.00 0.00 0.00 | 0.04 | 0.41 |
| Br65 | 2.38 | 1.38 −1.94 −0.08 | 0.08 | 0.00 |
| Br75 | 2.38 | 1.42 1.91 0.00 | 0.07 | −0.01 |
| Br46 | 2.39 | −1.43 −0.01 −1.91 | 0.10 | −0.01 |
| Br16 | 2.39 | −1.37 0.10 1.96 | 0.11 | 0.00 |
| Br45 | 4.38 | −3.94 −1.90 −0.14 | 0.10 | 0.03 |
| Br68 | 4.43 | 3.99 0.17 1.92 | 0.08 | 0.04 |
| Br13 | 4.54 | −4.08 1.99 0.08 | 0.06 | 0.00 |
| Br42 | 4.58 | −1.38 −3.92 1.93 | 0.02 | 0.00 |
| Br71 | 4.59 | 1.39 −1.88 3.95 | 0.04 | 0.00 |
| Br76 | 4.64 | −1.32 −3.95 −2.05 | 0.02 | 0.00 |
| Br31 | 4.66 | 1.36 1.94 −4.01 | 0.02 | 0.00 |
| Br60 | 4.66 | 4.18 −0.06 −2.07 | 0.02 | 0.00 |
| Br50 | 4.67 | −1.35 4.02 −1.96 | 0.03 | 0.00 |

VASP's levels round the last filled one were these, in eV.

```
 spin component 1
 k-point     1 :       0.2300    0.2700    0.3330
  band No.  band energies     occupation
    350      -1.1711      1.00000
    351      -1.1569      1.00000
    352      -1.1354      1.00000
    353      -1.1073      1.00000
    354      -1.0940      1.00000
    355       0.6221      0.99763
    356       0.7020      0.00237
    357       0.7888      0.00000
    358       0.9864      0.00000
    359       1.6569      0.00000
    360       1.6900      0.00000
    361       1.7021      0.00000
 spin component 2
 k-point     1 :       0.2300    0.2700    0.3330
  band No.  band energies     occupation
    349      -1.1671      1.00000
    350      -1.1557      1.00000
    351      -1.1389      1.00000
    352      -1.1218      1.00000
    353      -1.0916      1.00000
    354      -1.0772      1.00000
    355       0.8382      0.00000
    356       0.8694      0.00000
    357       1.2354      0.00000
    358       1.5654      0.00000
    359       1.6622      0.00000
    360       1.6949      0.00000
```

The mean potential at the atoms differs from the perfect cell's so that −0.016 eV is added to each, and the perfect cell's highest filled level, −1.221 eV, is taken away. The shares are from VASP's projections on the atoms.

| Spin | Band | Level (eV) | Filling | Atoms spanned | Largest shares |
|---|---|---|---|---|---|
| up | 354 | 0.11 | 1.00 | 14.3 | Br26 17%, Br32 13%, Br35 8% |
| up | 355 | 1.83 | 1.00 | 6.7 | Nb84 35%, Pb90 8%, Pb89 7% |
| up | 356 | 1.91 | 0.00 | 11 | Pb90 13%, Pb89 12%, Br55 9% |
| down | 353 | 0.11 | 1.00 | 10.4 | Br26 21%, Br32 18%, Br19 11% |
| down | 354 | 0.13 | 1.00 | 13.4 | Br26 17%, Br32 16%, Br35 8% |
| down | 355 | 2.04 | 0.00 | 6.4 | Pb90 24%, Br55 17%, Br81 16% |

E_defect − E_perfect = −1411.4188 − (−1401.6158) = −9.803 eV.

With the second sampling of k the same atoms gave this.

```
   1 F= -.14114201E+04 E0= -.14114199E+04  d E =-.291055E-03  mag=     1.0000
```

There the difference is −1411.4199 − (−1401.6177) = −9.802 eV. The error bar is √(0.001² + 0.008²), which is rounded to 0.01 eV.

Against the pure elements, with E_F = 0, E_f = −9.803 + (−12.697) − (−24.534) = 2.03 ± 0.01 eV. It becomes 2.03 + (−6.65) − (−6.03) = 1.41 eV when fixed by the rival phases.

##### Charge −1, with two parallel spins

VASP printed this energy after each step of the relaxation, in eV, and then these last iterations.

```
   1 F= -.14105695E+04 E0= -.14105687E+04  d E =-.168939E-02  mag=     2.0000
   1 F= -.14104276E+04 E0= -.14104276E+04  d E =-.141043E+04  mag=     2.0000
   2 F= -.14107401E+04 E0= -.14107401E+04  d E =-.141074E+04  mag=     2.0000
   3 F= -.14107475E+04 E0= -.14107474E+04  d E =-.141075E+04  mag=     2.0000
   4 F= -.14107706E+04 E0= -.14107706E+04  d E =-.141077E+04  mag=     2.0000
   5 F= -.14107717E+04 E0= -.14107717E+04  d E =-.141077E+04  mag=     2.0000
   6 F= -.14107730E+04 E0= -.14107729E+04  d E =-.141077E+04  mag=     2.0000
   1 F= -.14107733E+04 E0= -.14107733E+04  d E =-.777578E-05  mag=     2.0000

       N       E                     dE             d eps       ncg     rms          rms(c)
...
DAV:   5    -0.141077598251E+04    0.68039E-04   -0.71554E-02  1880   0.418E-01    0.605E-01
DAV:   6    -0.141077387225E+04    0.21103E-02   -0.21481E-02  2000   0.241E-01    0.211E-01
DAV:   7    -0.141077385666E+04    0.15592E-04   -0.77694E-03  1984   0.150E-01    0.201E-01
DAV:   8    -0.141077358130E+04    0.27536E-03   -0.16903E-03  1424   0.849E-02    0.100E-01
DAV:   9    -0.141077339761E+04    0.18369E-03   -0.72179E-04  1016   0.734E-02    0.599E-02
DAV:  10    -0.141077327710E+04    0.12051E-03   -0.34127E-04   832   0.538E-02
   1 F= -.14107733E+04 E0= -.14107733E+04  d E =-.777578E-05  mag=     2.0000

  free  energy   TOTEN  =     -1410.77327710 eV
  energy  without entropy=    -1410.77326932  energy(sigma->0) =    -1410.77327321
```

It started from the neutral state's atoms. In 8 steps F fell by 0.20 eV, E0 ended at −1410.7733 eV, and the largest force ended at 0.043 eV/Å. The cell's moment was held at 2.00 μB. The relaxation and the second sampling of k took 27 min of wall time on 16 CPU cores.

Its atoms are Ti 1 to 11, Br 12 to 83, Nb 84, Sn 85 to 88 and Pb 89 to 90. These are the relaxed atoms nearest to the defect, and any others that moved far or hold much spin, with the moments that VASP found in their spheres.

| Atom | From the defect (Å) | Offset x, y, z (Å) | Moved (Å) | Moment (μB) |
|---|---|---|---|---|
| Nb84 (the defect's) | 0.00 | 0.00 0.00 0.00 | 0.03 | 0.33 |
| Br75 | 2.38 | 1.39 1.93 −0.04 | 0.05 | −0.01 |
| Br65 | 2.38 | 1.38 −1.94 −0.07 | 0.07 | 0.00 |
| Br46 | 2.38 | −1.39 0.01 −1.93 | 0.04 | −0.01 |
| Br16 | 2.38 | −1.37 0.07 1.95 | 0.09 | 0.00 |
| Br68 | 4.32 | 3.87 0.24 1.91 | 0.20 | 0.12 |
| Br45 | 4.33 | −3.87 −1.92 −0.21 | 0.20 | 0.11 |
| Br13 | 4.57 | −4.13 1.96 0.07 | 0.10 | 0.00 |
| Br42 | 4.57 | −1.40 −3.91 1.92 | 0.04 | 0.00 |
| Br71 | 4.58 | 1.39 −1.89 3.93 | 0.03 | 0.00 |
| Br60 | 4.66 | 4.17 −0.09 −2.07 | 0.04 | 0.00 |
| Br76 | 4.67 | −1.32 −3.96 −2.09 | 0.04 | 0.00 |
| Br31 | 4.67 | 1.35 1.93 −4.03 | 0.01 | 0.00 |
| Br50 | 4.68 | −1.36 4.02 −1.97 | 0.01 | 0.00 |
| Br62 | 5.97 | 3.93 −4.08 1.89 | 0.15 | 0.12 |
| Br19 | 5.99 | −3.94 −1.86 4.11 | 0.14 | 0.12 |
| Pb90 | 6.15 | 5.51 −1.90 1.96 | 0.04 | 0.12 |
| Pb89 | 6.16 | −5.52 −1.94 1.94 | 0.03 | 0.12 |
| Br81 | 7.36 | 7.08 −2.00 −0.21 | 0.13 | 0.12 |
| Br32 | 7.37 | −7.09 0.23 2.00 | 0.13 | 0.12 |
| Br26 | 8.41 | −7.07 −4.12 1.95 | 0.13 | 0.14 |
| Br55 | 8.42 | 7.08 −1.92 4.13 | 0.12 | 0.14 |

VASP's levels round the last filled one were these, in eV.

```
 spin component 1
 k-point     1 :       0.2300    0.2700    0.3330
  band No.  band energies     occupation
    351      -0.8206      1.00000
    352      -0.8089      1.00000
    353      -0.7916      1.00000
    354      -0.7861      1.00000
    355       0.5492      1.00000
    356       0.6195      0.99993
    357       0.7274      0.00007
    358       0.8718      0.00000
    359       1.5872      0.00000
    360       1.6191      0.00000
    361       1.6305      0.00000
    362       1.6519      0.00000
 spin component 2
 k-point     1 :       0.2300    0.2700    0.3330
  band No.  band energies     occupation
    349      -0.7890      1.00000
    350      -0.7741      1.00000
    351      -0.7501      1.00000
    352      -0.7430      1.00000
    353      -0.7272      1.00000
    354      -0.7188      1.00000
    355       1.0272      0.00000
    356       1.0549      0.00000
    357       1.0725      0.00000
    358       1.3505      0.00000
    359       1.5912      0.00000
    360       1.6236      0.00000
```

The mean potential at the atoms differs from the perfect cell's so that −0.041 eV is added to each, and the perfect cell's highest filled level, −1.221 eV, is taken away. The shares are from VASP's projections on the atoms.

| Spin | Band | Level (eV) | Filling | Atoms spanned | Largest shares |
|---|---|---|---|---|---|
| up | 351 | 0.36 | 1.00 | 9.1 | Br26 19%, Br55 17%, Br81 15% |
| up | 352 | 0.37 | 1.00 | 7.2 | Br81 26%, Br26 21%, Br32 11% |
| up | 353 | 0.39 | 1.00 | 4.9 | Br32 39%, Br19 16%, Br26 15% |
| up | 354 | 0.39 | 1.00 | 4.1 | Br55 46%, Br26 13%, Br78 6% |
| up | 355 | 1.73 | 1.00 | 8.6 | Nb84 28%, Pb90 8%, Pb89 7% |
| up | 356 | 1.80 | 1.00 | 11.4 | Pb89 12%, Pb90 11%, Br26 9% |
| up | 357 | 1.91 | 0.00 | 3.8 | Nb84 50%, Br46 5%, Br75 5% |
| down | 349 | 0.39 | 1.00 | 9.5 | Br55 19%, Br19 13%, Br26 13% |
| down | 350 | 0.41 | 1.00 | 8.2 | Br81 22%, Br55 17%, Br32 15% |
| down | 351 | 0.43 | 1.00 | 8.5 | Br26 22%, Br55 18%, Br81 14% |
| down | 352 | 0.44 | 1.00 | 6.4 | Br81 28%, Br26 23%, Br62 10% |
| down | 353 | 0.45 | 1.00 | 4.9 | Br32 40%, Br19 14%, Br26 13% |
| down | 354 | 0.46 | 1.00 | 4.1 | Br55 46%, Br26 13%, Br32 8% |
| down | 355 | 2.21 | 0.00 | 12.7 | Pb90 11%, Pb89 11%, Br55 9% |

The orbital that holds the electron, or part of it, spans 11.4 atoms and lies near the conduction band's edge, so the electron has gone to the band. From this start the defect doesn't localise that carrier, so this isn't counted as a charge state of its own. The carrier is taken as free, which leaves out any weaker binding.

##### Charge −1, another start

VASP printed this energy after each step of the relaxation, in eV, and then these last iterations.

```
   1 F= -.14103481E+04 E0= -.14103467E+04  d E =-.277817E-02
   1 F= -.14102323E+04 E0= -.14102301E+04  d E =-.141023E+04
   2 F= -.14105573E+04 E0= -.14105550E+04  d E =-.141056E+04
   3 F= -.14105560E+04 E0= -.14105543E+04  d E =-.141056E+04
   4 F= -.14105838E+04 E0= -.14105814E+04  d E =-.141058E+04
   5 F= -.14105848E+04 E0= -.14105827E+04  d E =-.141058E+04
   6 F= -.14105897E+04 E0= -.14105875E+04  d E =-.141059E+04
   7 F= -.14105901E+04 E0= -.14105880E+04  d E =-.141059E+04
   8 F= -.14105913E+04 E0= -.14105892E+04  d E =-.141059E+04
   9 F= -.14105916E+04 E0= -.14105894E+04  d E =-.141059E+04
   1 F= -.14105919E+04 E0= -.14105898E+04  d E =-.409077E-02

       N       E                     dE             d eps       ncg     rms          rms(c)
...
DAV:   7    -0.141058914331E+04    0.61780E-02   -0.55141E-02   712   0.165E-01    0.160E-01
DAV:   8    -0.141059233769E+04   -0.31944E-02   -0.48191E-03   648   0.957E-02    0.301E-01
DAV:   9    -0.141059174571E+04    0.59197E-03   -0.14048E-02   496   0.682E-02    0.211E-01
DAV:  10    -0.141059173343E+04    0.12284E-04   -0.30204E-03   520   0.662E-02    0.249E-02
DAV:  11    -0.141059195678E+04   -0.22335E-03   -0.55342E-04   416   0.339E-02    0.865E-02
DAV:  12    -0.141059188441E+04    0.72368E-04   -0.32050E-04   392   0.249E-02
   1 F= -.14105919E+04 E0= -.14105898E+04  d E =-.409077E-02

  free  energy   TOTEN  =     -1410.59188441 eV
  energy  without entropy=    -1410.58779365  energy(sigma->0) =    -1410.58983903
```

It started from the neutral state's atoms. In 11 steps F fell by 0.24 eV, E0 ended at −1410.5898 eV, and the largest force ended at 0.023 eV/Å. Its electrons are even in number, and this run had no unpaired spins. The relaxation and the second sampling of k took 26 min of wall time on 16 CPU cores.

Its atoms are Ti 1 to 11, Br 12 to 83, Nb 84, Sn 85 to 88 and Pb 89 to 90. These are the relaxed atoms nearest to the defect, and any others that moved far.

| Atom | From the defect (Å) | Offset x, y, z (Å) | Moved (Å) |
|---|---|---|---|
| Nb84 (the defect's) | 0.00 | 0.00 0.00 0.00 | 0.04 |
| Br75 | 2.38 | 1.41 1.91 −0.04 | 0.07 |
| Br46 | 2.38 | −1.41 0.01 −1.91 | 0.05 |
| Br65 | 2.38 | 1.37 −1.94 −0.08 | 0.08 |
| Br16 | 2.38 | −1.36 0.09 1.95 | 0.09 |
| Br68 | 4.28 | 3.84 0.26 1.88 | 0.23 |
| Br45 | 4.30 | −3.86 −1.88 −0.24 | 0.24 |
| Br42 | 4.56 | −1.40 −3.90 1.91 | 0.04 |
| Br71 | 4.57 | 1.38 −1.88 3.93 | 0.03 |
| Br13 | 4.58 | −4.14 1.96 0.07 | 0.11 |
| Br60 | 4.66 | 4.17 −0.08 −2.08 | 0.05 |
| Br31 | 4.67 | 1.34 1.93 −4.03 | 0.02 |
| Br76 | 4.67 | −1.31 −3.96 −2.10 | 0.05 |
| Br50 | 4.67 | −1.35 4.02 −1.96 | 0.03 |

VASP's levels round the last filled one were these, in eV.

```
 k-point     1 :       0.2300    0.2700    0.3330
  band No.  band energies     occupation
    350      -0.8015      2.00000
    351      -0.7805      2.00000
    352      -0.7705      2.00000
    353      -0.7513      2.00000
    354      -0.7439      2.00000
    355       0.7689      1.93542
    356       0.8212      0.06458
    357       0.9649      0.00000
    358       1.0133      0.00000
    359       1.5936      0.00000
    360       1.6249      0.00000
    361       1.6388      0.00000
```

The mean potential at the atoms differs from the perfect cell's so that −0.040 eV is added to each, and the perfect cell's highest filled level, −1.221 eV, is taken away. The shares are from VASP's projections on the atoms.

| Band | Level (eV) | Filling | Atoms spanned | Largest shares |
|---|---|---|---|---|
| 350 | 0.38 | 1.00 | 7.6 | Br32 21%, Br19 19%, Br81 18% |
| 351 | 0.40 | 1.00 | 9.2 | Br55 21%, Br81 14%, Br26 14% |
| 352 | 0.41 | 1.00 | 6.6 | Br81 25%, Br26 25%, Br62 11% |
| 353 | 0.43 | 1.00 | 5.4 | Br55 38%, Br26 17%, Br81 6% |
| 354 | 0.44 | 1.00 | 3.8 | Br32 46%, Br26 17%, Br19 14% |
| 355 | 1.95 | 0.97 | 12.2 | Nb84 15%, Pb90 10%, Pb89 10% |
| 356 | 2.00 | 0.03 | 11.3 | Pb89 12%, Pb90 12%, Br55 9% |

The orbital that holds the electron, or part of it, spans 12.2 atoms and lies near the conduction band's edge, so the electron has gone to the band. From this start the defect doesn't localise that carrier, so this isn't counted as a charge state of its own. The carrier is taken as free, which leaves out any weaker binding.

##### Its transition levels

Its lowest states cross where E_F = (2.03 − (0.10))/1 = 1.94 eV, from +1 to 0.

#### The Nb-on-Sn substitute, on site Sn2

##### Charge +1

VASP printed this energy after each step of the relaxation, in eV, and then these last iterations.

```
   1 F= -.14028529E+04 E0= -.14028529E+04  d E =-.526054E-16
   1 F= -.14024750E+04 E0= -.14024750E+04  d E =-.140248E+04
   2 F= -.14032222E+04 E0= -.14032222E+04  d E =-.140322E+04
   3 F= -.14032034E+04 E0= -.14032034E+04  d E =-.140320E+04
   4 F= -.14032627E+04 E0= -.14032627E+04  d E =-.140326E+04
   5 F= -.14032439E+04 E0= -.14032439E+04  d E =-.140324E+04
   6 F= -.14032734E+04 E0= -.14032734E+04  d E =-.140327E+04
   7 F= -.14032717E+04 E0= -.14032717E+04  d E =-.140327E+04
   8 F= -.14032738E+04 E0= -.14032738E+04  d E =-.140327E+04
   9 F= -.14032728E+04 E0= -.14032728E+04  d E =-.140327E+04
  10 F= -.14032743E+04 E0= -.14032743E+04  d E =-.140327E+04
   1 F= -.14032741E+04 E0= -.14032741E+04  d E =-.781547E-21
   1 F= -.14032744E+04 E0= -.14032744E+04  d E =-.141465E-19

       N       E                     dE             d eps       ncg     rms          rms(c)
...
DAV:   2    -0.140328623564E+04    0.15814E-01   -0.12894E-01   804   0.904E-01    0.600E-01
DAV:   3    -0.140327497639E+04    0.11259E-01   -0.29153E-02   896   0.466E-01    0.286E-01
DAV:   4    -0.140327476340E+04    0.21299E-03   -0.28177E-02   960   0.272E-01    0.153E-01
DAV:   5    -0.140327481286E+04   -0.49462E-04   -0.50084E-03   924   0.130E-01    0.136E-01
DAV:   6    -0.140327458513E+04    0.22774E-03   -0.10032E-03   600   0.692E-02    0.769E-02
DAV:   7    -0.140327444604E+04    0.13908E-03   -0.31505E-04   388   0.568E-02
   1 F= -.14032744E+04 E0= -.14032744E+04  d E =-.141465E-19

  free  energy   TOTEN  =     -1403.27444604 eV
  energy  without entropy=    -1403.27444604  energy(sigma->0) =    -1403.27444604
```

At this charge every ion could keep its nominal one. It started from the perfect crystal's positions, slightly shaken. In 13 steps F fell by 0.42 eV, E0 ended at −1403.2744 eV, and the largest force ended at 0.019 eV/Å. Its electrons are even in number, and this run had no unpaired spins. The relaxation and the second sampling of k took 36 min of wall time on 16 CPU cores.

Its atoms are Ti 1 to 12, Br 13 to 84, Nb 85, Sn 86 to 88 and Pb 89 to 90. These are the relaxed atoms nearest to the defect, and any others that moved far.

| Atom | From the defect (Å) | Offset x, y, z (Å) | Moved (Å) |
|---|---|---|---|
| Nb85 (the defect's) | 0.00 | 0.00 0.00 0.00 | 0.03 |
| Br43 | 2.36 | −1.34 −0.02 −1.94 | 0.12 |
| Br72 | 2.36 | 1.34 1.94 0.01 | 0.10 |
| Br62 | 2.36 | 1.38 −1.92 0.04 | 0.09 |
| Br13 | 2.36 | −1.38 −0.02 1.92 | 0.08 |
| Br20 | 4.51 | −4.04 1.99 0.06 | 0.03 |
| Br63 | 4.51 | 4.05 −0.08 −2.00 | 0.03 |
| Br71 | 4.61 | 4.13 0.08 2.04 | 0.01 |
| Br60 | 4.62 | 1.40 −1.96 −3.94 | 0.03 |
| Br16 | 4.62 | −4.14 −2.05 −0.05 | 0.02 |
| Br19 | 4.63 | −1.33 3.95 2.02 | 0.03 |
| Br34 | 4.65 | 1.35 −1.92 4.01 | 0.01 |
| Br17 | 4.65 | −1.30 3.96 −2.06 | 0.02 |
| Br81 | 4.66 | −1.34 −4.02 1.95 | 0.01 |

VASP's levels round the last filled one were these, in eV.

```
 k-point     1 :       0.2300    0.2700    0.3330
  band No.  band energies     occupation
    347      -1.2451      2.00000
    348      -1.2253      2.00000
    349      -1.2240      2.00000
    350      -1.1861      2.00000
    351      -1.1718      2.00000
    352      -1.1488      2.00000
    353       0.4270      0.00000
    354       0.4390      0.00000
    355       0.6968      0.00000
    356       0.7098      0.00000
    357       1.3980      0.00000
    358       1.4048      0.00000
```

The mean potential at the atoms differs from the perfect cell's so that +0.051 eV is added to each, and the perfect cell's highest filled level, −1.221 eV, is taken away. The shares are from VASP's projections on the atoms.

| Band | Level (eV) | Filling | Atoms spanned | Largest shares |
|---|---|---|---|---|
| 351 | 0.10 | 1.00 | 25.4 | Br53 8%, Br79 8%, Br30 7% |
| 352 | 0.12 | 1.00 | 22.4 | Br79 11%, Br24 7%, Br15 7% |
| 353 | 1.70 | 0.00 | 1.9 | Nb85 72%, Br62 6%, Br13 6% |
| 354 | 1.71 | 0.00 | 1.8 | Nb85 74%, Br43 6%, Br62 6% |

VASP's potentials at the atoms were these, in eV.

```
       1 -62.5673       2 -62.5905       3 -62.3894       4 -62.4031       5 -62.3974
       6 -62.5022       7 -62.4846       8 -62.4075       9 -62.6337      10 -62.5842
      11 -62.6052      12 -62.5689      13 -71.4152      14 -69.9256      15 -69.6423
      16 -69.8056      17 -69.9241      18 -69.8650      19 -69.9160      20 -69.8561
      21 -69.6577      22 -69.8598      23 -69.7457      24 -69.7199      25 -69.6530
      26 -69.7141      27 -69.8563      28 -69.8400      29 -69.7422      30 -69.6323
      31 -69.9050      32 -69.8417      33 -69.8639      34 -69.8841      35 -69.7996
      36 -69.6952      37 -69.9864      38 -69.6655      39 -69.8279      40 -69.6671
      41 -69.7333      42 -69.8405      43 -71.4027      44 -69.6792      45 -69.6545
      46 -69.8657      47 -69.8895      48 -69.6614      49 -69.7123      50 -69.7267
      51 -69.8317      52 -69.8021      53 -69.6326      54 -69.7347      55 -69.6442
      56 -69.8404      57 -69.8640      58 -69.6515      59 -69.8637      60 -69.9847
      61 -69.8474      62 -71.4143      63 -69.8568      64 -69.7192      65 -69.8447
      66 -69.9212      67 -69.7295      68 -69.6569      69 -69.8574      70 -69.6568
      71 -69.7874      72 -71.4018      73 -69.7403      74 -69.9130      75 -69.6869
      76 -69.8828      77 -69.8315      78 -69.7548      79 -69.6942      80 -69.8155
      81 -69.8887      82 -69.8532      83 -69.6676      84 -69.8274      85 -47.7030
      86-112.8263      87-112.8040      88-113.0399      89-103.6065      90-103.5953
```

The point-charge model gives +0.324 eV for the images. Beyond 6.55 Å the 54 far atoms' potentials differ from the model's by +0.067 V, with a scatter of 0.037 V. So E_corr = 0.324 − (+1)(0.067) = +0.257 eV.

E_defect − E_perfect = −1403.2744 − (−1401.6158) = −1.659 eV.

With the second sampling of k the same atoms gave this.

```
   1 F= -.14032761E+04 E0= -.14032761E+04  d E =-.978302E-42
```

There the difference is −1403.2761 − (−1401.6177) = −1.658 eV. The error bar is √(0.000² + 0.037² + 0.002²), which is rounded to 0.04 eV.

Against the pure elements, with E_F = 0, E_f = −1.659 + (0.257) + (−24.336) − (−24.534) + (+1)(−1.643) = −2.85 ± 0.04 eV. It becomes −2.85 + (−3.71) − (−6.03) = −0.53 eV when fixed by the rival phases.

##### Charge 0

VASP printed this energy after each step of the relaxation, in eV, and then these last iterations.

```
   1 F= -.14023618E+04 E0= -.14023608E+04  d E =-.211131E-02  mag=     0.9836
   1 F= -.14021019E+04 E0= -.14020979E+04  d E =-.140210E+04  mag=     0.1969
   2 F= -.14026525E+04 E0= -.14026522E+04  d E =-.140265E+04  mag=     1.0054
   3 F= -.14026091E+04 E0= -.14026052E+04  d E =-.140261E+04  mag=    -0.6223
   4 F= -.14026104E+04 E0= -.14026074E+04  d E =-.140261E+04  mag=     0.4697
   5 F= -.14026336E+04 E0= -.14026336E+04  d E =-.140263E+04  mag=    -0.1623
   6 F= -.14027943E+04 E0= -.14027943E+04  d E =-.140279E+04  mag=    -0.1267
   7 F= -.14025752E+04 E0= -.14025752E+04  d E =-.140258E+04  mag=     0.7999
   8 F= -.14019796E+04 E0= -.14019787E+04  d E =-.140198E+04  mag=     0.8157
   9 F= -.14026542E+04 E0= -.14026515E+04  d E =-.140265E+04  mag=     0.0091
  10 F= -.14028045E+04 E0= -.14028045E+04  d E =-.140280E+04  mag=     0.0949
  11 F= -.14026909E+04 E0= -.14026864E+04  d E =-.140269E+04  mag=    -0.6683
  12 F= -.14026924E+04 E0= -.14026870E+04  d E =-.140269E+04  mag=    -0.1500
  13 F= -.14027050E+04 E0= -.14027028E+04  d E =-.140270E+04  mag=    -0.7137
  14 F= -.14027037E+04 E0= -.14026993E+04  d E =-.140270E+04  mag=    -0.4728
  15 F= -.14027132E+04 E0= -.14027131E+04  d E =-.140271E+04  mag=    -0.7530
  16 F= -.14027177E+04 E0= -.14027177E+04  d E =-.140272E+04  mag=    -0.8759
  17 F= -.14027202E+04 E0= -.14027202E+04  d E =-.140272E+04  mag=    -0.8577
   1 F= -.14027260E+04 E0= -.14027259E+04  d E =-.182661E-03  mag=    -1.0000
   1 F= -.14027008E+04 E0= -.14027002E+04  d E =-.111464E-02  mag=    -0.9993
   1 F= -.14027010E+04 E0= -.14027005E+04  d E =-.116525E-02  mag=     1.0005
   1 F= -.14027055E+04 E0= -.14027054E+04  d E =-.140271E+04  mag=     1.0000
   2 F= -.14027225E+04 E0= -.14027225E+04  d E =-.140272E+04  mag=     0.9999
   3 F= -.14027234E+04 E0= -.14027233E+04  d E =-.140272E+04  mag=     1.0000
   4 F= -.14027263E+04 E0= -.14027262E+04  d E =-.140273E+04  mag=     1.0000
   5 F= -.14027267E+04 E0= -.14027266E+04  d E =-.140273E+04  mag=     1.0000
   6 F= -.14027273E+04 E0= -.14027272E+04  d E =-.140273E+04  mag=     1.0000
   1 F= -.14027275E+04 E0= -.14027274E+04  d E =-.163253E-03  mag=     1.0000

       N       E                     dE             d eps       ncg     rms          rms(c)
...
DAV:   5    -0.140272854062E+04    0.10763E-02   -0.55114E-02  1856   0.306E-01    0.330E-01
DAV:   6    -0.140272855548E+04   -0.14853E-04   -0.89588E-03  1928   0.202E-01    0.153E-01
DAV:   7    -0.140272827679E+04    0.27869E-03   -0.44830E-03  1976   0.113E-01    0.152E-01
DAV:   8    -0.140272781270E+04    0.46409E-03   -0.98775E-04  1128   0.913E-02    0.838E-02
DAV:   9    -0.140272758600E+04    0.22670E-03   -0.99329E-04  1128   0.692E-02    0.476E-02
DAV:  10    -0.140272753097E+04    0.55033E-04   -0.35726E-04   832   0.508E-02
   1 F= -.14027275E+04 E0= -.14027274E+04  d E =-.163253E-03  mag=     1.0000

  free  energy   TOTEN  =     -1402.72753097 eV
  energy  without entropy=    -1402.72736772  energy(sigma->0) =    -1402.72744934
```

It has 1 electron more than the nominal charges would give. It started from PET-MAD's structure, with the bonds round one or two ions bent to hold the extra charge, slightly shaken. In 28 steps F fell by 0.37 eV, E0 ended at −1402.7275 eV, and the largest force ended at 0.034 eV/Å. The cell's moment is 1.00 μB. The last 8 of those steps, a run of their own, and the second sampling of k took 57 min of wall time on 16 CPU cores.

Its atoms are Ti 1 to 12, Br 13 to 84, Nb 85, Sn 86 to 88 and Pb 89 to 90. These are the relaxed atoms nearest to the defect, and any others that moved far or hold much spin, with the moments that VASP found in their spheres.

| Atom | From the defect (Å) | Offset x, y, z (Å) | Moved (Å) | Moment (μB) |
|---|---|---|---|---|
| Nb85 (the defect's) | 0.00 | 0.00 0.00 0.00 | 0.03 | 0.40 |
| Br43 | 2.38 | −1.36 −0.08 −1.96 | 0.09 | 0.00 |
| Br62 | 2.38 | 1.43 −1.91 0.02 | 0.11 | −0.01 |
| Br13 | 2.39 | −1.43 −0.01 1.91 | 0.10 | −0.01 |
| Br72 | 2.39 | 1.36 1.96 0.08 | 0.07 | 0.00 |
| Br20 | 4.42 | −3.98 1.91 0.14 | 0.07 | 0.04 |
| Br63 | 4.42 | 3.98 −0.16 −1.92 | 0.07 | 0.03 |
| Br17 | 4.62 | −1.31 3.93 −2.05 | 0.01 | 0.00 |
| Br71 | 4.63 | 4.14 0.05 2.07 | 0.01 | 0.00 |
| Br66 | 4.64 | 1.33 1.99 −3.98 | 0.02 | 0.00 |
| Br60 | 4.65 | 1.41 −2.02 −3.94 | 0.03 | 0.00 |
| Br16 | 4.65 | −4.15 −2.10 −0.03 | 0.02 | 0.00 |
| Br19 | 4.65 | −1.34 3.94 2.07 | 0.02 | 0.00 |
| Br34 | 4.67 | 1.33 −1.94 4.03 | 0.03 | 0.00 |

VASP's levels round the last filled one were these, in eV.

```
 spin component 1
 k-point     1 :       0.2300    0.2700    0.3330
  band No.  band energies     occupation
    348      -1.2273      1.00000
    349      -1.2143      1.00000
    350      -1.1839      1.00000
    351      -1.1617      1.00000
    352      -1.1340      1.00000
    353       0.5680      0.99820
    354       0.6503      0.00180
    355       0.7315      0.00000
    356       0.9101      0.00000
    357       1.6069      0.00000
    358       1.6337      0.00000
    359       1.6537      0.00000
 spin component 2
 k-point     1 :       0.2300    0.2700    0.3330
  band No.  band energies     occupation
    347      -1.2258      1.00000
    348      -1.2111      1.00000
    349      -1.1989      1.00000
    350      -1.1682      1.00000
    351      -1.1463      1.00000
    352      -1.1174      1.00000
    353       0.7914      0.00000
    354       0.8189      0.00000
    355       1.1490      0.00000
    356       1.4763      0.00000
    357       1.6135      0.00000
    358       1.6382      0.00000
```

The mean potential at the atoms differs from the perfect cell's so that +0.032 eV is added to each, and the perfect cell's highest filled level, −1.221 eV, is taken away. The shares are from VASP's projections on the atoms.

| Spin | Band | Level (eV) | Filling | Atoms spanned | Largest shares |
|---|---|---|---|---|---|
| up | 352 | 0.12 | 1.00 | 11.7 | Br27 20%, Br56 15%, Br36 8% |
| up | 353 | 1.82 | 1.00 | 6.6 | Nb85 35%, Pb89 8%, Pb90 7% |
| up | 354 | 1.90 | 0.00 | 11 | Pb90 13%, Pb89 12%, Br82 9% |
| down | 351 | 0.11 | 1.00 | 10.9 | Br56 19%, Br27 18%, Br79 9% |
| down | 352 | 0.14 | 1.00 | 10.7 | Br27 23%, Br56 14%, Br36 8% |
| down | 353 | 2.04 | 0.00 | 7.9 | Pb90 21%, Br56 14%, Br82 14% |

E_defect − E_perfect = −1402.7275 − (−1401.6158) = −1.112 eV.

With the second sampling of k the same atoms gave this.

```
   1 F= -.14027281E+04 E0= -.14027280E+04  d E =-.257549E-03  mag=     1.0000
```

There the difference is −1402.7280 − (−1401.6177) = −1.110 eV. The error bar is √(0.001² + 0.001²), which is rounded to 0.01 eV.

Against the pure elements, with E_F = 0, E_f = −1.112 + (−24.336) − (−24.534) = −0.91 ± 0.01 eV. It becomes −0.91 + (−3.71) − (−6.03) = 1.40 eV when fixed by the rival phases.

##### Charge −1, with two parallel spins

VASP printed this energy after each step of the relaxation, in eV, and then these last iterations.

```
   1 F= -.14019338E+04 E0= -.14019328E+04  d E =-.198405E-02  mag=     2.0000
   1 F= -.14017862E+04 E0= -.14017862E+04  d E =-.140179E+04  mag=     2.0000
   2 F= -.14020927E+04 E0= -.14020927E+04  d E =-.140209E+04  mag=     2.0000
   3 F= -.14020927E+04 E0= -.14020926E+04  d E =-.140209E+04  mag=     2.0000
   4 F= -.14021138E+04 E0= -.14021138E+04  d E =-.140211E+04  mag=     2.0000
   5 F= -.14021143E+04 E0= -.14021143E+04  d E =-.140211E+04  mag=     2.0000
   6 F= -.14021152E+04 E0= -.14021152E+04  d E =-.140212E+04  mag=     2.0000
   1 F= -.14021162E+04 E0= -.14021162E+04  d E =-.258480E-04  mag=     2.0000

       N       E                     dE             d eps       ncg     rms          rms(c)
...
DAV:   4    -0.140212606195E+04    0.44272E-02   -0.29210E-01  2024   0.670E-01    0.109E+00
DAV:   5    -0.140211816796E+04    0.78940E-02   -0.10757E-01  2152   0.368E-01    0.473E-01
DAV:   6    -0.140211791980E+04    0.24816E-03   -0.12763E-02  1928   0.192E-01    0.260E-01
DAV:   7    -0.140211697461E+04    0.94519E-03   -0.50302E-03  1944   0.167E-01    0.146E-01
DAV:   8    -0.140211633486E+04    0.63974E-03   -0.21264E-03  1704   0.103E-01    0.854E-02
DAV:   9    -0.140211620275E+04    0.13212E-03   -0.11528E-03  1280   0.611E-02
   1 F= -.14021162E+04 E0= -.14021162E+04  d E =-.258480E-04  mag=     2.0000

  free  energy   TOTEN  =     -1402.11620275 eV
  energy  without entropy=    -1402.11617690  energy(sigma->0) =    -1402.11618982
```

It started from the neutral state's atoms. In 8 steps F fell by 0.18 eV, E0 ended at −1402.1162 eV, and the largest force ended at 0.041 eV/Å. The cell's moment was held at 2.00 μB. The relaxation and the second sampling of k took 49 min of wall time on 16 CPU cores.

Its atoms are Ti 1 to 12, Br 13 to 84, Nb 85, Sn 86 to 88 and Pb 89 to 90. These are the relaxed atoms nearest to the defect, and any others that moved far or hold much spin, with the moments that VASP found in their spheres.

| Atom | From the defect (Å) | Offset x, y, z (Å) | Moved (Å) | Moment (μB) |
|---|---|---|---|---|
| Nb85 (the defect's) | 0.00 | 0.00 0.00 0.00 | 0.03 | 0.34 |
| Br43 | 2.38 | −1.37 −0.06 −1.95 | 0.08 | 0.00 |
| Br62 | 2.38 | 1.40 −1.93 0.04 | 0.10 | −0.01 |
| Br72 | 2.38 | 1.37 1.95 0.06 | 0.06 | 0.00 |
| Br13 | 2.38 | −1.41 −0.03 1.92 | 0.09 | −0.01 |
| Br20 | 4.35 | −3.90 1.93 0.21 | 0.17 | 0.11 |
| Br63 | 4.35 | 3.90 −0.22 −1.93 | 0.17 | 0.11 |
| Br17 | 4.62 | −1.31 3.93 −2.05 | 0.01 | 0.00 |
| Br60 | 4.64 | 1.42 −2.05 −3.92 | 0.06 | 0.00 |
| Br66 | 4.65 | 1.33 2.00 −3.97 | 0.01 | 0.00 |
| Br71 | 4.65 | 4.16 0.05 2.07 | 0.03 | 0.00 |
| Br16 | 4.66 | −4.17 −2.09 −0.04 | 0.04 | 0.00 |
| Br37 | 4.66 | −1.45 −3.97 −1.98 | 0.07 | 0.00 |
| Br19 | 4.67 | −1.34 3.95 2.09 | 0.04 | 0.00 |
| Br46 | 5.97 | −3.92 1.89 −4.10 | 0.15 | 0.12 |
| Br69 | 5.98 | 3.91 4.08 −1.93 | 0.15 | 0.12 |
| Pb90 | 6.18 | 5.52 1.94 −1.97 | 0.01 | 0.12 |
| Pb89 | 6.18 | −5.53 1.95 −1.95 | 0.02 | 0.12 |
| Br56 | 7.36 | 7.09 1.98 0.21 | 0.13 | 0.13 |
| Br27 | 7.36 | −7.09 −0.23 −1.99 | 0.13 | 0.13 |
| Br82 | 8.12 | 1.54 1.99 7.72 | 0.14 | 0.13 |
| Br33 | 8.13 | −1.54 −7.74 −1.97 | 0.14 | 0.14 |

VASP's levels round the last filled one were these, in eV.

```
 spin component 1
 k-point     1 :       0.2300    0.2700    0.3330
  band No.  band energies     occupation
    349      -0.8864      1.00000
    350      -0.8730      1.00000
    351      -0.8378      1.00000
    352      -0.8131      1.00000
    353       0.5023      1.00000
    354       0.5746      0.99976
    355       0.6732      0.00024
    356       0.8130      0.00000
    357       1.5275      0.00000
    358       1.5557      0.00000
    359       1.5740      0.00000
    360       1.5985      0.00000
 spin component 2
 k-point     1 :       0.2300    0.2700    0.3330
  band No.  band energies     occupation
    347      -0.8514      1.00000
    348      -0.8344      1.00000
    349      -0.8173      1.00000
    350      -0.8029      1.00000
    351      -0.7733      1.00000
    352      -0.7466      1.00000
    353       0.9776      0.00000
    354       1.0066      0.00000
    355       1.0211      0.00000
    356       1.3042      0.00000
    357       1.5320      0.00000
    358       1.5594      0.00000
```

The mean potential at the atoms differs from the perfect cell's so that +0.007 eV is added to each, and the perfect cell's highest filled level, −1.221 eV, is taken away. The shares are from VASP's projections on the atoms.

| Spin | Band | Level (eV) | Filling | Atoms spanned | Largest shares |
|---|---|---|---|---|---|
| up | 349 | 0.34 | 1.00 | 4.2 | Br82 42%, Br56 23%, Br69 6% |
| up | 350 | 0.35 | 1.00 | 2.9 | Br33 57%, Br27 14%, Br56 3% |
| up | 351 | 0.39 | 1.00 | 4.6 | Br27 41%, Br56 18%, Br46 10% |
| up | 352 | 0.41 | 1.00 | 4.6 | Br56 41%, Br27 19%, Br69 9% |
| up | 353 | 1.73 | 1.00 | 8.4 | Nb85 29%, Pb89 8%, Pb90 7% |
| up | 354 | 1.80 | 1.00 | 11.3 | Pb90 12%, Pb89 11%, Br82 9% |
| up | 355 | 1.90 | 0.00 | 3.9 | Nb85 49%, Br13 5%, Br62 5% |
| down | 347 | 0.38 | 1.00 | 8.8 | Br27 23%, Br46 15%, Br82 14% |
| down | 348 | 0.39 | 1.00 | 5.4 | Br69 38%, Br56 15%, Br82 10% |
| down | 349 | 0.41 | 1.00 | 3.8 | Br82 44%, Br56 26%, Br69 4% |
| down | 350 | 0.42 | 1.00 | 2.7 | Br33 59%, Br27 16%, Br30 3% |
| down | 351 | 0.45 | 1.00 | 4.6 | Br27 40%, Br56 20%, Br46 10% |
| down | 352 | 0.48 | 1.00 | 4.7 | Br56 40%, Br27 19%, Br69 9% |
| down | 353 | 2.21 | 0.00 | 12.2 | Pb89 13%, Br33 10%, Br27 10% |

The orbital that holds the electron, or part of it, spans 11.3 atoms and lies near the conduction band's edge, so the electron has gone to the band. From this start the defect doesn't localise that carrier, so this isn't counted as a charge state of its own. The carrier is taken as free, which leaves out any weaker binding.

##### Charge −1, another start

VASP printed this energy after each step of the relaxation, in eV, and then these last iterations.

```
   1 F= -.14017215E+04 E0= -.14017204E+04  d E =-.226625E-02
   1 F= -.14015999E+04 E0= -.14015982E+04  d E =-.140160E+04
   2 F= -.14019182E+04 E0= -.14019164E+04  d E =-.140192E+04
   3 F= -.14019038E+04 E0= -.14019023E+04  d E =-.140190E+04
   4 F= -.14019345E+04 E0= -.14019329E+04  d E =-.140193E+04
   5 F= -.14019323E+04 E0= -.14019305E+04  d E =-.140193E+04
   6 F= -.14019358E+04 E0= -.14019341E+04  d E =-.140194E+04
   1 F= -.14019366E+04 E0= -.14019351E+04  d E =-.302137E-02
   1 F= -.14019354E+04 E0= -.14019337E+04  d E =-.330332E-02
   1 F= -.14019363E+04 E0= -.14019346E+04  d E =-.338334E-02
   1 F= -.14019366E+04 E0= -.14019350E+04  d E =-.310394E-02

       N       E                     dE             d eps       ncg     rms          rms(c)
...
DAV:   6    -0.140193408222E+04    0.54188E-01   -0.81354E-01   808   0.724E-01    0.122E+00
DAV:   7    -0.140193568517E+04   -0.16030E-02   -0.69959E-02   776   0.313E-01    0.549E-01
DAV:   8    -0.140193668907E+04   -0.10039E-02   -0.17349E-02  1024   0.154E-01    0.294E-01
DAV:   9    -0.140193696743E+04   -0.27837E-03   -0.27046E-03   648   0.714E-02    0.221E-01
DAV:  10    -0.140193676361E+04    0.20382E-03   -0.13908E-03   472   0.525E-02    0.187E-01
DAV:  11    -0.140193658644E+04    0.17717E-03   -0.59382E-04   416   0.423E-02
   1 F= -.14019366E+04 E0= -.14019350E+04  d E =-.310394E-02

  free  energy   TOTEN  =     -1401.93658644 eV
  energy  without entropy=    -1401.93348250  energy(sigma->0) =    -1401.93503447
```

It started from the neutral state's atoms. In 11 steps F fell by 0.22 eV, E0 ended at −1401.9350 eV, and the largest force ended at 0.024 eV/Å. Its electrons are even in number, and this run had no unpaired spins. The relaxation and the second sampling of k took 63 min of wall time on 16 CPU cores.

Its atoms are Ti 1 to 12, Br 13 to 84, Nb 85, Sn 86 to 88 and Pb 89 to 90. These are the relaxed atoms nearest to the defect, and any others that moved far.

| Atom | From the defect (Å) | Offset x, y, z (Å) | Moved (Å) |
|---|---|---|---|
| Nb85 (the defect's) | 0.00 | 0.00 0.00 0.00 | 0.04 |
| Br13 | 2.38 | −1.43 −0.03 1.90 | 0.10 |
| Br62 | 2.38 | 1.42 −1.91 0.04 | 0.12 |
| Br72 | 2.38 | 1.36 1.95 0.07 | 0.06 |
| Br43 | 2.38 | −1.35 −0.07 −1.95 | 0.08 |
| Br20 | 4.32 | −3.87 1.89 0.24 | 0.21 |
| Br63 | 4.33 | 3.88 −0.25 −1.90 | 0.19 |
| Br17 | 4.61 | −1.30 3.93 −2.04 | 0.02 |
| Br66 | 4.63 | 1.33 1.99 −3.97 | 0.02 |
| Br60 | 4.65 | 1.42 −2.06 −3.92 | 0.07 |
| Br71 | 4.65 | 4.16 0.05 2.08 | 0.03 |
| Br37 | 4.66 | −1.45 −3.97 −1.97 | 0.08 |
| Br16 | 4.66 | −4.17 −2.09 −0.04 | 0.04 |
| Br19 | 4.66 | −1.34 3.95 2.10 | 0.04 |

VASP's levels round the last filled one were these, in eV.

```
 k-point     1 :       0.2300    0.2700    0.3330
  band No.  band energies     occupation
    348      -0.8661      2.00000
    349      -0.8553      2.00000
    350      -0.8133      2.00000
    351      -0.7975      2.00000
    352      -0.7643      2.00000
    353       0.7263      1.95362
    354       0.7826      0.04638
    355       0.8998      0.00000
    356       0.9573      0.00000
    357       1.5373      0.00000
    358       1.5662      0.00000
    359       1.5834      0.00000
```

The mean potential at the atoms differs from the perfect cell's so that +0.008 eV is added to each, and the perfect cell's highest filled level, −1.221 eV, is taken away. The shares are from VASP's projections on the atoms.

| Band | Level (eV) | Filling | Atoms spanned | Largest shares |
|---|---|---|---|---|
| 348 | 0.36 | 1.00 | 7.3 | Br46 25%, Br82 19%, Br56 15% |
| 349 | 0.37 | 1.00 | 7.3 | Br27 29%, Br46 15%, Br33 13% |
| 350 | 0.42 | 1.00 | 3.9 | Br56 47%, Br69 13%, Br33 10% |
| 351 | 0.43 | 1.00 | 3.2 | Br33 52%, Br27 19%, Br56 6% |
| 352 | 0.46 | 1.00 | 3 | Br27 55%, Br46 15%, Br36 6% |
| 353 | 1.95 | 0.98 | 12 | Nb85 16%, Pb89 10%, Pb90 9% |
| 354 | 2.01 | 0.02 | 11.4 | Pb90 13%, Pb89 11%, Br82 10% |

The orbital that holds the electron, or part of it, spans 12 atoms and lies near the conduction band's edge, so the electron has gone to the band. From this start the defect doesn't localise that carrier, so this isn't counted as a charge state of its own. The carrier is taken as free, which leaves out any weaker binding.

##### Its transition levels

Its lowest states cross where E_F = (−0.91 − (−2.85))/1 = 1.93 eV, from +1 to 0.

#### The Sc-on-Sn substitute, on site Sn1

##### Charge +1, with two parallel spins

VASP printed this energy after each step of the relaxation, in eV, and then these last iterations.

```
   1 F= -.13893615E+04 E0= -.13893558E+04  d E =-.113857E-01  mag=     1.9999
   1 F= -.13893619E+04 E0= -.13893569E+04  d E =-.138936E+04  mag=     2.0000
   2 F= -.13893666E+04 E0= -.13893616E+04  d E =-.138937E+04  mag=     2.0000
   3 F= -.13893663E+04 E0= -.13893613E+04  d E =-.138937E+04  mag=     2.0000
   4 F= -.13893673E+04 E0= -.13893624E+04  d E =-.138937E+04  mag=     2.0000
   1 F= -.13893677E+04 E0= -.13893628E+04  d E =-.966405E-02  mag=     2.0000

       N       E                     dE             d eps       ncg     rms          rms(c)
...
DAV:   4    -0.138936509377E+04    0.27292E-01   -0.66730E-02  1636   0.604E-01    0.627E-01
DAV:   5    -0.138936709692E+04   -0.20031E-02   -0.40359E-02  1864   0.332E-01    0.382E-01
DAV:   6    -0.138936814496E+04   -0.10480E-02   -0.11954E-02  1600   0.186E-01    0.340E-01
DAV:   7    -0.138936735431E+04    0.79065E-03   -0.32849E-03  1568   0.113E-01    0.170E-01
DAV:   8    -0.138936762838E+04   -0.27407E-03   -0.13542E-03  1272   0.635E-02    0.117E-01
DAV:   9    -0.138936766497E+04   -0.36591E-04   -0.58789E-04   848   0.523E-02
   1 F= -.13893677E+04 E0= -.13893628E+04  d E =-.966405E-02  mag=     2.0000

  free  energy   TOTEN  =     -1389.36766497 eV
  energy  without entropy=    -1389.35800092  energy(sigma->0) =    -1389.36283295
```

It has 2 holes more than the nominal charges would give. It started from the neutral state's atoms. In 6 steps F fell by 0.01 eV, E0 ended at −1389.3628 eV, and the largest force ended at 0.018 eV/Å. The cell's moment was held at 2.00 μB. The relaxation and the second sampling of k took 54 min of wall time on 16 CPU cores.

Its atoms are Sc 1, Ti 2 to 13, Br 14 to 85, Sn 86 to 88 and Pb 89 to 90. These are the relaxed atoms nearest to the defect, and any others that moved far or hold much spin, with the moments that VASP found in their spheres.

| Atom | From the defect (Å) | Offset x, y, z (Å) | Moved (Å) | Moment (μB) |
|---|---|---|---|---|
| Sc1 (the defect's) | 0.00 | 0.00 0.00 0.00 | 0.06 | −0.04 |
| Br15 | 2.49 | 1.54 −1.96 0.03 | 0.04 | 0.16 |
| Br38 | 2.49 | −1.50 −0.04 1.99 | 0.10 | 0.15 |
| Br32 | 2.50 | −1.40 −0.07 −2.07 | 0.06 | 0.18 |
| Br61 | 2.50 | 1.44 2.05 0.02 | 0.05 | 0.19 |
| Br34 | 4.45 | −1.41 −3.77 1.90 | 0.03 | 0.04 |
| Br44 | 4.54 | −1.34 3.92 1.85 | 0.09 | 0.05 |
| Br45 | 4.57 | −4.12 1.97 −0.16 | 0.06 | 0.03 |
| Br41 | 4.58 | −4.11 −2.02 −0.09 | 0.02 | 0.02 |
| Br52 | 4.62 | 4.17 0.13 −1.99 | 0.07 | 0.03 |
| Br49 | 4.62 | 1.34 −2.03 −3.93 | 0.07 | 0.03 |
| Br60 | 4.62 | 4.16 0.05 2.01 | 0.04 | 0.02 |
| Br23 | 4.65 | 1.37 −1.92 4.01 | 0.02 | 0.01 |
| Br78 | 4.66 | −1.30 3.97 −2.08 | 0.04 | 0.02 |

VASP's levels round the last filled one were these, in eV.

```
 spin component 1
 k-point     1 :       0.2300    0.2700    0.3330
  band No.  band energies     occupation
    348      -1.3595      1.00000
    349      -1.3484      1.00000
    350      -1.3353      1.00000
    351      -1.3251      1.00000
    352      -1.2993      1.00000
    353      -1.2888      1.00000
    354       0.5897      0.00000
    355       0.6934      0.00000
    356       1.6129      0.00000
    357       1.6390      0.00000
    358       1.6454      0.00000
    359       1.6684      0.00000
 spin component 2
 k-point     1 :       0.2300    0.2700    0.3330
  band No.  band energies     occupation
    346      -1.3390      1.00000
    347      -1.3308      1.00000
    348      -1.3143      1.00000
    349      -1.2889      0.99844
    350      -1.2825      0.99378
    351      -1.2564      0.74456
    352      -1.2379      0.25735
    353      -1.2115      0.00587
    354       0.6036      0.00000
    355       0.7008      0.00000
    356       1.6108      0.00000
    357       1.6353      0.00000
```

The mean potential at the atoms differs from the perfect cell's so that +0.065 eV is added to each, and the perfect cell's highest filled level, −1.221 eV, is taken away. The shares are from VASP's projections on the atoms.

| Spin | Band | Level (eV) | Filling | Atoms spanned | Largest shares |
|---|---|---|---|---|---|
| up | 353 | 0.00 | 1.00 | 45.3 | Br70 5%, Br76 5%, Br57 4% |
| up | 354 | 1.88 | 0.00 | 5.4 | Pb89 27%, Br34 17%, Br28 17% |
| down | 351 | 0.03 | 0.74 | 16.9 | Br15 16%, Br61 11%, Br38 9% |
| down | 352 | 0.05 | 0.26 | 18.8 | Br38 15%, Br32 10%, Br61 10% |

Some of these orbitals are only partly filled, so a further distortion or another spin state could lower the energy.

VASP's potentials at the atoms were these, in eV.

```
       1 -55.1431       2 -62.6258       3 -62.5911       4 -62.5724       5 -62.5798
       6 -62.6420       7 -62.5860       8 -62.5482       9 -62.5388      10 -62.5577
      11 -62.5699      12 -62.5401      13 -62.5904      14 -70.0081      15 -69.6232
      16 -69.8460      17 -69.8932      18 -69.8448      19 -69.9190      20 -69.8193
      21 -69.9804      22 -69.8707      23 -69.8712      24 -69.8708      25 -69.8858
      26 -69.9438      27 -69.9333      28 -69.9635      29 -69.9255      30 -69.8694
      31 -69.8356      32 -69.6450      33 -69.8733      34 -70.0569      35 -69.8567
      36 -69.9050      37 -69.9312      38 -69.5998      39 -69.9374      40 -69.8783
      41 -69.8959      42 -69.8197      43 -69.8790      44 -70.1257      45 -69.8974
      46 -69.8205      47 -69.9619      48 -69.8680      49 -69.9637      50 -69.9227
      51 -69.8719      52 -69.8842      53 -69.8691      54 -69.8365      55 -69.8390
      56 -69.9294      57 -69.8848      58 -69.8517      59 -69.8083      60 -69.9167
      61 -69.7263      62 -69.8127      63 -70.0436      64 -69.8844      65 -69.8119
      66 -69.8572      67 -69.8317      68 -69.8702      69 -69.8254      70 -69.8880
      71 -69.8581      72 -69.8240      73 -69.9864      74 -69.9041      75 -69.8202
      76 -69.8195      77 -69.8421      78 -69.9317      79 -69.9048      80 -69.9337
      81 -69.8396      82 -69.8626      83 -69.8719      84 -69.8613      85 -69.8106
      86-112.9692      87-113.0128      88-113.1015      89-103.6971      90-103.6080
```

The point-charge model gives +0.324 eV for the images. Beyond 6.55 Å the 54 far atoms' potentials differ from the model's by +0.190 V, with a scatter of 0.046 V. So E_corr = 0.324 − (+1)(0.190) = +0.134 eV.

E_defect − E_perfect = −1389.3628 − (−1401.6158) = 12.253 eV.

With the second sampling of k the same atoms gave this.

```
   1 F= -.13893555E+04 E0= -.13893509E+04  d E =-.916964E-02  mag=     1.9998
```

There the difference is −1389.3509 − (−1401.6177) = 12.267 eV. The error bar is √(0.014² + 0.046² + 0.001²), which is rounded to 0.05 eV.

Against the pure elements, with E_F = 0, E_f = 12.253 + (0.134) + (−24.336) − (−11.085) + (+1)(−1.643) = −2.51 ± 0.05 eV. It becomes −2.51 + (−3.71) − (−7.90) = 1.69 eV when fixed by the rival phases.

##### Charge +1, another start

VASP printed this energy after each step of the relaxation, in eV, and then these last iterations.

```
   1 F= -.13893045E+04 E0= -.13892914E+04  d E =-.262086E-01
   1 F= -.13893053E+04 E0= -.13892920E+04  d E =-.138931E+04
   2 F= -.13893086E+04 E0= -.13892950E+04  d E =-.138931E+04
   3 F= -.13893086E+04 E0= -.13892952E+04  d E =-.138931E+04
   4 F= -.13893087E+04 E0= -.13892953E+04  d E =-.138931E+04
   5 F= -.13893090E+04 E0= -.13892956E+04  d E =-.138931E+04
   6 F= -.13893094E+04 E0= -.13892960E+04  d E =-.138931E+04
   1 F= -.13893094E+04 E0= -.13892960E+04  d E =-.269530E-01

       N       E                     dE             d eps       ncg     rms          rms(c)
...
DAV:   5    -0.138931710802E+04    0.18045E-01   -0.62154E-02   808   0.389E-01    0.698E-01
DAV:   6    -0.138931410390E+04    0.30041E-02   -0.13600E-02   752   0.219E-01    0.606E-01
DAV:   7    -0.138931245358E+04    0.16503E-02   -0.93317E-03   800   0.133E-01    0.446E-01
DAV:   8    -0.138931000541E+04    0.24482E-02   -0.70772E-03   768   0.115E-01    0.307E-01
DAV:   9    -0.138930942138E+04    0.58403E-03   -0.26022E-03   736   0.822E-02    0.136E-01
DAV:  10    -0.138930944319E+04   -0.21807E-04   -0.93793E-04   528   0.653E-02
   1 F= -.13893094E+04 E0= -.13892960E+04  d E =-.269530E-01

  free  energy   TOTEN  =     -1389.30944319 eV
  energy  without entropy=    -1389.28249015  energy(sigma->0) =    -1389.29596667
```

It has 2 holes more than the nominal charges would give. It started from the neutral state's atoms. In 8 steps F fell by 0.00 eV, E0 ended at −1389.2960 eV, and the largest force ended at 0.031 eV/Å. Its electrons are even in number, and this run had no unpaired spins. The relaxation and the second sampling of k took 33 min of wall time on 16 CPU cores.

Its atoms are Sc 1, Ti 2 to 13, Br 14 to 85, Sn 86 to 88 and Pb 89 to 90. These are the relaxed atoms nearest to the defect, and any others that moved far.

| Atom | From the defect (Å) | Offset x, y, z (Å) | Moved (Å) |
|---|---|---|---|
| Sc1 (the defect's) | 0.00 | 0.00 0.00 0.00 | 0.05 |
| Br15 | 2.49 | 1.52 −1.97 0.04 | 0.05 |
| Br38 | 2.49 | −1.50 −0.04 1.99 | 0.08 |
| Br32 | 2.50 | −1.41 −0.06 −2.06 | 0.05 |
| Br61 | 2.50 | 1.43 2.05 0.01 | 0.04 |
| Br34 | 4.46 | −1.42 −3.77 1.90 | 0.04 |
| Br44 | 4.56 | −1.38 3.93 1.87 | 0.07 |
| Br41 | 4.59 | −4.12 −2.02 −0.09 | 0.02 |
| Br45 | 4.59 | −4.14 1.98 −0.15 | 0.05 |
| Br52 | 4.61 | 4.16 0.12 −1.99 | 0.06 |
| Br49 | 4.62 | 1.33 −2.03 −3.93 | 0.07 |
| Br60 | 4.62 | 4.15 0.05 2.02 | 0.03 |
| Br23 | 4.65 | 1.36 −1.91 4.02 | 0.02 |
| Br29 | 4.66 | 1.33 2.02 −3.98 | 0.04 |

VASP's levels round the last filled one were these, in eV.

```
 k-point     1 :       0.2300    0.2700    0.3330
  band No.  band energies     occupation
    347      -1.3528      2.00000
    348      -1.3384      2.00000
    349      -1.3100      1.99974
    350      -1.3086      1.99961
    351      -1.2753      1.76819
    352      -1.2647      1.34332
    353      -1.2565      0.88914
    354       0.6159      0.00000
    355       0.6782      0.00000
    356       1.6098      0.00000
    357       1.6346      0.00000
    358       1.6404      0.00000
```

The mean potential at the atoms differs from the perfect cell's so that +0.066 eV is added to each, and the perfect cell's highest filled level, −1.221 eV, is taken away. The shares are from VASP's projections on the atoms.

| Band | Level (eV) | Filling | Atoms spanned | Largest shares |
|---|---|---|---|---|
| 352 | 0.02 | 0.67 | 18.9 | Br38 15%, Br61 11%, Br32 8% |
| 353 | 0.03 | 0.44 | 23.3 | Br32 13%, Br61 10%, Br15 8% |

Some of these orbitals are only partly filled, so a further distortion or another spin state could lower the energy.

VASP's potentials at the atoms were these, in eV.

```
       1 -55.0262       2 -62.6256       3 -62.5979       4 -62.5791       5 -62.5797
       6 -62.6407       7 -62.5783       8 -62.5644       9 -62.5596      10 -62.5642
      11 -62.5864      12 -62.5641      13 -62.5911      14 -69.9972      15 -69.4659
      16 -69.8531      17 -69.8885      18 -69.8608      19 -69.9215      20 -69.8526
      21 -69.9697      22 -69.8714      23 -69.8819      24 -69.8671      25 -69.9039
      26 -69.9425      27 -69.9425      28 -69.9514      29 -69.9317      30 -69.8733
      31 -69.8500      32 -69.5273      33 -69.8928      34 -70.0230      35 -69.8771
      36 -69.9107      37 -69.9455      38 -69.4626      39 -69.9397      40 -69.8896
      41 -69.9002      42 -69.8392      43 -69.8855      44 -70.0852      45 -69.8897
      46 -69.8390      47 -69.9416      48 -69.8896      49 -69.9665      50 -69.9375
      51 -69.8868      52 -69.9016      53 -69.8684      54 -69.8505      55 -69.8574
      56 -69.9376      57 -69.8989      58 -69.8752      59 -69.8341      60 -69.9025
      61 -69.5436      62 -69.8368      63 -70.0374      64 -69.9173      65 -69.8376
      66 -69.8677      67 -69.8440      68 -69.8991      69 -69.8482      70 -69.9081
      71 -69.8669      72 -69.8392      73 -69.9924      74 -69.9268      75 -69.8429
      76 -69.8415      77 -69.8504      78 -69.9402      79 -69.8926      80 -69.9438
      81 -69.8620      82 -69.8757      83 -69.8913      84 -69.8741      85 -69.8428
      86-112.9878      87-113.0238      88-113.0890      89-103.6805      90-103.6267
```

The point-charge model gives +0.324 eV for the images. Beyond 6.55 Å the 54 far atoms' potentials differ from the model's by +0.203 V, with a scatter of 0.051 V. So E_corr = 0.324 − (+1)(0.203) = +0.121 eV.

E_defect − E_perfect = −1389.2960 − (−1401.6158) = 12.320 eV.

With the second sampling of k the same atoms gave this.

```
   1 F= -.13892924E+04 E0= -.13892779E+04  d E =-.290462E-01
```

There the difference is −1389.2779 − (−1401.6177) = 12.340 eV. The error bar is √(0.020² + 0.051² + 0.000²), which is rounded to 0.06 eV.

Against the pure elements, with E_F = 0, E_f = 12.320 + (0.121) + (−24.336) − (−11.085) + (+1)(−1.643) = −2.45 ± 0.06 eV. It becomes −2.45 + (−3.71) − (−7.90) = 1.74 eV when fixed by the rival phases. The first start shown for this charge has a formation energy lower by 0.054 eV, and that one counts.

##### Charge 0

VASP printed this energy after each step of the relaxation, in eV, and then these last iterations.

```
   1 F= -.13899895E+04 E0= -.13899888E+04  d E =-.134832E-02  mag=     1.0001
   1 F= -.13904628E+04 E0= -.13904603E+04  d E =-.139046E+04  mag=     1.0120
   2 F= -.13905167E+04 E0= -.13905141E+04  d E =-.139052E+04  mag=     0.9964
   3 F= -.13905592E+04 E0= -.13905565E+04  d E =-.139056E+04  mag=     1.0051
   4 F= -.13905680E+04 E0= -.13905653E+04  d E =-.139057E+04  mag=     1.0016
   5 F= -.13905719E+04 E0= -.13905698E+04  d E =-.139057E+04  mag=     1.0000
   6 F= -.13905751E+04 E0= -.13905730E+04  d E =-.139058E+04  mag=     1.0008
   7 F= -.13905757E+04 E0= -.13905735E+04  d E =-.139058E+04  mag=     0.9981
   8 F= -.13905762E+04 E0= -.13905742E+04  d E =-.139058E+04  mag=     1.0002
   9 F= -.13905768E+04 E0= -.13905750E+04  d E =-.139058E+04  mag=     1.0009
  10 F= -.13905769E+04 E0= -.13905751E+04  d E =-.139058E+04  mag=     0.9999
   1 F= -.13905773E+04 E0= -.13905755E+04  d E =-.368037E-02  mag=     1.0000

       N       E                     dE             d eps       ncg     rms          rms(c)
...
DAV:   2    -0.139059990551E+04    0.35586E-01   -0.19786E-01  1752   0.125E+00    0.130E+00
DAV:   3    -0.139059481678E+04    0.50887E-02   -0.51634E-02  1680   0.556E-01    0.162E+00
DAV:   4    -0.139056945578E+04    0.25361E-01   -0.34994E-02  1648   0.438E-01    0.488E-01
DAV:   5    -0.139057718899E+04   -0.77332E-02   -0.20161E-02  1640   0.247E-01    0.298E-01
DAV:   6    -0.139057728696E+04   -0.97970E-04   -0.51583E-03  1840   0.134E-01    0.155E-01
DAV:   7    -0.139057734195E+04   -0.54997E-04   -0.10341E-03  1256   0.712E-02
   1 F= -.13905773E+04 E0= -.13905755E+04  d E =-.368037E-02  mag=     1.0000

  free  energy   TOTEN  =     -1390.57734195 eV
  energy  without entropy=    -1390.57366158  energy(sigma->0) =    -1390.57550177
```

It has 1 hole more than the nominal charges would give. It started from PET-MAD's structure, with the bonds round one or two ions bent to hold the extra charge, slightly shaken. In 12 steps F fell by 0.59 eV, E0 ended at −1390.5755 eV, and the largest force ended at 0.025 eV/Å. The cell's moment is 1.00 μB. The relaxation and the second sampling of k took 67 min of wall time on 16 CPU cores.

Its atoms are Sc 1, Ti 2 to 13, Br 14 to 85, Sn 86 to 88 and Pb 89 to 90. These are the relaxed atoms nearest to the defect, and any others that moved far or hold much spin, with the moments that VASP found in their spheres.

| Atom | From the defect (Å) | Offset x, y, z (Å) | Moved (Å) | Moment (μB) |
|---|---|---|---|---|
| Sc1 (the defect's) | 0.00 | 0.00 0.00 0.00 | 0.03 | −0.03 |
| Br38 | 2.48 | −1.50 −0.04 1.98 | 0.06 | 0.10 |
| Br15 | 2.48 | 1.53 −1.96 0.03 | 0.03 | 0.14 |
| Br32 | 2.50 | −1.41 −0.09 −2.06 | 0.07 | 0.14 |
| Br61 | 2.50 | 1.42 2.06 0.05 | 0.06 | 0.16 |
| Br34 | 4.49 | −1.42 −3.80 1.93 | 0.03 | 0.00 |
| Br44 | 4.57 | −1.35 3.94 1.88 | 0.08 | 0.03 |
| Br45 | 4.58 | −4.13 1.96 −0.13 | 0.05 | 0.01 |
| Br41 | 4.60 | −4.12 −2.04 −0.07 | 0.02 | 0.01 |
| Br52 | 4.60 | 4.15 0.12 −1.98 | 0.06 | 0.01 |
| Br49 | 4.61 | 1.32 −2.04 −3.92 | 0.06 | 0.02 |
| Br60 | 4.63 | 4.15 0.04 2.04 | 0.03 | 0.01 |
| Br78 | 4.66 | −1.32 3.96 −2.06 | 0.02 | 0.01 |
| Br29 | 4.66 | 1.33 2.02 −3.98 | 0.02 | 0.00 |

VASP's levels round the last filled one were these, in eV.

```
 spin component 1
 k-point     1 :       0.2300    0.2700    0.3330
  band No.  band energies     occupation
    348      -1.3426      1.00000
    349      -1.3281      1.00000
    350      -1.3066      1.00000
    351      -1.2903      1.00000
    352      -1.2645      1.00000
    353      -1.2305      1.00000
    354       0.6764      0.00000
    355       0.6914      0.00000
    356       1.6085      0.00000
    357       1.6424      0.00000
    358       1.6523      0.00000
    359       1.6654      0.00000
 spin component 2
 k-point     1 :       0.2300    0.2700    0.3330
  band No.  band energies     occupation
    347      -1.3253      1.00000
    348      -1.3052      1.00000
    349      -1.2936      1.00000
    350      -1.2540      1.00000
    351      -1.1590      0.99241
    352      -1.1470      0.94341
    353      -1.1031      0.06418
    354       0.6781      0.00000
    355       0.6938      0.00000
    356       1.6084      0.00000
    357       1.6421      0.00000
    358       1.6520      0.00000
```

The mean potential at the atoms differs from the perfect cell's so that +0.044 eV is added to each, and the perfect cell's highest filled level, −1.221 eV, is taken away. The shares are from VASP's projections on the atoms.

| Spin | Band | Level (eV) | Filling | Atoms spanned | Largest shares |
|---|---|---|---|---|---|
| up | 353 | 0.04 | 1.00 | 11 | Br38 26%, Br15 9%, Br61 7% |
| up | 354 | 1.94 | 0.00 | 10.5 | Pb90 15%, Pb89 12%, Br64 9% |
| down | 351 | 0.11 | 0.99 | 9.3 | Br38 17%, Br32 16%, Br61 16% |
| down | 352 | 0.12 | 0.94 | 8.2 | Br38 22%, Br15 18%, Br61 15% |
| down | 353 | 0.16 | 0.06 | 7.5 | Br61 22%, Br32 19%, Br15 18% |

E_defect − E_perfect = −1390.5755 − (−1401.6158) = 11.040 eV.

With the second sampling of k the same atoms gave this.

```
   1 F= -.13905724E+04 E0= -.13905700E+04  d E =-.478387E-02  mag=     1.0000
```

There the difference is −1390.5700 − (−1401.6177) = 11.048 eV. The error bar is √(0.007² + 0.001²), which is rounded to 0.01 eV.

Against the pure elements, with E_F = 0, E_f = 11.040 + (−24.336) − (−11.085) = −2.21 ± 0.01 eV. It becomes −2.21 + (−3.71) − (−7.90) = 1.98 eV when fixed by the rival phases.

##### Charge −1

VASP printed this energy after each step of the relaxation, in eV, and then these last iterations.

```
   1 F= -.13913042E+04 E0= -.13913042E+04  d E =-.901336E-11
   1 F= -.13912729E+04 E0= -.13912729E+04  d E =-.139127E+04
   2 F= -.13914118E+04 E0= -.13914118E+04  d E =-.139141E+04
   3 F= -.13914170E+04 E0= -.13914170E+04  d E =-.139142E+04
   4 F= -.13914230E+04 E0= -.13914230E+04  d E =-.139142E+04
   5 F= -.13914242E+04 E0= -.13914242E+04  d E =-.139142E+04
   6 F= -.13914255E+04 E0= -.13914255E+04  d E =-.139143E+04
   7 F= -.13914261E+04 E0= -.13914261E+04  d E =-.139143E+04
   8 F= -.13914266E+04 E0= -.13914266E+04  d E =-.139143E+04
   1 F= -.13914269E+04 E0= -.13914269E+04  d E =-.179628E-15

       N       E                     dE             d eps       ncg     rms          rms(c)
...
DAV:   2    -0.139144428706E+04    0.38826E-01   -0.24215E-01   904   0.141E+00    0.838E-01
DAV:   3    -0.139142723296E+04    0.17054E-01   -0.59417E-02   912   0.644E-01    0.339E-01
DAV:   4    -0.139142722789E+04    0.50629E-05   -0.32739E-02  1000   0.327E-01    0.253E-01
DAV:   5    -0.139142728587E+04   -0.57973E-04   -0.55174E-03   968   0.149E-01    0.180E-01
DAV:   6    -0.139142698024E+04    0.30563E-03   -0.12147E-03   648   0.876E-02    0.109E-01
DAV:   7    -0.139142689618E+04    0.84065E-04   -0.13631E-03   744   0.712E-02
   1 F= -.13914269E+04 E0= -.13914269E+04  d E =-.179628E-15

  free  energy   TOTEN  =     -1391.42689618 eV
  energy  without entropy=    -1391.42689618  energy(sigma->0) =    -1391.42689618
```

At this charge every ion could keep its nominal one. It started from the perfect crystal's positions, slightly shaken. In 10 steps F fell by 0.12 eV, E0 ended at −1391.4269 eV, and the largest force ended at 0.016 eV/Å. Its electrons are even in number, and this run had no unpaired spins. The relaxation and the second sampling of k took 30 min of wall time on 16 CPU cores.

Its atoms are Sc 1, Ti 2 to 13, Br 14 to 85, Sn 86 to 88 and Pb 89 to 90. These are the relaxed atoms nearest to the defect, and any others that moved far.

| Atom | From the defect (Å) | Offset x, y, z (Å) | Moved (Å) |
|---|---|---|---|
| Sc1 (the defect's) | 0.00 | 0.00 0.00 0.00 | 0.01 |
| Br15 | 2.48 | 1.52 −1.96 0.06 | 0.04 |
| Br32 | 2.49 | −1.42 −0.07 −2.04 | 0.04 |
| Br38 | 2.50 | −1.52 −0.10 1.98 | 0.08 |
| Br61 | 2.50 | 1.42 2.06 0.07 | 0.08 |
| Br34 | 4.45 | −1.43 −3.74 1.94 | 0.10 |
| Br52 | 4.60 | 4.15 0.07 −1.96 | 0.03 |
| Br45 | 4.62 | −4.19 1.94 −0.09 | 0.03 |
| Br44 | 4.62 | −1.46 3.94 1.93 | 0.03 |
| Br60 | 4.62 | 4.13 0.01 2.08 | 0.03 |
| Br29 | 4.63 | 1.30 2.00 −3.96 | 0.02 |
| Br41 | 4.64 | −4.16 −2.06 −0.07 | 0.02 |
| Br49 | 4.64 | 1.33 −2.10 −3.92 | 0.02 |
| Br78 | 4.64 | −1.35 3.94 −2.04 | 0.02 |

VASP's levels round the last filled one were these, in eV.

```
 k-point     1 :       0.2300    0.2700    0.3330
  band No.  band energies     occupation
    348      -0.9636      2.00000
    349      -0.8661      2.00000
    350      -0.8471      2.00000
    351      -0.5650      2.00000
    352      -0.5414      2.00000
    353      -0.5112      2.00000
    354       0.5795      0.00000
    355       0.7215      0.00000
    356       1.5134      0.00000
    357       1.5295      0.00000
    358       1.5637      0.00000
    359       1.5815      0.00000
```

The mean potential at the atoms differs from the perfect cell's so that +0.034 eV is added to each, and the perfect cell's highest filled level, −1.221 eV, is taken away. The shares are from VASP's projections on the atoms.

| Band | Level (eV) | Filling | Atoms spanned | Largest shares |
|---|---|---|---|---|
| 348 | 0.29 | 1.00 | 5.4 | Br61 32%, Br38 24%, Br15 13% |
| 349 | 0.39 | 1.00 | 7 | Br15 24%, Br38 21%, Br32 15% |
| 350 | 0.41 | 1.00 | 7.8 | Br61 21%, Br32 19%, Br38 18% |
| 351 | 0.69 | 1.00 | 4.5 | Br61 33%, Br38 26%, Br15 18% |
| 352 | 0.71 | 1.00 | 4.8 | Br32 29%, Br61 22%, Br15 21% |
| 353 | 0.74 | 1.00 | 3.8 | Br32 37%, Br15 32%, Br38 11% |
| 354 | 1.83 | 0.00 | 5.4 | Pb90 27%, Br64 18%, Br57 17% |

VASP's potentials at the atoms were these, in eV.

```
       1 -54.1720       2 -62.5159       3 -62.5440       4 -62.6391       5 -62.5660
       6 -62.5349       7 -62.5339       8 -62.7539       9 -62.6892      10 -62.5212
      11 -62.5722      12 -62.7106      13 -62.6623      14 -69.9027      15 -68.3459
      16 -69.8741      17 -69.8022      18 -69.7804      19 -69.8289      20 -69.9819
      21 -69.8093      22 -69.8715      23 -69.8029      24 -69.8601      25 -70.0881
      26 -69.7946      27 -70.0650      28 -69.8119      29 -69.7812      30 -69.8222
      31 -69.9290      32 -68.3317      33 -69.8492      34 -69.8681      35 -69.8819
      36 -69.8057      37 -70.0485      38 -68.4346      39 -69.8339      40 -69.8343
      41 -69.9150      42 -70.0433      43 -69.9677      44 -69.8648      45 -69.8187
      46 -69.9858      47 -69.8144      48 -69.8041      49 -69.7856      50 -70.0679
      51 -70.0867      52 -69.8291      53 -69.9684      54 -69.9276      55 -70.0457
      56 -69.8307      57 -69.9895      58 -69.8527      59 -69.9717      60 -69.9350
      61 -68.4048      62 -69.9885      63 -69.8934      64 -70.0121      65 -70.0390
      66 -69.9698      67 -69.8053      68 -70.0889      69 -69.9530      70 -69.9745
      71 -69.8358      72 -70.0329      73 -69.9010      74 -70.1062      75 -70.0020
      76 -69.9833      77 -69.8535      78 -69.7847      79 -69.8091      80 -70.0631
      81 -69.8783      82 -69.8188      83 -69.9794      84 -69.9664      85 -69.9963
      86-113.2066      87-113.1804      88-113.0116      89-103.5823      90-103.7453
```

The point-charge model gives +0.324 eV for the images. Beyond 6.55 Å the 54 far atoms' potentials differ from the model's by +0.014 V, with a scatter of 0.037 V. So E_corr = 0.324 − (−1)(0.014) = +0.338 eV.

E_defect − E_perfect = −1391.4269 − (−1401.6158) = 10.189 eV.

With the second sampling of k the same atoms gave this.

```
   1 F= -.13914271E+04 E0= -.13914271E+04  d E =-.489397E-23
```

There the difference is −1391.4271 − (−1401.6177) = 10.191 eV. The error bar is √(0.002² + 0.037² + 0.001²), which is rounded to 0.04 eV.

Against the pure elements, with E_F = 0, E_f = 10.189 + (0.338) + (−24.336) − (−11.085) + (−1)(−1.643) = −1.08 ± 0.04 eV. It becomes −1.08 + (−3.71) − (−7.90) = 3.11 eV when fixed by the rival phases.

##### Its transition levels

Its lowest states cross where E_F = (−2.21 − (−2.51))/1 = 0.30 eV, from +1 to 0 and E_F = (−1.08 − (−2.21))/1 = 1.13 eV, from 0 to −1.

#### The H interstitial, from void 4

##### Charge +1

VASP printed this energy after each step of the relaxation, in eV, and then these last iterations.

```
   1 F= -.14040812E+04 E0= -.14040812E+04  d E =-.572653E-12
   1 F= -.14041777E+04 E0= -.14041777E+04  d E =-.140418E+04
   2 F= -.14042637E+04 E0= -.14042637E+04  d E =-.140426E+04
   3 F= -.14042860E+04 E0= -.14042860E+04  d E =-.140429E+04
   4 F= -.14043000E+04 E0= -.14043000E+04  d E =-.140430E+04
   5 F= -.14043085E+04 E0= -.14043085E+04  d E =-.140431E+04
   6 F= -.14043133E+04 E0= -.14043133E+04  d E =-.140431E+04
   7 F= -.14043171E+04 E0= -.14043171E+04  d E =-.140432E+04
   1 F= -.14043184E+04 E0= -.14043184E+04  d E =-.119799E-14
   1 F= -.14042898E+04 E0= -.14042898E+04  d E =-.750847E-30
   1 F= -.14043194E+04 E0= -.14043194E+04  d E =-.298237E-17

       N       E                     dE             d eps       ncg     rms          rms(c)
...
DAV:   8    -0.140432608196E+04    0.52975E-02   -0.18153E-01   976   0.805E-01    0.667E-01
DAV:   9    -0.140432091609E+04    0.51659E-02   -0.19965E-02   968   0.339E-01    0.380E-01
DAV:  10    -0.140431977019E+04    0.11459E-02   -0.23740E-02  1008   0.273E-01    0.225E-01
DAV:  11    -0.140431976780E+04    0.23831E-05   -0.12173E-02   936   0.196E-01    0.160E-01
DAV:  12    -0.140431953853E+04    0.22927E-03   -0.23432E-03   816   0.929E-02    0.109E-01
DAV:  13    -0.140431938573E+04    0.15280E-03   -0.66585E-04   560   0.566E-02
   1 F= -.14043194E+04 E0= -.14043194E+04  d E =-.298237E-17

  free  energy   TOTEN  =     -1404.31938573 eV
  energy  without entropy=    -1404.31938573  energy(sigma->0) =    -1404.31938573
```

At this charge every ion could keep its nominal one. It started from PET-MAD's structure, slightly shaken. In 11 steps F fell by 0.24 eV, E0 ended at −1404.3194 eV, and the largest force ended at 0.046 eV/Å. Its electrons are even in number, and this run had no unpaired spins. The relaxation and the second sampling of k took 30 min of wall time on 16 CPU cores.

Its atoms are H 1, Ti 2 to 13, Br 14 to 85, Sn 86 to 89 and Pb 90 to 91. These are the relaxed atoms nearest to the defect, and any others that moved far.

| Atom | From the defect (Å) | Offset x, y, z (Å) | Moved (Å) |
|---|---|---|---|
| H1 (the defect's) | 0.00 | 0.00 0.00 0.00 |  |
| Br17 | 1.54 | −1.07 0.84 −0.73 | 0.28 |
| Br82 | 2.00 | 1.36 −0.85 1.19 | 0.22 |
| Ti7 | 3.03 | −2.73 −1.06 −0.78 | 0.14 |
| Br38 | 3.32 | 1.38 −1.04 −2.84 | 0.07 |
| Br79 | 3.35 | −1.40 −2.93 −0.79 | 0.11 |
| Br14 | 3.51 | 1.40 3.01 1.16 | 0.04 |
| Br29 | 3.62 | −1.37 1.15 3.15 | 0.02 |
| Ti3 | 4.09 | 2.75 −2.82 1.10 | 0.15 |
| Br30 | 4.28 | −4.02 −0.94 1.10 | 0.04 |
| Sn89 | 4.29 | 2.88 3.07 −0.81 | 0.08 |
| Br44 | 4.34 | 1.44 2.99 −2.81 | 0.03 |
| Br63 | 4.48 | 4.29 1.06 −0.75 | 0.03 |
| Br49 | 4.55 | −1.36 −2.95 3.18 | 0.02 |

VASP's levels round the last filled one were these, in eV.

```
 k-point     1 :       0.2300    0.2700    0.3330
  band No.  band energies     occupation
    349      -1.1896      2.00000
    350      -1.1639      2.00000
    351      -1.1534      2.00000
    352      -1.1300      2.00000
    353      -1.1098      2.00000
    354      -1.0964      2.00000
    355       0.6485      0.00000
    356       0.7297      0.00000
    357       0.8707      0.00000
    358       0.9315      0.00000
    359       1.2655      0.00000
    360       1.3158      0.00000
```

The mean potential at the atoms differs from the perfect cell's so that +0.011 eV is added to each, and the perfect cell's highest filled level, −1.221 eV, is taken away. The shares are from VASP's projections on the atoms.

| Band | Level (eV) | Filling | Atoms spanned | Largest shares |
|---|---|---|---|---|
| 352 | 0.10 | 1.00 | 25.8 | Br72 8%, Br85 6%, Br75 6% |
| 353 | 0.12 | 1.00 | 28.5 | Br57 10%, Br68 6%, Br64 5% |
| 354 | 0.14 | 1.00 | 19.5 | Br70 12%, Br80 9%, Br57 8% |
| 355 | 1.88 | 0.00 | 6.6 | Pb90 21%, Ti7 20%, Br47 14% |

VASP's potentials at the atoms were these, in eV.

```
       1 -41.3999       2 -62.5861       3 -62.9428       4 -62.4614       5 -62.4844
       6 -62.5338       7 -63.4179       8 -62.3253       9 -62.4063      10 -62.4032
      11 -62.3911      12 -62.3543      13 -62.3520      14 -69.8936      15 -69.8680
      16 -69.7318      17 -71.9064      18 -69.6609      19 -69.8425      20 -69.6232
      21 -69.8843      22 -69.7345      23 -70.1265      24 -70.6364      25 -69.6962
      26 -69.7638      27 -69.7839      28 -69.9223      29 -69.8811      30 -70.5906
      31 -69.6964      32 -69.8819      33 -70.1314      34 -69.8904      35 -69.6633
      36 -69.8793      37 -69.7737      38 -69.9386      39 -69.7902      40 -70.1522
      41 -69.7590      42 -69.5854      43 -69.6165      44 -69.8497      45 -69.7664
      46 -69.6460      47 -69.8816      48 -69.7002      49 -69.8116      50 -69.7513
      51 -69.6998      52 -69.6687      53 -69.6086      54 -69.7267      55 -69.6069
      56 -69.7927      57 -69.6189      58 -69.6515      59 -69.6727      60 -69.6325
      61 -69.8612      62 -69.6094      63 -69.8400      64 -69.6246      65 -69.5794
      66 -69.6202      67 -69.6539      68 -69.6758      69 -69.6827      70 -69.6290
      71 -69.7405      72 -69.5806      73 -69.8337      74 -69.6927      75 -69.6184
      76 -69.6479      77 -69.6729      78 -69.8304      79 -70.6768      80 -69.7314
      81 -69.6314      82 -70.5213      83 -69.6268      84 -69.7164      85 -69.5975
      86-112.7896      87-112.8655      88-112.9957      89-112.9440      90-103.6313
      91-103.3716
```

The point-charge model gives +0.324 eV for the images. Beyond 6.55 Å the 56 far atoms' potentials differ from the model's by +0.006 V, with a scatter of 0.048 V. So E_corr = 0.324 − (+1)(0.006) = +0.318 eV.

E_defect − E_perfect = −1404.3194 − (−1401.6158) = −2.704 eV.

With the second sampling of k the same atoms gave this.

```
   1 F= -.14043213E+04 E0= -.14043213E+04  d E =-.480699E-20
```

There the difference is −1404.3213 − (−1401.6177) = −2.704 eV. The error bar is √(0.000² + 0.048² + 0.002²), which is rounded to 0.05 eV.

Against the pure elements, with E_F = 0, E_f = −2.704 + (0.318) − (−3.397) + (+1)(−1.643) = −0.63 ± 0.05 eV. It becomes −0.63 − (−0.56) = −0.07 eV when fixed by the rival phases.

##### Charge 0

VASP printed this energy after each step of the relaxation, in eV, and then these last iterations.

```
   1 F= -.14032659E+04 E0= -.14032643E+04  d E =-.319316E-02  mag=     0.7342
   1 F= -.14026346E+04 E0= -.14026345E+04  d E =-.244674E-03  mag=     1.0000
   1 F= -.14034478E+04 E0= -.14034471E+04  d E =-.147764E-02  mag=    -1.0000
   1 F= -.14036105E+04 E0= -.14036091E+04  d E =-.274743E-02  mag=    -1.0184
   1 F= -.14036458E+04 E0= -.14036458E+04  d E =-.312491E-04  mag=    -0.9998
   1 F= -.14036643E+04 E0= -.14036643E+04  d E =-.228127E-05  mag=    -1.0000
   1 F= -.14036785E+04 E0= -.14036785E+04  d E =-.153243E-05  mag=    -1.0000
   1 F= -.14036869E+04 E0= -.14036869E+04  d E =-.355703E-08  mag=    -1.0000
   1 F= -.14036942E+04 E0= -.14036942E+04  d E =-.764503E-09  mag=    -1.0000
   1 F= -.14037004E+04 E0= -.14037004E+04  d E =-.204896E-12  mag=    -1.0000
   1 F= -.14037081E+04 E0= -.14037081E+04  d E =-.197741E-18  mag=    -0.9960
   1 F= -.14037311E+04 E0= -.14037311E+04  d E =-.294202E-22  mag=    -1.0237
   1 F= -.14037882E+04 E0= -.14037882E+04  d E =-.426369E-41  mag=     0.9979
   1 F= -.14038448E+04 E0= -.14038448E+04  d E =-.326281E-12  mag=     1.0039
   1 F= -.14036436E+04 E0= -.14036436E+04  d E =-.116276E-11  mag=    -1.0000
   1 F= -.14039223E+04 E0= -.14039223E+04  d E =-.332586E-42  mag=     1.0013
   1 F= -.14040744E+04 E0= -.14040744E+04  d E =-.508764E-41  mag=     1.0012
   1 F= -.14041126E+04 E0= -.14041126E+04  d E =-.215750E-11  mag=     0.9996
   1 F= -.14041816E+04 E0= -.14041816E+04  d E =-.703287E-16  mag=     1.0025
   1 F= -.14041868E+04 E0= -.14041868E+04  d E =-.119810E-42  mag=     1.0005
   1 F= -.14041995E+04 E0= -.14041995E+04  d E =-.575766E-16  mag=     1.0000
   1 F= -.14041999E+04 E0= -.14041999E+04  d E =-.115218E-33  mag=     1.0002
   1 F= -.14042034E+04 E0= -.14042034E+04  d E =-.268735E-25  mag=     1.0000

       N       E                     dE             d eps       ncg     rms          rms(c)
...
DAV:  11    -0.140420401622E+04    0.19377E-01   -0.29547E-02  2184   0.761E-01    0.201E-01
DAV:  12    -0.140420070732E+04    0.33089E-02   -0.43298E-02  1600   0.545E-01    0.201E-01
DAV:  13    -0.140420415134E+04   -0.34440E-02   -0.37531E-02  1432   0.301E-01    0.297E-01
DAV:  14    -0.140420418216E+04   -0.30818E-04   -0.44689E-03  1952   0.105E-01    0.245E-01
DAV:  15    -0.140420333986E+04    0.84230E-03   -0.87945E-03  1784   0.149E-01    0.957E-02
DAV:  16    -0.140420338864E+04   -0.48784E-04   -0.14487E-03  1488   0.768E-02
   1 F= -.14042034E+04 E0= -.14042034E+04  d E =-.268735E-25  mag=     1.0000

  free  energy   TOTEN  =     -1404.20338864 eV
  energy  without entropy=    -1404.20338864  energy(sigma->0) =    -1404.20338864
```

It has 1 electron more than the nominal charges would give. It started from PET-MAD's structure, with the bonds round one or two ions bent to hold the extra charge, slightly shaken. In 23 steps F fell by 0.94 eV, E0 ended at −1404.2034 eV, and the largest force ended at 0.097 eV/Å. The cell's moment is 1.00 μB. The relaxation and the second sampling of k took 370 min of wall time on 16 CPU cores.

Its atoms are H 1, Ti 2 to 13, Br 14 to 85, Sn 86 to 89 and Pb 90 to 91. These are the relaxed atoms nearest to the defect, and any others that moved far or hold much spin, with the moments that VASP found in their spheres.

| Atom | From the defect (Å) | Offset x, y, z (Å) | Moved (Å) | Moment (μB) |
|---|---|---|---|---|
| H1 (the defect's) | 0.00 | 0.00 0.00 0.00 |  | 0.00 |
| Br17 | 1.46 | −0.95 0.95 −0.57 | 0.52 | 0.00 |
| Br82 | 2.34 | 1.52 −1.19 1.32 | 0.16 | 0.00 |
| Br79 | 3.00 | −1.44 −2.44 −1.00 | 0.75 | 0.01 |
| Ti7 | 3.30 | −3.02 −0.67 −1.16 | 0.76 | 0.02 |
| Br38 | 3.37 | 1.41 −1.28 −2.78 | 0.09 | 0.01 |
| Br14 | 3.43 | 1.52 2.78 1.31 | 0.22 | 0.00 |
| Br29 | 3.62 | −1.40 0.90 3.22 | 0.05 | 0.00 |
| Sn89 | 4.12 | 2.90 2.83 −0.73 | 0.16 | 0.00 |
| Br44 | 4.20 | 1.50 2.81 −2.74 | 0.16 | 0.00 |
| Br30 | 4.30 | −4.11 −0.90 0.88 | 0.42 | 0.00 |
| Ti3 | 4.40 | 2.83 −3.15 1.21 | 0.06 | 0.00 |
| Br63 | 4.41 | 4.29 0.80 −0.68 | 0.07 | 0.00 |
| Br28 | 4.55 | −3.74 1.61 −2.03 | 1.29 | 0.06 |
| Br21 | 5.00 | −1.12 4.84 −0.53 | 0.21 | 0.14 |
| Br24 | 5.45 | −4.39 −1.65 −2.77 | 0.56 | 0.01 |
| Pb90 | 5.91 | −2.73 4.55 −2.60 | 0.19 | 0.15 |
| Br34 | 5.94 | 1.32 −5.12 −2.70 | 0.07 | 0.19 |
| Br47 | 6.73 | −1.17 4.62 −4.75 | 0.12 | 0.17 |

VASP's levels round the last filled one were these, in eV.

```
 spin component 1
 k-point     1 :       0.2300    0.2700    0.3330
  band No.  band energies     occupation
    350      -1.1194      1.00000
    351      -1.0944      1.00000
    352      -1.0728      1.00000
    353      -1.0430      1.00000
    354      -1.0135      1.00000
    355      -0.3669      1.00000
    356       0.7519      0.00000
    357       1.4267      0.00000
    358       1.5207      0.00000
    359       1.5816      0.00000
    360       1.6476      0.00000
    361       1.6735      0.00000
 spin component 2
 k-point     1 :       0.2300    0.2700    0.3330
  band No.  band energies     occupation
    349      -1.0841      1.00000
    350      -1.0489      1.00000
    351      -1.0174      1.00000
    352      -1.0067      1.00000
    353      -0.9730      1.00000
    354      -0.9441      1.00000
    355       0.1909      0.00000
    356       0.7519      0.00000
    357       1.4360      0.00000
    358       1.5303      0.00000
    359       1.5987      0.00000
    360       1.6490      0.00000
```

The mean potential at the atoms differs from the perfect cell's so that −0.017 eV is added to each, and the perfect cell's highest filled level, −1.221 eV, is taken away. The shares are from VASP's projections on the atoms.

| Spin | Band | Level (eV) | Filling | Atoms spanned | Largest shares |
|---|---|---|---|---|---|
| up | 351 | 0.11 | 1.00 | 7.5 | Br47 27%, Br34 19%, Br21 13% |
| up | 352 | 0.13 | 1.00 | 11.3 | Br24 19%, Br21 13%, Br34 12% |
| up | 353 | 0.16 | 1.00 | 4.2 | Br47 45%, Br21 19%, Br22 4% |
| up | 354 | 0.19 | 1.00 | 4.3 | Br21 37%, Br34 30%, Br44 5% |
| up | 355 | 0.84 | 1.00 | 6.1 | Pb90 22%, Br34 21%, Br47 19% |
| up | 356 | 1.96 | 0.00 | 5.4 | Pb91 27%, Br70 17%, Br57 17% |
| down | 349 | 0.12 | 1.00 | 7.2 | Br47 23%, Br21 21%, Br34 19% |
| down | 350 | 0.15 | 1.00 | 9.1 | Br21 18%, Br34 16%, Br24 15% |
| down | 351 | 0.19 | 1.00 | 7.2 | Br34 26%, Br47 20%, Br21 15% |
| down | 352 | 0.20 | 1.00 | 6.4 | Br21 29%, Br34 24%, Br24 6% |
| down | 353 | 0.23 | 1.00 | 3.3 | Br47 53%, Br21 14%, Br34 6% |
| down | 354 | 0.26 | 1.00 | 4.1 | Br34 38%, Br21 31%, Br47 7% |
| down | 355 | 1.39 | 0.00 | 5.4 | Pb90 24%, Br34 23%, Br47 20% |

E_defect − E_perfect = −1404.2034 − (−1401.6158) = −2.588 eV.

With the second sampling of k the same atoms gave this.

```
   1 F= -.14042084E+04 E0= -.14042084E+04  d E =-.926937E-23  mag=     1.0000
```

There the difference is −1404.2084 − (−1401.6177) = −2.591 eV. The error bar is √(0.003² + 0.017²), which is rounded to 0.02 eV.

Against the pure elements, with E_F = 0, E_f = −2.588 − (−3.397) = 0.81 ± 0.02 eV. It becomes 0.81 − (−0.56) = 1.37 eV when fixed by the rival phases.

##### Charge −1, started in void 1, away from the host's anions

VASP printed this energy after each step of the relaxation, in eV, and then these last iterations.

```
   1 F= -.14011211E+04 E0= -.14011157E+04  d E =-.107224E-01
   1 F= -.14016426E+04 E0= -.14016398E+04  d E =-.140164E+04
   2 F= -.14022583E+04 E0= -.14022583E+04  d E =-.140226E+04
   3 F= -.14016369E+04 E0= -.14016369E+04  d E =-.140164E+04
   4 F= -.14027678E+04 E0= -.14027678E+04  d E =-.140277E+04
   5 F= -.14028273E+04 E0= -.14028273E+04  d E =-.140283E+04
   6 F= -.14029289E+04 E0= -.14029289E+04  d E =-.140293E+04
   7 F= -.14029379E+04 E0= -.14029379E+04  d E =-.140294E+04
   8 F= -.14029442E+04 E0= -.14029442E+04  d E =-.140294E+04
   9 F= -.14029455E+04 E0= -.14029455E+04  d E =-.140295E+04
  10 F= -.14029469E+04 E0= -.14029469E+04  d E =-.140295E+04
  11 F= -.14029474E+04 E0= -.14029474E+04  d E =-.140295E+04
   1 F= -.14029482E+04 E0= -.14029482E+04  d E =-.306858E-16
   1 F= -.14027873E+04 E0= -.14027873E+04  d E =-.444048E-35
   1 F= -.14029476E+04 E0= -.14029476E+04  d E =-.166537E-20

       N       E                     dE             d eps       ncg     rms          rms(c)
...
DAV:   9    -0.140295504533E+04    0.24745E-01   -0.26589E-01   960   0.986E-01    0.995E-01
DAV:  10    -0.140294878715E+04    0.62582E-02   -0.77086E-02  1000   0.481E-01    0.521E-01
DAV:  11    -0.140294903948E+04   -0.25233E-03   -0.46035E-02  1016   0.366E-01    0.343E-01
DAV:  12    -0.140294806030E+04    0.97918E-03   -0.17090E-02   936   0.239E-01    0.192E-01
DAV:  13    -0.140294780096E+04    0.25934E-03   -0.27964E-03   888   0.915E-02    0.112E-01
DAV:  14    -0.140294764112E+04    0.15984E-03   -0.14230E-03   712   0.743E-02
   1 F= -.14029476E+04 E0= -.14029476E+04  d E =-.166537E-20

  free  energy   TOTEN  =     -1402.94764112 eV
  energy  without entropy=    -1402.94764112  energy(sigma->0) =    -1402.94764112
```

It has 2 electrons more than the nominal charges would give. It started from the perfect crystal's positions, slightly shaken. In 15 steps F fell by 1.83 eV, E0 ended at −1402.9476 eV, and the largest force ended at 0.036 eV/Å. Its electrons are even in number, and this run had no unpaired spins. The relaxation and the second sampling of k took 64 min of wall time on 16 CPU cores.

Its atoms are H 1, Ti 2 to 13, Br 14 to 85, Sn 86 to 89 and Pb 90 to 91. These are the relaxed atoms nearest to the defect, and any others that moved far.

| Atom | From the defect (Å) | Offset x, y, z (Å) | Moved (Å) |
|---|---|---|---|
| H1 (the defect's) | 0.00 | 0.00 0.00 0.00 |  |
| Sn86 | 1.72 | −0.99 −0.12 1.40 | 0.64 |
| Br65 | 2.85 | −0.01 1.91 −2.12 | 0.07 |
| Br16 | 2.88 | 2.88 −0.06 −0.02 | 0.07 |
| Br85 | 2.99 | −0.01 −2.24 −1.98 | 0.04 |
| Br25 | 3.05 | 0.14 2.08 2.22 | 0.35 |
| Br68 | 3.06 | −3.04 −0.28 −0.17 | 0.32 |
| Br51 | 3.13 | 0.18 −2.26 2.16 | 0.26 |
| Br74 | 4.30 | −2.56 −0.12 3.45 | 0.52 |
| Ti8 | 4.51 | −1.37 3.79 −2.03 | 0.03 |
| Ti5 | 4.58 | 4.19 1.85 −0.06 | 0.03 |
| Br42 | 4.60 | −2.66 3.76 −0.10 | 0.10 |
| Br22 | 4.70 | 2.84 3.75 −0.13 | 0.06 |
| Ti12 | 4.78 | −1.34 −4.14 −2.00 | 0.04 |

VASP's levels round the last filled one were these, in eV.

```
 k-point     1 :       0.2300    0.2700    0.3330
  band No.  band energies     occupation
    350      -0.7368      2.00000
    351      -0.6482      2.00000
    352      -0.5831      2.00000
    353      -0.4074      2.00000
    354      -0.3329      2.00000
    355      -0.1601      2.00000
    356       0.6942      0.00000
    357       0.7534      0.00000
    358       1.5789      0.00000
    359       1.5980      0.00000
    360       1.6287      0.00000
    361       1.6446      0.00000
```

The mean potential at the atoms differs from the perfect cell's so that −0.025 eV is added to each, and the perfect cell's highest filled level, −1.221 eV, is taken away. The shares are from VASP's projections on the atoms.

| Band | Level (eV) | Filling | Atoms spanned | Largest shares |
|---|---|---|---|---|
| 350 | 0.46 | 1.00 | 4.2 | Br25 36%, Br68 30%, Br51 13% |
| 351 | 0.55 | 1.00 | 3.7 | Br68 44%, Br51 21%, Br25 18% |
| 352 | 0.61 | 1.00 | 6.3 | Br25 21%, Br74 21%, Br51 20% |
| 353 | 0.79 | 1.00 | 3.1 | Br74 49%, Br51 25%, Br25 14% |
| 354 | 0.86 | 1.00 | 3 | Br74 45%, Br68 33%, Br25 13% |
| 355 | 1.04 | 1.00 | 6.1 | Br25 23%, Br68 23%, H1 15% |
| 356 | 1.89 | 0.00 | 5.7 | Pb90 26%, Br28 18%, Br21 16% |

VASP's potentials at the atoms were these, in eV.

```
       1 -36.7725       2 -62.6839       3 -62.6207       4 -62.4769       5 -62.5301
       6 -62.6451       7 -62.6019       8 -62.5063       9 -62.5098      10 -62.5537
      11 -62.4994      12 -62.5137      13 -62.5301      14 -70.0067      15 -70.0102
      16 -69.8282      17 -69.9076      18 -69.8452      19 -69.9874      20 -69.8235
      21 -69.8576      22 -69.7949      23 -69.9166      24 -69.8748      25 -68.5627
      26 -69.9256      27 -69.7875      28 -69.9227      29 -69.9745      30 -69.9061
      31 -69.7498      32 -70.0243      33 -69.9088      34 -69.8228      35 -69.7811
      36 -69.9651      37 -69.8253      38 -70.0381      39 -69.9384      40 -69.9241
      41 -69.8123      42 -69.7729      43 -69.8162      44 -69.9930      45 -69.8328
      46 -69.7836      47 -69.8268      48 -69.8950      49 -69.9320      50 -69.8054
      51 -68.5985      52 -69.8047      53 -69.8029      54 -69.7464      55 -69.8188
      56 -69.9215      57 -69.7888      58 -69.8080      59 -69.7763      60 -69.8409
      61 -70.0193      62 -69.7755      63 -70.0111      64 -69.7781      65 -69.8142
      66 -69.8196      67 -69.8499      68 -68.4651      69 -69.8217      70 -69.8063
      71 -69.8449      72 -69.8075      73 -69.9864      74 -68.6011      75 -69.8215
      76 -69.8008      77 -69.8314      78 -69.9671      79 -69.9068      80 -69.7677
      81 -69.7384      82 -69.9219      83 -69.7866      84 -69.7659      85 -69.7978
      86-111.5971      87-112.9205      88-113.1344      89-113.1160      90-103.5873
      91-103.5545
```

The point-charge model gives +0.324 eV for the images. Beyond 6.55 Å the 45 far atoms' potentials differ from the model's by −0.059 V, with a scatter of 0.055 V. So E_corr = 0.324 − (−1)(−0.059) = +0.265 eV.

E_defect − E_perfect = −1402.9476 − (−1401.6158) = −1.332 eV.

With the second sampling of k the same atoms gave this.

```
   1 F= -.14029471E+04 E0= -.14029471E+04  d E =-.202375E-26
```

There the difference is −1402.9471 − (−1401.6177) = −1.329 eV. The error bar is √(0.002² + 0.055² + 0.002²), which is rounded to 0.06 eV.

Against the pure elements, with E_F = 0, E_f = −1.332 + (0.265) − (−3.397) + (−1)(−1.643) = 3.97 ± 0.06 eV. It becomes 3.97 − (−0.56) = 4.53 eV when fixed by the rival phases.

##### Charge −1, another start

VASP printed this energy after each step of the relaxation, in eV, and then these last iterations.

```
   1 F= -.14019656E+04 E0= -.14019563E+04  d E =-.185504E-01
   1 F= -.14023820E+04 E0= -.14023733E+04  d E =-.140238E+04
   2 F= -.14025962E+04 E0= -.14025874E+04  d E =-.140260E+04
   3 F= -.14016601E+04 E0= -.14016520E+04  d E =-.140166E+04
   4 F= -.14025560E+04 E0= -.14025472E+04  d E =-.140256E+04
   5 F= -.14026456E+04 E0= -.14026369E+04  d E =-.140265E+04
   6 F= -.14026887E+04 E0= -.14026802E+04  d E =-.140269E+04
   7 F= -.14024932E+04 E0= -.14024850E+04  d E =-.140249E+04
   8 F= -.14017704E+04 E0= -.14017640E+04  d E =-.140177E+04
   9 F= -.14025271E+04 E0= -.14025189E+04  d E =-.140253E+04
  10 F= -.14025418E+04 E0= -.14025344E+04  d E =-.140254E+04
  11 F= -.14025134E+04 E0= -.14025056E+04  d E =-.140251E+04
  12 F= -.14026530E+04 E0= -.14026455E+04  d E =-.140265E+04
  13 F= -.14026994E+04 E0= -.14026916E+04  d E =-.140270E+04
  14 F= -.14027371E+04 E0= -.14027296E+04  d E =-.140274E+04
  15 F= -.14019699E+04 E0= -.14019647E+04  d E =-.140197E+04
  16 F= -.14027004E+04 E0= -.14026934E+04  d E =-.140270E+04
  17 F= -.14027460E+04 E0= -.14027387E+04  d E =-.140275E+04
  18 F= -.14027502E+04 E0= -.14027433E+04  d E =-.140275E+04
  19 F= -.14027817E+04 E0= -.14027746E+04  d E =-.140278E+04
  20 F= -.14027427E+04 E0= -.14027355E+04  d E =-.140274E+04
  21 F= -.14015416E+04 E0= -.14015344E+04  d E =-.140154E+04
  22 F= -.14027198E+04 E0= -.14027130E+04  d E =-.140272E+04
  23 F= -.14027633E+04 E0= -.14027564E+04  d E =-.140276E+04
  24 F= -.14027802E+04 E0= -.14027734E+04  d E =-.140278E+04
  25 F= -.14028002E+04 E0= -.14027940E+04  d E =-.140280E+04
  26 F= -.14028098E+04 E0= -.14028041E+04  d E =-.140281E+04
  27 F= -.14029441E+04 E0= -.14029395E+04  d E =-.140294E+04
   1 F= -.14029481E+04 E0= -.14029426E+04  d E =-.110511E-01
   1 F= -.14029481E+04 E0= -.14029436E+04  d E =-.897409E-02
   1 F= -.14033476E+04 E0= -.14033453E+04  d E =-.140335E+04
   2 F= -.14036411E+04 E0= -.14036411E+04  d E =-.140364E+04
   3 F= -.14038163E+04 E0= -.14038156E+04  d E =-.140382E+04
   4 F= -.14038530E+04 E0= -.14038530E+04  d E =-.140385E+04
   5 F= -.14039024E+04 E0= -.14039024E+04  d E =-.140390E+04
   6 F= -.14039002E+04 E0= -.14039002E+04  d E =-.140390E+04
   7 F= -.14039336E+04 E0= -.14039336E+04  d E =-.140393E+04
   8 F= -.14039388E+04 E0= -.14039388E+04  d E =-.140394E+04
   9 F= -.14039448E+04 E0= -.14039448E+04  d E =-.140394E+04
  10 F= -.14039488E+04 E0= -.14039488E+04  d E =-.140395E+04
  11 F= -.14039519E+04 E0= -.14039519E+04  d E =-.140395E+04
  12 F= -.14039533E+04 E0= -.14039533E+04  d E =-.140395E+04
  13 F= -.14039547E+04 E0= -.14039547E+04  d E =-.140395E+04
   1 F= -.14039555E+04 E0= -.14039555E+04  d E =-.233371E-07
   1 F= -.14038813E+04 E0= -.14038813E+04  d E =-.297097E-09
   1 F= -.14039554E+04 E0= -.14039554E+04  d E =-.233497E-07

       N       E                     dE             d eps       ncg     rms          rms(c)
...
DAV:  10    -0.140395452669E+04    0.10585E-01   -0.74191E-02   968   0.417E-01    0.683E-01
DAV:  11    -0.140395636803E+04   -0.18413E-02   -0.46335E-02   992   0.330E-01    0.379E-01
DAV:  12    -0.140395596989E+04    0.39815E-03   -0.10628E-02   936   0.185E-01    0.228E-01
DAV:  13    -0.140395550401E+04    0.46588E-03   -0.18484E-03   816   0.817E-02    0.155E-01
DAV:  14    -0.140395536691E+04    0.13709E-03   -0.25017E-03   888   0.752E-02    0.644E-02
DAV:  15    -0.140395537590E+04   -0.89895E-05   -0.35446E-04   440   0.470E-02
   1 F= -.14039554E+04 E0= -.14039554E+04  d E =-.233497E-07

  free  energy   TOTEN  =     -1403.95537590 eV
  energy  without entropy=    -1403.95537588  energy(sigma->0) =    -1403.95537589
```

It started from PET-MAD's structure, slightly shaken. In 46 steps F fell by 1.99 eV, E0 ended at −1403.9554 eV, and the largest force ended at 0.044 eV/Å. Its electrons are even in number, and this run had no unpaired spins. The last 17 of those steps, a run of their own, and the second sampling of k took 60 min of wall time on 16 CPU cores.

Its atoms are H 1, Ti 2 to 13, Br 14 to 85, Sn 86 to 89 and Pb 90 to 91. These are the relaxed atoms nearest to the defect, and any others that moved far.

| Atom | From the defect (Å) | Offset x, y, z (Å) | Moved (Å) |
|---|---|---|---|
| H1 (the defect's) | 0.00 | 0.00 0.00 0.00 |  |
| Br17 | 1.46 | −0.95 0.92 −0.62 | 0.47 |
| Br82 | 2.32 | 1.64 −1.13 1.19 | 0.18 |
| Br79 | 3.05 | −1.37 −2.46 −1.19 | 0.62 |
| Ti7 | 3.36 | −3.03 −0.75 −1.24 | 0.63 |
| Br38 | 3.40 | 1.45 −0.99 −2.91 | 0.18 |
| Br14 | 3.46 | 1.54 2.88 1.14 | 0.16 |
| Br29 | 3.54 | −1.36 0.99 3.12 | 0.09 |
| Sn89 | 4.22 | 2.87 2.94 −0.93 | 0.10 |
| Br30 | 4.26 | −4.08 −0.93 0.83 | 0.25 |
| Ti3 | 4.38 | 2.94 −3.09 1.02 | 0.07 |
| Br49 | 4.41 | −1.28 −3.00 2.97 | 0.17 |
| Br44 | 4.43 | 1.46 2.99 −2.93 | 0.17 |
| Br28 | 4.47 | −3.65 1.42 −2.16 | 1.56 |
| Br24 | 5.55 | −4.44 −1.82 −2.78 | 0.85 |
| Pb90 | 6.28 | −2.96 4.64 −3.03 | 0.39 |
| Br27 | 7.04 | −6.97 0.69 −0.74 | 0.33 |
| Br54 | 7.12 | −3.74 −5.30 −2.94 | 0.30 |
| Br37 | 7.37 | −0.97 −7.22 −1.13 | 0.41 |

VASP's levels round the last filled one were these, in eV.

```
 k-point     1 :       0.2300    0.2700    0.3330
  band No.  band energies     occupation
    350      -0.1897      2.00000
    351      -0.1622      2.00000
    352      -0.1040      2.00000
    353       0.0275      2.00000
    354       0.0610      2.00000
    355       0.4233      2.00000
    356       0.5718      0.00000
    357       1.5305      0.00000
    358       1.5568      0.00000
    359       1.5835      0.00000
    360       1.5971      0.00000
    361       1.6245      0.00000
```

The mean potential at the atoms differs from the perfect cell's so that −0.035 eV is added to each, and the perfect cell's highest filled level, −1.221 eV, is taken away. The shares are from VASP's projections on the atoms.

| Band | Level (eV) | Filling | Atoms spanned | Largest shares |
|---|---|---|---|---|
| 350 | 1.00 | 1.00 | 3.9 | Br47 32%, Br34 28%, Br21 26% |
| 351 | 1.02 | 1.00 | 4 | Br21 32%, Br47 29%, Br34 24% |
| 352 | 1.08 | 1.00 | 2.4 | Br34 52%, Br47 38% |
| 353 | 1.21 | 1.00 | 3.3 | Br21 43%, Br47 27%, Br34 23% |
| 354 | 1.25 | 1.00 | 3 | Br21 49%, Br34 25%, Br47 18% |
| 355 | 1.61 | 1.00 | 4.7 | Br34 28%, Br47 25%, Pb90 20% |
| 356 | 1.76 | 0.00 | 5.4 | Pb91 27%, Br64 17%, Br70 17% |

The orbital that holds the electron, or part of it, spans 4.7 atoms and lies near the conduction band's edge, so the electron has gone to the band. Another start for this charge left no carrier in a band, and that one counts as the defect's own state. Its cell's energy is 1.01 eV higher than this, so in this functional it is only metastable.

##### Its transition levels

Its lowest states cross where E_F = (0.81 − (−0.63))/1 = 1.44 eV, from +1 to 0.

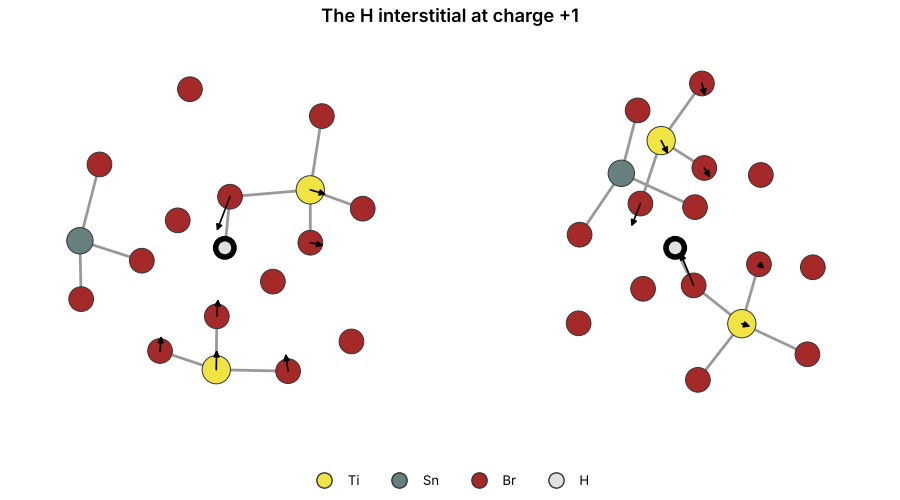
The relaxed atoms within 5.1 Å of the H interstitial at charge +1, in two views. The defect's own atom has a thick black ring. An arrow starts at an atom's new place and shows the move that brought it there, 4 times enlarged, where that is over 0.1 Å.

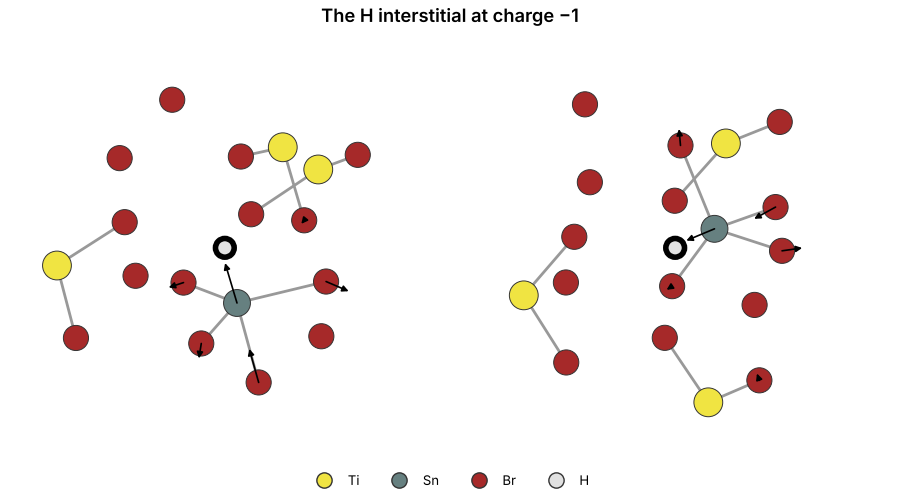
The relaxed atoms within 5.0 Å of the H interstitial at charge −1, in two views. The defect's own atom has a thick black ring. An arrow starts at an atom's new place and shows the move that brought it there, 2 times enlarged, where that is over 0.1 Å.

### All the dopants' energies

| Dopant | Charge | fixed by the rival phases (eV) | Error bar (eV) |
|---|---|---|---|
| Ga-on-Ti substitute | +1 | 0.69 | 0.06 |
| Ga-on-Ti substitute | 0 | 0.88 | 0.01 |
| Ga-on-Ti substitute | −1 | 2.15 | 0.05 |
| Se-on-Br substitute | +1 | 0.73 | 0.08 |
| Se-on-Br substitute | 0 | 1.60 | 0.01 |
| Se-on-Br substitute | −1 | 3.48 | 0.14 |
| In-on-Pb substitute | +1 | 0.46 | 0.05 |
| In-on-Pb substitute | 0 | 0.80 | 0.01 |
| In-on-Pb substitute | −1 | 1.95 | 0.04 |
| Nb-on-Ti substitute | +1 | −0.53 | 0.05 |
| Nb-on-Ti substitute | 0 | 1.41 | 0.01 |
| Nb-on-Sn substitute | +1 | −0.53 | 0.04 |
| Nb-on-Sn substitute | 0 | 1.40 | 0.01 |
| Sc-on-Sn substitute | +1 | 1.69 | 0.05 |
| Sc-on-Sn substitute | 0 | 1.98 | 0.01 |
| Sc-on-Sn substitute | −1 | 3.11 | 0.04 |
| H interstitial | +1 | −0.07 | 0.05 |
| H interstitial | 0 | 1.37 | 0.02 |
| H interstitial | −1 | 4.53 | 0.06 |

These are for a Fermi level at the valence band's top. A value that stays negative at the crystal's own Fermi level means that the dopant would alloy with it, or form a compound that wasn't counted.

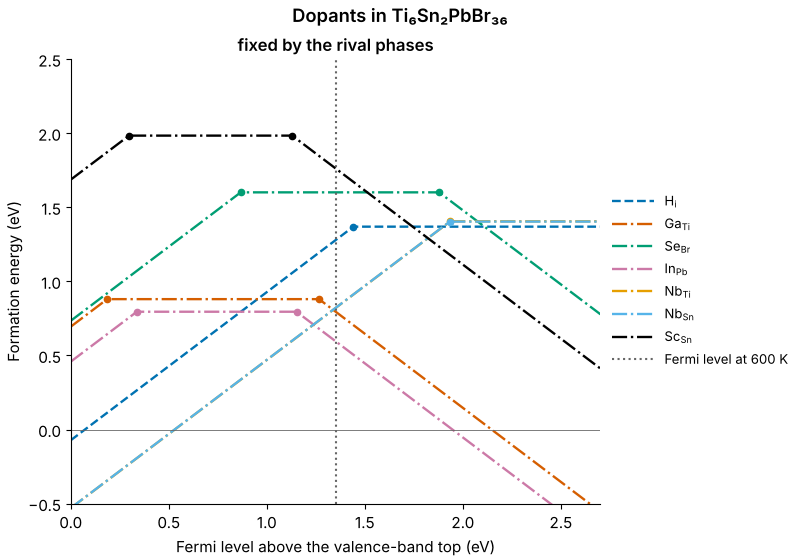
Each dopant's formation energy against the Fermi level, in the lowest of the charge states that gave an energy, at the chemical potentials that the neighbouring phases fix. A line's slope is the charge, and a dot is a transition level. Each dopant is as rich as its element and the binaries that were calculated allow, and its subscript is the site that it takes, or i between the sites. The dotted line is the Fermi level at which the undoped crystal is neutral at 600 K. Lines above 2.5 eV or below −0.5 eV are cut off.

| Dopant | Transition levels (eV above the valence band's top) |
|---|---|
| Ga-on-Ti substitute | (+1/0) at 0.19 ± 0.06; (0/−1) at 1.27 ± 0.05 (doubtful: partly filled orbitals at +1); at 0 the hole is mainly on a host Br |
| Se-on-Br substitute | (+1/0) at 0.87 ± 0.08; (0/−1) at 1.88 ± 0.13 |
| In-on-Pb substitute | (+1/0) at 0.34 ± 0.05; (0/−1) at 1.15 ± 0.04 (doubtful: partly filled orbitals at 0) |
| Nb-on-Ti substitute | (+1/0) at 1.94 ± 0.05 |
| Nb-on-Sn substitute | (+1/0) at 1.93 ± 0.04 |
| Sc-on-Sn substitute | (+1/0) at 0.30 ± 0.05; (0/−1) at 1.13 ± 0.04 (doubtful: partly filled orbitals at +1) |
| H interstitial | (+1/0) at 1.44 ± 0.05 |

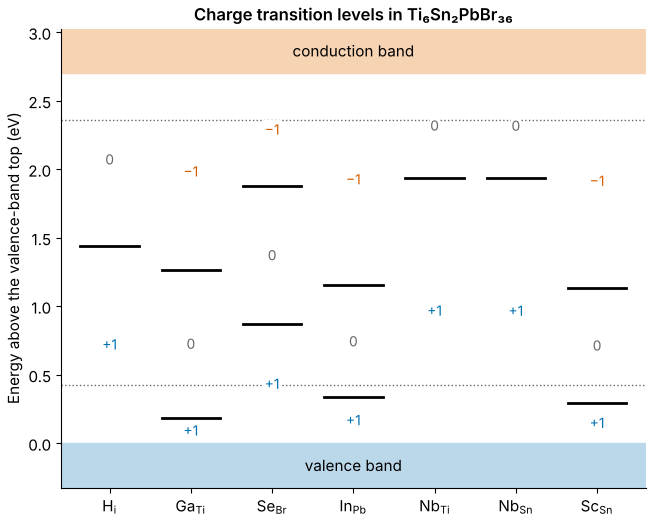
Each dopant's transition levels in the gap, as black bars, with the charge that it takes for a Fermi level between them. Only some charges were tried, so a level can be missing, most of all for a dear defect. One without a bar keeps one of those charges across the gap, and a range too narrow for a label has none. The band edges are HSE06's, and the dotted lines are those of r²SCAN+rVV10.

### What doping would give

For each dopant the neutrality of the crystal was solved again, with 1.0×10¹⁸ of its atoms per cm³ put in whether or not they would dissolve. The native defects reach equilibrium with them at 600 K, and all are then frozen and cooled to 300 K. Where native defects are cheap they take up a dopant's charge, and the carriers stay near the undoped crystal's, which has under 1 holes and 1.8×10⁰ electrons per cm³ when fixed by the rival phases.

| Dopant | Condition | Fermi level at 600 K (eV) | Commonest native defect (cm⁻³) | Fermi level at 300 K (eV) | Free holes (cm⁻³) | Free electrons (cm⁻³) | Self-trapped carriers (cm⁻³) | The sought free carrier, middle 68% of 150 draws from the error bars |
|---|---|---|---|---|---|---|---|---|
| Ga-on-Ti substitute | fixed by the rival phases | 0.85 | Sn-on-Pb antisite, 6.4×10²⁰ | 1.00 | 6.0×10³ | under 1 | under 1 | holes, 4.1×10¹ to 1.1×10⁴ |
| Se-on-Br substitute | fixed by the rival phases | 1.37 | Sn-on-Pb antisite, 6.4×10²⁰ | 1.37 | under 1 | under 1 | under 1 | holes, under 1 |
| In-on-Pb substitute | fixed by the rival phases | 0.80 | Sn-on-Pb antisite, 6.4×10²⁰ | 0.95 | 4.4×10⁴ | under 1 | under 1 | holes, 9.8×10² to 1.3×10⁵ |
| Nb-on-Ti substitute | fixed by the rival phases | 2.10 | Sn-on-Pb antisite, 6.4×10²⁰ | 2.13 | under 1 | 3.7×10¹¹ | under 1 | electrons, 9.9×10⁸ to 7.9×10¹¹ |
| Nb-on-Sn substitute | fixed by the rival phases | 2.10 | Sn-on-Pb antisite, 6.4×10²⁰ | 2.13 | under 1 | 3.4×10¹¹ | under 1 | electrons, 9.6×10⁸ to 6.8×10¹¹ |
| Sc-on-Sn substitute | fixed by the rival phases | 0.78 | Sn-on-Pb antisite, 6.4×10²⁰ | 0.93 | 6.7×10⁴ | under 1 | under 1 | holes, 1.9×10³ to 2.0×10⁵ |
| H interstitial | fixed by the rival phases | 1.86 | Sn-on-Pb antisite, 6.4×10²⁰ | 1.84 | under 1 | 4.2×10⁶ | under 1 | electrons, 1.0×10⁵ to 3.4×10⁷ |

### Limits

Each dopant was tried on one site, from one start for each charge, or from two spin states for a second carrier on an anion or in a d shell, and all of hydrogen's charges started from its neutral structure, and −1 was also started in the void furthest from the anions, where it may have bonded to a cation. One that would rather sit elsewhere, or pair with a native defect, could compensate itself, and that wasn't tested. The error bars leave out the cell's size and the functional.

## Optical transitions of the defects in polymorph F1 of Ti₆Sn₂PbBr₃₆

Light moves an electron faster than the atoms can follow. So a defect absorbs at its level's distance from a band plus the energy by which its new charge then relaxes, and emits at that distance less the relaxation of its old one. Each of those relaxation energies needs one charge calculated with the atoms where the other charge had left them.

The supercell of 90 atoms, the settings of VASP's r²SCAN+rVV10, the formation energy and the crystal's chemical potentials are those of the native point defects. There the perfect cell's energy was −1401.6158 eV, and HSE06's band edges gave E_v = −1.643 eV and a gap of 2.70 eV.

In such a cell the atoms screen the old charge q′, and only the electrons screen the new one, q. A unit charge's images cost 0.3840 eV with the electronic permittivity (as DFT gave it for the dielectric response, with principal values of 3.42, 3.53 and 3.55) and 0.3237 eV with the static one, so the relaxed atoms hold a charge p = −q′(1 − 0.3237/0.3840). After Gake, Kumagai, Freysoldt and Oba, the correction is then the old charge's own, less 0.3840(q′ + p)², plus 0.3840(q + p)², less (q + p)C + (q − q′)C′. C is the constant by which the sudden change of potential at the far atoms differs from a point charge's, and C′ is the old charge's such constant, from its table. That point charge is put on the atom with the largest share of the orbital, if that is over a quarter, and otherwise on the defect. A transition's error bar has those two constants' scatter and the two states' change with k. Levels in the gap were taken with common defects first. The list needn't be complete, and some of its defects may be rare.

### The Pb-on-Ti antisite (0/−1)

Among the native defects, the two relaxed states gave these values.

| State | E_defect − E_perfect (eV) | Far atoms' constant (V) | E_corr (eV) | E_f against the pure elements, at E_F = 0 (eV) |
|---|---|---|---|---|
| Pb-on-Ti antisite at 0 | −39.013 | 0.000 | 0.000 | 4.19 |
| Pb-on-Ti antisite at −1 | −38.402 | −0.182 | 0.141 | 6.59 |

At charge 0, with the atoms of charge −1, VASP ended with these iterations and levels, in eV.

```
       N       E                     dE             d eps       ncg     rms          rms(c)
...
DAV:   3    -0.144025291328E+04    0.10961E+00   -0.83590E-01   952   0.172E+00    0.209E+00
DAV:   4    -0.144026899549E+04   -0.16082E-01   -0.18424E-01  1024   0.887E-01    0.954E-01
DAV:   5    -0.144026335315E+04    0.56423E-02   -0.36945E-02   944   0.380E-01    0.398E-01
DAV:   6    -0.144026271880E+04    0.63435E-03   -0.50489E-03   904   0.139E-01    0.202E-01
DAV:   7    -0.144026270898E+04    0.98236E-05   -0.26806E-03   936   0.100E-01    0.144E-01
DAV:   8    -0.144026264308E+04    0.65900E-04   -0.70513E-04   576   0.551E-02
   1 F= -.14402626E+04 E0= -.14402626E+04  d E =-.308318E-15

  free  energy   TOTEN  =     -1440.26264308 eV
  energy  without entropy=    -1440.26264308  energy(sigma->0) =    -1440.26264308

 k-point     1 :       0.2300    0.2700    0.3330
  band No.  band energies     occupation
    351      -1.2054      2.00000
    352      -1.1912      2.00000
    353      -1.1837      2.00000
    354      -1.1677      2.00000
    355      -1.1562      2.00000
    356      -1.1150      2.00000
    357       0.0464      0.00000
    358       0.5322      0.00000
    359       0.8267      0.00000
    360       1.7319      0.00000
    361       1.7699      0.00000
    362       1.7778      0.00000
```

This single point took 3 min of wall time on 16 CPU cores. Its potentials at the atoms were these, and are compared with those of the old charge's relaxed cell. Its atoms are Ti 1 to 11, Br 12 to 83, Sn 84 to 87 and Pb 88 to 90.

```
       1 -62.4521       2 -62.4551       3 -62.4375       4 -62.4538       5 -62.4375
       6 -62.4853       7 -62.4648       8 -62.4483       9 -62.4434      10 -62.4323
      11 -62.5004      12 -69.8075      13 -69.8019      14 -69.7535      15 -69.7714
      16 -69.7467      17 -69.7631      18 -69.9890      19 -70.0065      20 -69.7336
      21 -69.7463      22 -69.7766      23 -69.8044      24 -69.7091      25 -69.8227
      26 -69.8285      27 -69.7126      28 -69.7458      29 -69.7041      30 -69.7642
      31 -69.7359      32 -69.7033      33 -69.7294      34 -69.7411      35 -69.8074
      36 -69.8186      37 -69.7392      38 -69.7333      39 -69.7470      40 -69.7735
      41 -69.8042      42 -69.7968      43 -69.7304      44 -69.7554      45 -69.7019
      46 -69.7427      47 -69.6966      48 -69.7810      49 -69.8090      50 -69.6967
      51 -69.7505      52 -69.6957      53 -69.7438      54 -69.7014      55 -69.7007
      56 -69.7175      57 -69.7161      58 -69.7708      59 -69.7655      60 -69.6899
      61 -69.7518      62 -69.7147      63 -69.7542      64 -69.7966      65 -69.7284
      66 -69.8204      67 -69.7187      68 -69.7838      69 -69.7152      70 -69.7370
      71 -69.8047      72 -69.7781      73 -69.7119      74 -69.7286      75 -69.7410
      76 -69.7288      77 -69.7632      78 -69.7694      79 -69.6991      80 -69.7142
      81 -69.7917      82 -69.7418      83 -69.8042      84-112.9077      85-112.8987
      86-112.8899      87-112.8974      88-103.6204      89-103.6278      90-103.4952
```

Here p = 0.157, and C = 0.139 V with a scatter of 0.229 V, so the correction is 0.141 − 0.3840 × (−0.843)² + 0.3840 × (0.157)² − (0.157)(0.139) − (+1)(−0.182) = +0.038 eV. Charge 0 then relaxes by (−1440.2626 + (0.038)) − (−1440.6285 + (0.000)) = 0.40 eV.

At charge −1, with the atoms of charge 0, VASP ended with these iterations and levels, in eV.

```
       N       E                     dE             d eps       ncg     rms          rms(c)
...
DAV:  16    -0.143977811578E+04   -0.10901E-01   -0.36920E-02  1896   0.369E-01    0.338E-01
DAV:  17    -0.143978011738E+04   -0.20016E-02   -0.14001E-02  2048   0.196E-01    0.590E-01
DAV:  18    -0.143977766324E+04    0.24541E-02   -0.38855E-03  1392   0.102E-01    0.430E-01
DAV:  19    -0.143977735836E+04    0.30488E-03   -0.46430E-03  1308   0.681E-02    0.945E-02
DAV:  20    -0.143977823346E+04   -0.87510E-03   -0.16879E-03  1160   0.573E-02    0.133E-01
DAV:  21    -0.143977817208E+04    0.61387E-04   -0.29565E-04   896   0.417E-02
   1 F= -.14397782E+04 E0= -.14397745E+04  d E =-.732654E-02  mag=     1.0000

  free  energy   TOTEN  =     -1439.77817208 eV
  energy  without entropy=    -1439.77084554  energy(sigma->0) =    -1439.77450881

 spin component 1
 k-point     1 :       0.2300    0.2700    0.3330
  band No.  band energies     occupation
    352      -1.0993      1.00000
    353      -1.0766      1.00000
    354      -1.0705      1.00000
    355      -1.0574      1.00000
    356      -0.9784      1.00000
    357       0.9748      0.82365
    358       1.0011      0.17635
    359       1.1186      0.00000
    360       1.6573      0.00000
    361       1.7001      0.00000
    362       1.7131      0.00000
    363       1.7293      0.00000
 spin component 2
 k-point     1 :       0.2300    0.2700    0.3330
  band No.  band energies     occupation
    351      -1.0852      1.00000
    352      -1.0786      1.00000
    353      -1.0559      1.00000
    354      -1.0484      1.00000
    355      -1.0364      1.00000
    356      -0.9509      1.00000
    357       1.1559      0.00000
    358       1.1869      0.00000
    359       1.3115      0.00000
    360       1.6609      0.00000
    361       1.7075      0.00000
    362       1.7202      0.00000
```

This single point took 6 min of wall time on 16 CPU cores. Its potentials at the atoms were these, and are compared with those of the old charge's relaxed cell. Its atoms are Ti 1 to 11, Br 12 to 83, Sn 84 to 87 and Pb 88 to 90.

```
       1 -62.5184       2 -62.5134       3 -62.4929       4 -62.5401       5 -62.5513
       6 -62.5636       7 -62.5026       8 -62.5195       9 -62.4724      10 -62.5082
      11 -62.5060      12 -69.7928      13 -69.8845      14 -69.8178      15 -69.8397
      16 -69.7403      17 -69.7869      18 -69.3495      19 -69.3435      20 -69.8183
      21 -69.7687      22 -69.8517      23 -69.8443      24 -69.8217      25 -69.8730
      26 -69.3293      27 -69.8292      28 -69.8731      29 -69.7671      30 -69.9201
      31 -69.7897      32 -69.3478      33 -69.7937      34 -69.8068      35 -69.8621
      36 -69.8946      37 -69.8348      38 -69.7911      39 -69.8003      40 -69.7855
      41 -69.7706      42 -69.8149      43 -69.8115      44 -69.8036      45 -69.3502
      46 -69.7902      47 -69.8465      48 -69.8817      49 -69.8177      50 -69.8132
      51 -69.7943      52 -69.7771      53 -69.8159      54 -69.8335      55 -69.4151
      56 -69.7628      57 -69.7987      58 -69.8060      59 -69.8931      60 -69.3484
      61 -69.8347      62 -69.4223      63 -69.7983      64 -69.7853      65 -69.7426
      66 -69.8326      67 -69.8282      68 -69.4090      69 -69.8456      70 -69.7757
      71 -69.7765      72 -69.8568      73 -69.3519      74 -69.7645      75 -69.7674
      76 -69.8136      77 -69.8576      78 -69.8594      79 -69.7816      80 -69.8191
      81 -69.4142      82 -69.7797      83 -69.3308      84-112.9547      85-112.9869
      86-113.0099      87-112.9285      88-102.9197      89-102.9565      90-103.0365
```

Here p = 0.000, and C = −0.141 V with a scatter of 0.178 V, so the correction is 0.000 − 0.3840 × (0.000)² + 0.3840 × (−1.000)² − (−1.000)(−0.141) − (−1)(0.000) = +0.244 eV. Charge −1 then relaxes by (−1439.7745 + (0.244)) − (−1440.0180 + (0.141)) = 0.35 eV. At these atoms the electron is spread widely enough to count as a band's, so the defect's own relaxation energy may be larger than this.

The level is the difference of the two formation energies, 6.59 − (4.19) = 2.40 eV above the valence band. A carrier spread out at the other charge's atoms, so the marked energies may be only bounds, with no band shape.

| The carrier comes from or goes to the | Zero-phonon line (eV) | Absorption (eV) | Emission (eV) | Width at 300 K (eV) |
|---|---|---|---|---|
| conduction band | 2.70 − 2.40 = 0.31 | 0.31 + 0.40 = 0.71 ± 0.22 | 0.31 − 0.35 = −0.04 ± 0.18 or less (so no light) |  |
| valence band | 2.40 | 2.40 + 0.35 = 2.74 ± 0.18 or more | 2.40 − 0.40 = 1.99 ± 0.22 |  |

### The Br vacancy (+1/0)

Among the native defects, the two relaxed states gave these values.

| State | E_defect − E_perfect (eV) | Far atoms' constant (V) | E_corr (eV) | E_f against the pure elements, at E_F = 0 (eV) |
|---|---|---|---|---|
| Br vacancy at +1 | 14.470 | 0.194 | 0.130 | −0.10 |
| Br vacancy at 0 | 13.897 | 0.000 | 0.000 | 0.84 |

At charge +1, with the atoms of charge 0, VASP ended with these iterations and levels, in eV.

```
       N       E                     dE             d eps       ncg     rms          rms(c)
...
DAV:   8    -0.138693315224E+04    0.10620E-01   -0.26573E-02  1000   0.310E-01    0.605E-01
DAV:   9    -0.138693209981E+04    0.10524E-02   -0.37251E-02   912   0.281E-01    0.236E-01
DAV:  10    -0.138693260569E+04   -0.50588E-03   -0.10301E-02  1024   0.191E-01    0.247E-01
DAV:  11    -0.138693162745E+04    0.97825E-03   -0.20069E-03   872   0.908E-02    0.149E-01
DAV:  12    -0.138693133218E+04    0.29527E-03   -0.17882E-03   872   0.656E-02    0.778E-02
DAV:  13    -0.138693121597E+04    0.11621E-03   -0.18256E-04   416   0.411E-02
   1 F= -.13869312E+04 E0= -.13869312E+04  d E =-.119837E-07

  free  energy   TOTEN  =     -1386.93121597 eV
  energy  without entropy=    -1386.93121595  energy(sigma->0) =    -1386.93121596

 k-point     1 :       0.2300    0.2700    0.3330
  band No.  band energies     occupation
    345      -1.2825      2.00000
    346      -1.2630      2.00000
    347      -1.2424      2.00000
    348      -1.2279      2.00000
    349      -1.1971      2.00000
    350      -1.1653      2.00000
    351      -1.0132      0.00000
    352       0.8174      0.00000
    353       1.3615      0.00000
    354       1.3844      0.00000
    355       1.4016      0.00000
    356       1.4339      0.00000
```

This single point took 4 min of wall time on 16 CPU cores. Its potentials at the atoms were these, and are compared with those of the old charge's relaxed cell. Its atoms are Ti 1 to 12, Br 13 to 83, Sn 84 to 87 and Pb 88 to 89.

```
       1 -62.4175       2 -62.3989       3 -62.8940       4 -62.5299       5 -62.4701
       6 -62.5450       7 -62.6397       8 -62.9048       9 -62.5098      10 -62.5389
      11 -62.5923      12 -62.5365      13 -69.7970      14 -69.7359      15 -69.8363
      16 -69.7759      17 -69.7343      18 -69.6995      19 -69.8142      20 -69.7284
      21 -69.7977      22 -69.6516      23 -69.8641      24 -70.1252      25 -69.7305
      26 -69.9322      27 -69.7497      28 -69.6808      29 -69.8221      30 -70.0768
      31 -69.7420      32 -69.6841      33 -69.7433      34 -69.7885      35 -69.6767
      36 -69.9035      37 -69.7591      38 -69.7296      39 -69.6577      40 -70.0923
      41 -69.9354      42 -69.8307      43 -69.7434      44 -69.7630      45 -70.0968
      46 -69.7331      47 -69.7666      48 -69.6962      49 -70.0532      50 -70.6523
      51 -69.7688      52 -69.8348      53 -70.5038      54 -69.9585      55 -69.7725
      56 -70.3050      57 -69.8415      58 -70.4773      59 -69.7618      60 -69.7274
      61 -69.8745      62 -69.7448      63 -69.8833      64 -69.7785      65 -69.8331
      66 -70.1203      67 -70.0950      68 -70.3216      69 -69.7997      70 -69.9185
      71 -69.8647      72 -70.1842      73 -69.8994      74 -70.1983      75 -69.8406
      76 -69.6923      77 -69.8263      78 -70.0112      79 -69.8723      80 -69.6603
      81 -70.3270      82 -70.2092      83 -69.8716      84-113.3325      85-113.0591
      86-112.8409      87-112.8806      88-103.4817      89-104.2478
```

Here p = 0.000, and C = 0.092 V with a scatter of 0.142 V, so the correction is 0.000 − 0.3840 × (0.000)² + 0.3840 × (1.000)² − (1.000)(0.092) − (+1)(0.000) = +0.292 eV. Charge +1 then relaxes by (−1386.9312 + (0.292)) − (−1387.1457 + (0.130)) = 0.38 eV.

At charge 0, with the atoms of charge +1, VASP ended with these iterations and levels, in eV.

```
       N       E                     dE             d eps       ncg     rms          rms(c)
...
DAV:  12    -0.138748664023E+04   -0.51316E-01   -0.38874E-01  2080   0.129E+00    0.172E+00
DAV:  13    -0.138746729372E+04    0.19347E-01   -0.40863E-02  1888   0.428E-01    0.120E+00
DAV:  14    -0.138745458965E+04    0.12704E-01   -0.65941E-02  1960   0.473E-01    0.479E-01
DAV:  15    -0.138745415108E+04    0.43857E-03   -0.94848E-03  2080   0.203E-01    0.144E-01
DAV:  16    -0.138745397750E+04    0.17358E-03   -0.21892E-03  1568   0.921E-02    0.708E-02
DAV:  17    -0.138745388467E+04    0.92837E-04   -0.33502E-04   896   0.529E-02
   1 F= -.13874539E+04 E0= -.13874539E+04  d E =-.301354E-17  mag=     1.0000

  free  energy   TOTEN  =     -1387.45388467 eV
  energy  without entropy=    -1387.45388467  energy(sigma->0) =    -1387.45388467

 spin component 1
 k-point     1 :       0.2300    0.2700    0.3330
  band No.  band energies     occupation
    346      -1.2396      1.00000
    347      -1.1644      1.00000
    348      -1.1298      1.00000
    349      -1.0783      1.00000
    350      -1.0435      1.00000
    351       0.0626      1.00000
    352       0.6330      0.00000
    353       1.4862      0.00000
    354       1.5148      0.00000
    355       1.5513      0.00000
    356       1.5907      0.00000
    357       1.6158      0.00000
 spin component 2
 k-point     1 :       0.2300    0.2700    0.3330
  band No.  band energies     occupation
    345      -1.2566      1.00000
    346      -1.1575      1.00000
    347      -1.0966      1.00000
    348      -1.0578      1.00000
    349      -1.0063      1.00000
    350      -0.9753      1.00000
    351       0.6250      0.00000
    352       0.6404      0.00000
    353       1.5016      0.00000
    354       1.5316      0.00000
    355       1.5800      0.00000
    356       1.5909      0.00000
```

This single point took 9 min of wall time on 16 CPU cores. Its potentials at the atoms were these, and are compared with those of the old charge's relaxed cell. Its atoms are Ti 1 to 12, Br 13 to 83, Sn 84 to 87 and Pb 88 to 89.

```
       1 -62.6096       2 -62.6093       3 -62.7477       4 -62.6379       5 -62.5842
       6 -62.6635       7 -62.5758       8 -62.7712       9 -62.5612      10 -62.5632
      11 -62.5520      12 -62.5642      13 -69.9281      14 -69.9465      15 -69.8878
      16 -69.9449      17 -69.8389      18 -69.8851      19 -69.8438      20 -69.9362
      21 -69.9046      22 -69.8639      23 -69.9323      24 -70.0803      25 -69.8588
      26 -69.9680      27 -69.9143      28 -69.8702      29 -69.9262      30 -70.0080
      31 -69.9340      32 -69.8658      33 -69.9334      34 -69.8415      35 -69.8761
      36 -69.9493      37 -69.9694      38 -69.8800      39 -69.8732      40 -70.0481
      41 -69.8325      42 -69.8192      43 -69.9166      44 -69.9098      45 -70.0432
      46 -69.9380      47 -69.8751      48 -69.8668      49 -69.8729      50 -70.1453
      51 -69.8425      52 -69.8109      53 -70.0252      54 -69.8365      55 -69.8212
      56 -69.1700      57 -69.8112      58 -70.0721      59 -69.8530      60 -69.9174
      61 -69.7855      62 -69.8931      63 -69.8607      64 -69.8540      65 -69.7935
      66 -70.0924      67 -70.0533      68 -69.1703      69 -69.9050      70 -69.8266
      71 -69.8308      72 -70.0733      73 -69.7862      74 -70.0139      75 -69.7951
      76 -69.8757      77 -69.9400      78 -69.8475      79 -69.7935      80 -69.8731
      81 -69.1203      82 -70.0071      83 -69.8220      84-113.2031      85-113.0197
      86-113.0544      87-112.9986      88-103.6834      89-102.6840
```

Here p = −0.157, and C = −0.032 V with a scatter of 0.037 V, so the correction is 0.130 − 0.3840 × (0.843)² + 0.3840 × (−0.157)² − (−0.157)(−0.032) − (−1)(0.194) = +0.055 eV. Charge 0 then relaxes by (−1387.4539 + (0.055)) − (−1387.7187 + (0.000)) = 0.32 eV.

The level is the difference of the two formation energies, 0.84 − (−0.10) = 0.94 eV above the valence band. Between the two relaxed structures the atoms move by ΔQ = √(Σ m Δr²) = 5.43 amu^½ Å, and the furthest by 0.21 Å. ΔQ counts only the supercell's atoms, so the frequency takes the relaxation energies E′ before any correction, 0.215 eV at charge +1 and 0.265 eV at 0. Taking that one coordinate as harmonic, ħω = ħ√(2E′)/ΔQ is then 7.8 and 8.7 meV. The Huang–Rhys factors, the corrected energies over those, are 48.3 and 36.9. An emission band's width is √(8 ln 2) S_g ħω_g √(coth(ħω_e/2kT)/S_e), where g is the state that it ends in and e the one that it starts from.

| The carrier comes from or goes to the | Zero-phonon line (eV) | Absorption (eV) | Emission (eV) | Width at 300 K (eV) |
|---|---|---|---|---|
| conduction band | 2.70 − 0.94 = 1.76 | 1.76 + 0.38 = 2.14 ± 0.15 | 1.76 − 0.32 = 1.44 ± 0.24 | 0.28 |
| valence band | 0.94 | 0.94 + 0.32 = 1.26 ± 0.24 | 0.94 − 0.38 = 0.56 ± 0.15 | 0.36 |

### The Br vacancy (0/−1)

Among the native defects, the two relaxed states gave these values.

| State | E_defect − E_perfect (eV) | Far atoms' constant (V) | E_corr (eV) | E_f against the pure elements, at E_F = 0 (eV) |
|---|---|---|---|---|
| Br vacancy at 0 | 13.897 | 0.000 | 0.000 | 0.84 |
| Br vacancy at −1 | 13.881 | 0.020 | 0.344 | 2.81 |

At charge 0, with the atoms of charge −1, VASP ended with these iterations and levels, in eV.

```
       N       E                     dE             d eps       ncg     rms          rms(c)
...
DAV:  12    -0.138747501467E+04   -0.41710E-01   -0.32510E-01  1944   0.119E+00    0.156E+00
DAV:  13    -0.138746159406E+04    0.13421E-01   -0.29289E-02  1904   0.371E-01    0.111E+00
DAV:  14    -0.138745054649E+04    0.11048E-01   -0.61548E-02  1960   0.458E-01    0.420E-01
DAV:  15    -0.138745055733E+04   -0.10837E-04   -0.62674E-03  2036   0.170E-01    0.115E-01
DAV:  16    -0.138745041047E+04    0.14686E-03   -0.19792E-03  1592   0.892E-02    0.623E-02
DAV:  17    -0.138745036167E+04    0.48803E-04   -0.25309E-04   816   0.437E-02
   1 F= -.13874504E+04 E0= -.13874504E+04  d E =-.426453E-13  mag=     1.0000

  free  energy   TOTEN  =     -1387.45036167 eV
  energy  without entropy=    -1387.45036167  energy(sigma->0) =    -1387.45036167

 spin component 1
 k-point     1 :       0.2300    0.2700    0.3330
  band No.  band energies     occupation
    346      -1.2921      1.00000
    347      -1.2797      1.00000
    348      -1.2446      1.00000
    349      -1.1947      1.00000
    350      -1.1293      1.00000
    351      -1.0783      1.00000
    352       0.7012      0.00000
    353       1.5581      0.00000
    354       1.6020      0.00000
    355       1.6270      0.00000
    356       1.6551      0.00000
    357       1.6609      0.00000
 spin component 2
 k-point     1 :       0.2300    0.2700    0.3330
  band No.  band energies     occupation
    345      -1.2898      1.00000
    346      -1.2176      1.00000
    347      -1.1288      1.00000
    348      -1.1180      1.00000
    349      -1.0369      1.00000
    350      -0.9961      1.00000
    351      -0.7297      0.00000
    352       0.7013      0.00000
    353       1.5596      0.00000
    354       1.6029      0.00000
    355       1.6285      0.00000
    356       1.6542      0.00000
```

This single point took 6 min of wall time on 16 CPU cores. Its potentials at the atoms were these, and are compared with those of the old charge's relaxed cell. Its atoms are Ti 1 to 12, Br 13 to 83, Sn 84 to 87 and Pb 88 to 89.

```
       1 -62.5787       2 -62.5853       3 -62.5514       4 -62.5548       5 -62.5593
       6 -62.5855       7 -62.5859       8 -62.5451       9 -62.6226      10 -62.6882
      11 -62.5646      12 -62.6729      13 -69.9916      14 -69.9301      15 -69.8342
      16 -69.8469      17 -69.8660      18 -69.8839      19 -69.8187      20 -69.8543
      21 -69.8350      22 -69.8526      23 -69.8793      24 -69.8689      25 -69.8207
      26 -69.8298      27 -69.8779      28 -69.8601      29 -69.8631      30 -69.7943
      31 -69.9114      32 -69.8713      33 -69.8694      34 -69.9339      35 -69.8478
      36 -69.8093      37 -69.9371      38 -69.8260      39 -69.8462      40 -69.8075
      41 -69.8412      42 -69.9347      43 -69.8997      44 -69.8140      45 -69.8024
      46 -69.8667      47 -69.8755      48 -69.8119      49 -69.8448      50 -69.9893
      51 -69.9105      52 -70.0215      53 -69.8496      54 -69.8460      55 -69.8640
      56 -69.3270      57 -70.0098      58 -69.8678      59 -69.9447      60 -69.9470
      61 -69.8365      62 -69.9446      63 -69.8348      64 -69.9168      65 -69.9234
      66 -69.8871      67 -69.7968      68 -69.4262      69 -69.8230      70 -69.9069
      71 -70.1271      72 -69.9885      73 -69.8520      74 -69.8293      75 -69.9038
      76 -69.8580      77 -69.8648      78 -69.9345      79 -70.0236      80 -69.8557
      81 -69.3920      82 -69.8765      83 -69.8295      84-113.0312      85-112.9684
      86-113.0435      87-113.0877      88-103.6206      89-103.1679
```

Here p = 0.157, and C = 0.034 V with a scatter of 0.071 V, so the correction is 0.344 − 0.3840 × (−0.843)² + 0.3840 × (0.157)² − (0.157)(0.034) − (+1)(0.020) = +0.055 eV. Charge 0 then relaxes by (−1387.4504 + (0.055)) − (−1387.7187 + (0.000)) = 0.32 eV.

At charge −1, with the atoms of charge 0, VASP ended with these iterations and levels, in eV.

```
       N       E                     dE             d eps       ncg     rms          rms(c)
...
DAV:  12    -0.138724116788E+04    0.22455E-03   -0.11136E-02   656   0.129E-01    0.322E-01
DAV:  13    -0.138724117241E+04   -0.45291E-05   -0.18419E-03   640   0.683E-02    0.273E-01
DAV:  14    -0.138724097116E+04    0.20125E-03   -0.19320E-04   432   0.289E-02    0.230E-01
DAV:  15    -0.138724063446E+04    0.33670E-03   -0.44680E-04   416   0.276E-02    0.611E-02
DAV:  16    -0.138724085330E+04   -0.21883E-03   -0.13619E-04   416   0.228E-02    0.381E-02
DAV:  17    -0.138724087027E+04   -0.16972E-04   -0.26878E-05   400   0.139E-02
   1 F= -.13872409E+04 E0= -.13872371E+04  d E =-.763845E-02

  free  energy   TOTEN  =     -1387.24087027 eV
  energy  without entropy=    -1387.23323182  energy(sigma->0) =    -1387.23705105

 k-point     1 :       0.2300    0.2700    0.3330
  band No.  band energies     occupation
    346      -0.5329      2.00000
    347      -0.4864      2.00000
    348      -0.3959      2.00000
    349      -0.3670      2.00000
    350      -0.3255      2.00000
    351       0.6769      1.85897
    352       0.7186      0.14103
    353       1.4720      0.00000
    354       1.5072      0.00000
    355       1.5304      0.00000
    356       1.5426      0.00000
    357       1.5597      0.00000
```

This single point took 4 min of wall time on 16 CPU cores. Its potentials at the atoms were these, and are compared with those of the old charge's relaxed cell. Its atoms are Ti 1 to 12, Br 13 to 83, Sn 84 to 87 and Pb 88 to 89.

```
       1 -62.7451       2 -62.7416       3 -62.6139       4 -62.7245       5 -62.6759
       6 -62.7704       7 -62.5013       8 -62.6151       9 -62.5861      10 -62.5852
      11 -62.5412      12 -62.5665      13 -69.9993      14 -70.0908      15 -69.9944
      16 -70.0679      17 -69.8818      18 -70.0280      19 -69.8606      20 -69.8094
      21 -69.9998      22 -70.0055      23 -70.0447      24 -70.0077      25 -69.9638
      26 -69.9426      27 -69.7997      28 -70.0352      29 -70.0630      30 -69.9291
      31 -70.1035      32 -70.0139      33 -69.8080      34 -69.8910      35 -70.0258
      36 -69.9410      37 -70.1136      38 -69.9842      39 -70.0195      40 -69.9798
      41 -69.7828      42 -69.8414      43 -69.9888      44 -70.0163      45 -69.9394
      46 -69.8153      47 -69.9257      48 -69.9904      49 -69.8598      50 -70.0329
      51 -69.9059      52 -69.8256      53 -69.9474      54 -69.7834      55 -69.9239
      56 -68.1121      57 -69.8475      58 -69.9418      59 -69.8911      60 -70.0811
      61 -69.7878      62 -69.9728      63 -69.8340      64 -69.8880      65 -69.8286
      66 -70.0259      67 -69.9583      68 -68.1867      69 -70.0175      70 -69.7695
      71 -69.8888      72 -69.9959      73 -69.7984      74 -69.8591      75 -69.8367
      76 -70.0298      77 -70.0639      78 -69.8252      79 -69.8185      80 -70.0282
      81 -68.1472      82 -69.9026      83 -69.8410      84-113.1204      85-113.0050
      86-113.2168      87-113.0601      88-103.4805      89-101.5535
```

Here p = 0.000, and C = −0.106 V with a scatter of 0.143 V, so the correction is 0.000 − 0.3840 × (0.000)² + 0.3840 × (−1.000)² − (−1.000)(−0.106) − (−1)(0.000) = +0.278 eV. Charge −1 then relaxes by (−1387.2370 + (0.278)) − (−1387.7345 + (0.344)) = 0.43 eV. At these atoms the electron is spread widely enough to count as a band's, so the defect's own relaxation energy may be larger than this.

The level is the difference of the two formation energies, 2.81 − (0.84) = 1.97 eV above the valence band. No band shape: the two structures differ by up to 2.1 Å, by a rebuilding or a change of site, so absorption and emission needn't belong to one cycle. A carrier spread out at the other charge's atoms, so the marked energies may be only bounds, with no band shape.

| The carrier comes from or goes to the | Zero-phonon line (eV) | Absorption (eV) | Emission (eV) | Width at 300 K (eV) |
|---|---|---|---|---|
| conduction band | 2.70 − 1.97 = 0.73 | 0.73 + 0.32 = 1.05 ± 0.14 | 0.73 − 0.43 = 0.30 ± 0.15 or less |  |
| valence band | 1.97 | 1.97 + 0.43 = 2.40 ± 0.15 or more | 1.97 − 0.32 = 1.65 ± 0.14 |  |

### The Sn vacancy (−1/−2)

Among the native defects, the two relaxed states gave these values.

| State | E_defect − E_perfect (eV) | Far atoms' constant (V) | E_corr (eV) | E_f against the pure elements, at E_F = 0 (eV) |
|---|---|---|---|---|
| Sn vacancy at −1 | 29.455 | −0.039 | 0.285 | 7.05 |
| Sn vacancy at −2 | 29.473 | −0.122 | 1.051 | 9.47 |

At charge −1, with the atoms of charge −2, VASP ended with these iterations and levels, in eV.

```
       N       E                     dE             d eps       ncg     rms          rms(c)
...
DAV:  12    -0.137170507834E+04    0.11680E-01   -0.62585E-01  1880   0.125E+00    0.166E+00
DAV:  13    -0.137171879122E+04   -0.13713E-01   -0.22670E-01  1560   0.617E-01    0.172E+00
DAV:  14    -0.137170503787E+04    0.13753E-01   -0.47487E-02  1800   0.462E-01    0.102E+00
DAV:  15    -0.137170594275E+04   -0.90488E-03   -0.32040E-02  1976   0.248E-01    0.166E-01
DAV:  16    -0.137170909508E+04   -0.31523E-02   -0.48974E-03  1720   0.139E-01    0.149E-01
DAV:  17    -0.137170920953E+04   -0.11445E-03   -0.76032E-04  1104   0.568E-02
   1 F= -.13717092E+04 E0= -.13717074E+04  d E =-.354942E-02  mag=     1.0000

  free  energy   TOTEN  =     -1371.70920953 eV
  energy  without entropy=    -1371.70566011  energy(sigma->0) =    -1371.70743482

 spin component 1
 k-point     1 :       0.2300    0.2700    0.3330
  band No.  band energies     occupation
    343      -0.9875      1.00000
    344      -0.9691      1.00000
    345      -0.9362      1.00000
    346      -0.8475      1.00000
    347      -0.7799      1.00000
    348      -0.7407      1.00000
    349       0.4401      0.00000
    350       1.0910      0.00000
    351       1.4700      0.00000
    352       1.5062      0.00000
    353       1.5238      0.00000
    354       1.5451      0.00000
 spin component 2
 k-point     1 :       0.2300    0.2700    0.3330
  band No.  band energies     occupation
    342      -0.9679      1.00000
    343      -0.9421      1.00000
    344      -0.9321      1.00000
    345      -0.9023      1.00000
    346      -0.6852      1.00000
    347      -0.6139      0.93586
    348      -0.5709      0.06414
    349       0.5348      0.00000
    350       1.1941      0.00000
    351       1.4698      0.00000
    352       1.5183      0.00000
    353       1.5303      0.00000
```

This single point took 6 min of wall time on 16 CPU cores. Its potentials at the atoms were these, and are compared with those of the old charge's relaxed cell. Its atoms are Ti 1 to 12, Br 13 to 84, Sn 85 to 87 and Pb 88 to 89.

```
       1 -62.6175       2 -62.6632       3 -62.6515       4 -62.6428       5 -62.7126
       6 -62.6133       7 -62.7642       8 -62.7514       9 -62.5928      10 -62.7025
      11 -62.6864      12 -62.7704      13 -69.9299      14 -70.8697      15 -69.9216
      16 -69.8891      17 -69.8523      18 -69.8974      19 -69.9550      20 -69.0037
      21 -69.9107      22 -69.9463      23 -69.9136      24 -70.0240      25 -70.0285
      26 -70.0175      27 -69.0845      28 -69.9222      29 -69.9196      30 -69.9600
      31 -70.2238      32 -69.9403      33 -70.4128      34 -69.9810      35 -69.8857
      36 -70.0561      37 -69.6420      38 -69.9719      39 -69.9573      40 -69.9702
      41 -70.0357      42 -70.0455      43 -70.0209      44 -69.9251      45 -70.0220
      46 -69.0698      47 -69.8847      48 -69.9861      49 -70.0065      50 -70.0303
      51 -69.9848      52 -70.0715      53 -69.9263      54 -70.0585      55 -69.9930
      56 -69.5790      57 -69.9761      58 -70.0189      59 -70.0603      60 -69.9208
      61 -69.9526      62 -69.9379      63 -70.3399      64 -70.0399      65 -70.0537
      66 -69.8834      67 -70.0298      68 -70.0907      69 -69.4555      70 -69.9285
      71 -70.0522      72 -69.9857      73 -70.0496      74 -69.9749      75 -70.0206
      76 -69.8859      77 -69.9168      78 -69.9042      79 -70.0326      80 -69.9777
      81 -69.9275      82 -69.4306      83 -69.9669      84 -69.9679      85-113.1397
      86-113.1524      87-113.0771      88-102.8241      89-103.3178
```

Here p = 0.314, and C = 0.128 V with a scatter of 0.158 V, so the correction is 1.051 − 0.3840 × (−1.686)² + 0.3840 × (−0.686)² − (−0.686)(0.128) − (+1)(−0.122) = +0.350 eV. Charge −1 then relaxes by (−1371.7074 + (0.350)) − (−1372.1607 + (0.285)) = 0.52 eV.

At charge −2, with the atoms of charge −1, VASP ended with these iterations and levels, in eV.

```
       N       E                     dE             d eps       ncg     rms          rms(c)
...
DAV:  13    -0.137184793940E+04    0.30795E-02   -0.19121E-03   656   0.637E-02    0.327E-01
DAV:  14    -0.137184663796E+04    0.13014E-02   -0.10618E-03   608   0.456E-02    0.294E-01
DAV:  15    -0.137184539132E+04    0.12466E-02   -0.54627E-04   408   0.402E-02    0.265E-01
DAV:  16    -0.137184288293E+04    0.25084E-02   -0.59082E-03   680   0.936E-02    0.141E-01
DAV:  17    -0.137184276046E+04    0.12247E-03   -0.24419E-03   696   0.506E-02    0.496E-02
DAV:  18    -0.137184286916E+04   -0.10869E-03   -0.11436E-03   408   0.294E-02
   1 F= -.13718429E+04 E0= -.13718419E+04  d E =-.186471E-02

  free  energy   TOTEN  =     -1371.84286916 eV
  energy  without entropy=    -1371.84100445  energy(sigma->0) =    -1371.84193680

 k-point     1 :       0.2300    0.2700    0.3330
  band No.  band energies     occupation
    343      -0.6365      2.00000
    344      -0.5273      2.00000
    345      -0.4539      2.00000
    346      -0.1805      2.00000
    347       0.0496      2.00000
    348       0.5038      1.97446
    349       0.5669      0.02554
    350       1.4220      0.00000
    351       1.4472      0.00000
    352       1.4716      0.00000
    353       1.4839      0.00000
    354       1.4932      0.00000
```

This single point took 8 min of wall time on 16 CPU cores. Its potentials at the atoms were these, and are compared with those of the old charge's relaxed cell. Its atoms are Ti 1 to 12, Br 13 to 84, Sn 85 to 87 and Pb 88 to 89.

```
       1 -62.7198       2 -62.7788       3 -62.7304       4 -62.7697       5 -62.7101
       6 -62.8274       7 -62.7850       8 -62.6986       9 -62.5549      10 -62.6136
      11 -62.7630      12 -62.5911      13 -70.0775      14 -68.5905      15 -70.1087
      16 -70.1299      17 -69.8557      18 -70.0478      19 -70.0682      20 -70.0132
      21 -70.0992      22 -70.0460      23 -70.1545      24 -70.1660      25 -69.9773
      26 -70.1720      27 -69.9872      28 -69.9648      29 -70.1072      30 -70.0509
      31 -68.6051      32 -70.1000      33 -69.9694      34 -69.9778      35 -70.0486
      36 -70.1471      37 -69.9557      38 -70.0446      39 -70.0957      40 -70.0278
      41 -70.0753      42 -69.9492      43 -70.0191      44 -70.0308      45 -70.0298
      46 -69.9446      47 -69.8762      48 -69.9763      49 -70.1008      50 -70.1085
      51 -69.8719      52 -69.9569      53 -70.0038      54 -70.0691      55 -70.0128
      56 -68.5393      57 -69.8825      58 -69.9715      59 -69.8881      60 -68.9802
      61 -70.0275      62 -69.9934      63 -69.6438      64 -70.1073      65 -69.9903
      66 -69.8442      67 -70.1518      68 -70.0001      69 -68.5822      70 -70.0459
      71 -70.0604      72 -70.0536      73 -70.1057      74 -70.0490      75 -69.9763
      76 -69.8921      77 -69.9575      78 -70.1373      79 -70.0950      80 -69.9069
      81 -70.0874      82 -68.6025      83 -70.0401      84 -70.0772      85-113.2523
      86-113.2559      87-113.1545      88-103.7076      89-102.1318
```

Here p = 0.157, and C = −0.122 V with a scatter of 0.167 V, so the correction is 0.285 − 0.3840 × (−0.843)² + 0.3840 × (−1.843)² − (−1.843)(−0.122) − (−1)(−0.039) = +1.052 eV. Charge −2 then relaxes by (−1371.8419 + (1.052)) − (−1372.1431 + (1.051)) = 0.30 eV.

The level is the difference of the two formation energies, 9.47 − (7.05) = 2.43 eV above the valence band. No band shape: the two structures differ by up to 3.2 Å, by a rebuilding or a change of site, so absorption and emission needn't belong to one cycle.

| The carrier comes from or goes to the | Zero-phonon line (eV) | Absorption (eV) | Emission (eV) | Width at 300 K (eV) |
|---|---|---|---|---|
| conduction band | 2.70 − 2.43 = 0.27 | 0.27 + 0.52 = 0.79 ± 0.38 | 0.27 − 0.30 = −0.03 ± 0.43 (so no light) |  |
| valence band | 2.43 | 2.43 + 0.30 = 2.73 ± 0.43 | 2.43 − 0.52 = 1.91 ± 0.38 |  |

### The Sn vacancy (0/−1)

Among the native defects, the two relaxed states gave these values.

| State | E_defect − E_perfect (eV) | Far atoms' constant (V) | E_corr (eV) | E_f against the pure elements, at E_F = 0 (eV) |
|---|---|---|---|---|
| Sn vacancy at 0 | 29.000 | 0.000 | 0.000 | 4.66 |
| Sn vacancy at −1 | 29.455 | −0.039 | 0.285 | 7.05 |

At charge 0, with the atoms of charge −1, VASP ended with these iterations and levels, in eV.

```
       N       E                     dE             d eps       ncg     rms          rms(c)
...
DAV:   3    -0.137159924114E+04    0.12320E+00   -0.92344E-01   880   0.157E+00    0.211E+00
DAV:   4    -0.137162679438E+04   -0.27553E-01   -0.38593E-01   952   0.111E+00    0.123E+00
DAV:   5    -0.137161312751E+04    0.13667E-01   -0.17710E-01   976   0.792E-01    0.537E-01
DAV:   6    -0.137161157632E+04    0.15512E-02   -0.20125E-02   944   0.256E-01    0.266E-01
DAV:   7    -0.137161150729E+04    0.69031E-04   -0.80299E-03   888   0.135E-01    0.964E-02
DAV:   8    -0.137161152645E+04   -0.19165E-04   -0.16131E-03   600   0.644E-02
   1 F= -.13716115E+04 E0= -.13716115E+04  d E =-.340124E-28

  free  energy   TOTEN  =     -1371.61152645 eV
  energy  without entropy=    -1371.61152645  energy(sigma->0) =    -1371.61152645

 k-point     1 :       0.2300    0.2700    0.3330
  band No.  band energies     occupation
    342      -1.3246      2.00000
    343      -1.2856      2.00000
    344      -1.2662      2.00000
    345      -1.2367      2.00000
    346      -1.1672      2.00000
    347      -1.0674      2.00000
    348      -0.7380      0.00000
    349       0.6265      0.00000
    350       0.7461      0.00000
    351       1.4832      0.00000
    352       1.5613      0.00000
    353       1.5919      0.00000
```

This single point took 3 min of wall time on 16 CPU cores. Its potentials at the atoms were these, and are compared with those of the old charge's relaxed cell. Its atoms are Ti 1 to 12, Br 13 to 84, Sn 85 to 87 and Pb 88 to 89.

```
       1 -62.6563       2 -62.6163       3 -62.6204       4 -62.6829       5 -62.6671
       6 -62.6029       7 -62.6365       8 -62.5900       9 -62.6729      10 -62.6049
      11 -62.5916      12 -62.6532      13 -69.9331      14 -70.1888      15 -69.9329
      16 -69.8699      17 -70.0628      18 -69.9300      19 -69.8689      20 -69.9464
      21 -69.9447      22 -69.9055      23 -69.8894      24 -69.9187      25 -69.9597
      26 -69.9352      27 -69.8903      28 -69.9242      29 -69.8924      30 -69.8695
      31 -70.2226      32 -69.8928      33 -69.9637      34 -69.8751      35 -69.9014
      36 -69.9085      37 -71.9452      38 -69.9303      39 -69.8838      40 -69.9082
      41 -69.8974      42 -69.9275      43 -69.9720      44 -69.9435      45 -69.8599
      46 -69.9625      47 -69.9465      48 -69.9565      49 -69.9473      50 -69.9521
      51 -69.8840      52 -69.9561      53 -69.8752      54 -69.9176      55 -69.9241
      56 -69.7127      57 -69.8990      58 -69.8628      59 -70.0131      60 -70.2091
      61 -69.8711      62 -69.9626      63 -70.6922      64 -69.8965      65 -69.9137
      66 -69.9734      67 -69.9231      68 -69.8873      69 -69.6265      70 -70.0579
      71 -69.9301      72 -70.0475      73 -69.9959      74 -69.8811      75 -69.8666
      76 -69.9478      77 -69.9719      78 -69.8789      79 -69.9491      80 -69.8965
      81 -69.8763      82 -69.6045      83 -69.9224      84 -69.8591      85-113.0434
      86-113.0406      87-113.0766      88-103.6974      89-103.5166
```

Here p = 0.157, and C = 0.147 V with a scatter of 0.235 V, so the correction is 0.285 − 0.3840 × (−0.843)² + 0.3840 × (0.157)² − (0.157)(0.147) − (+1)(−0.039) = +0.037 eV. Charge 0 then relaxes by (−1371.6115 + (0.037)) − (−1372.6162 + (0.000)) = 1.04 eV.

At charge −1, with the atoms of charge 0, VASP ended with these iterations and levels, in eV.

```
       N       E                     dE             d eps       ncg     rms          rms(c)
...
DAV:  16    -0.137181810160E+04   -0.32657E-02   -0.91945E-02  1976   0.233E-01    0.729E-01
DAV:  17    -0.137182215952E+04   -0.40579E-02   -0.12444E-02  1400   0.189E-01    0.461E-01
DAV:  18    -0.137182266864E+04   -0.50912E-03   -0.34431E-03  1296   0.760E-02    0.180E-01
DAV:  19    -0.137182354970E+04   -0.88106E-03   -0.15133E-03   960   0.495E-02    0.447E-02
DAV:  20    -0.137182374705E+04   -0.19734E-03   -0.33894E-04   848   0.386E-02    0.696E-02
DAV:  21    -0.137182372469E+04    0.22357E-04   -0.14793E-04   808   0.283E-02
   1 F= -.13718237E+04 E0= -.13718191E+04  d E =-.924420E-02  mag=     1.0000

  free  energy   TOTEN  =     -1371.82372469 eV
  energy  without entropy=    -1371.81448049  energy(sigma->0) =    -1371.81910259

 spin component 1
 k-point     1 :       0.2300    0.2700    0.3330
  band No.  band energies     occupation
    343      -1.1662      1.00000
    344      -1.0610      1.00000
    345      -1.0484      1.00000
    346      -1.0032      1.00000
    347      -0.8828      1.00000
    348       0.9774      0.73613
    349       0.9952      0.26387
    350       1.3790      0.00000
    351       1.4684      0.00000
    352       1.5144      0.00000
    353       1.5317      0.00000
    354       1.5500      0.00000
 spin component 2
 k-point     1 :       0.2300    0.2700    0.3330
  band No.  band energies     occupation
    342      -1.1465      1.00000
    343      -1.1338      1.00000
    344      -1.0581      1.00000
    345      -1.0379      1.00000
    346      -0.9977      1.00000
    347      -0.8770      1.00000
    348       1.2325      0.00000
    349       1.2557      0.00000
    350       1.3904      0.00000
    351       1.4888      0.00000
    352       1.5222      0.00000
    353       1.5367      0.00000
```

This single point took 8 min of wall time on 16 CPU cores. Its potentials at the atoms were these, and are compared with those of the old charge's relaxed cell. Its atoms are Ti 1 to 12, Br 13 to 84, Sn 85 to 87 and Pb 88 to 89.

```
       1 -62.7221       2 -62.7356       3 -62.5829       4 -62.6690       5 -62.6848
       6 -62.7196       7 -62.6710       8 -62.6992       9 -62.6539      10 -62.6646
      11 -62.6708      12 -62.6350      13 -70.0328      14 -70.5480      15 -69.9664
      16 -69.9945      17 -69.9155      18 -70.0013      19 -69.9504      20 -69.3220
      21 -69.9513      22 -69.9784      23 -69.9993      24 -70.0217      25 -69.9512
      26 -70.0087      27 -69.3328      28 -70.0253      29 -70.0269      30 -69.8707
      31 -70.6013      32 -70.0220      33 -69.3330      34 -69.9764      35 -69.9835
      36 -69.9857      37 -70.6018      38 -69.9634      39 -69.9850      40 -69.9345
      41 -69.9634      42 -69.9470      43 -70.0013      44 -69.9425      45 -69.9972
      46 -69.3176      47 -69.9544      48 -69.9977      49 -69.9982      50 -70.0101
      51 -69.9778      52 -69.9349      53 -69.8705      54 -69.9645      55 -69.9623
      56 -69.3168      57 -69.9333      58 -69.9555      59 -69.9659      60 -70.5330
      61 -69.9412      62 -70.0087      63 -69.3399      64 -69.9846      65 -69.9629
      66 -69.9185      67 -70.0527      68 -69.9995      69 -69.3333      70 -69.9735
      71 -69.9502      72 -70.0016      73 -70.0214      74 -69.9576      75 -69.9577
      76 -69.9480      77 -70.0031      78 -70.0029      79 -69.9850      80 -69.9239
      81 -70.0246      82 -69.3368      83 -69.9099      84 -69.9706      85-113.1382
      86-113.1190      87-113.1296      88-102.8445      89-102.8600
```

Here p = 0.000, and C = −0.173 V with a scatter of 0.232 V, so the correction is 0.000 − 0.3840 × (0.000)² + 0.3840 × (−1.000)² − (−1.000)(−0.173) − (−1)(0.000) = +0.211 eV. Charge −1 then relaxes by (−1371.8191 + (0.211)) − (−1372.1607 + (0.285)) = 0.27 eV. At these atoms the electron is spread widely enough to count as a band's, so the defect's own relaxation energy may be larger than this.

The level is the difference of the two formation energies, 7.05 − (4.66) = 2.38 eV above the valence band. No band shape: the two structures differ by up to 2.6 Å, by a rebuilding or a change of site, so absorption and emission needn't belong to one cycle. A carrier spread out at the other charge's atoms, so the marked energies may be only bounds, with no band shape.

| The carrier comes from or goes to the | Zero-phonon line (eV) | Absorption (eV) | Emission (eV) | Width at 300 K (eV) |
|---|---|---|---|---|
| conduction band | 2.70 − 2.38 = 0.32 | 0.32 + 1.04 = 1.36 ± 0.30 | 0.32 − 0.27 = 0.05 ± 0.24 or less |  |
| valence band | 2.38 | 2.38 + 0.27 = 2.65 ± 0.24 or more | 2.38 − 1.04 = 1.34 ± 0.30 |  |

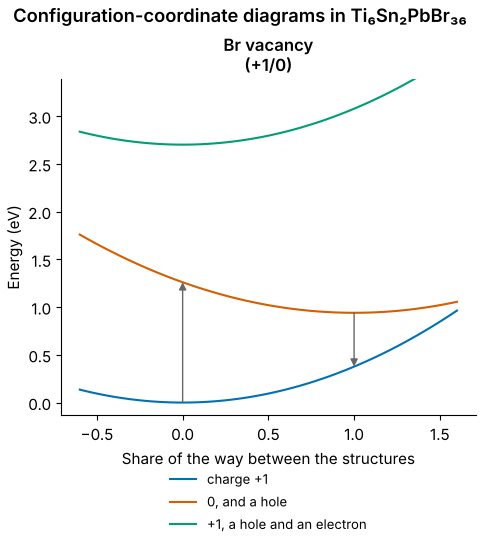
For one transition that has a band shape, each charge state's energy along the straight line between the two relaxed structures, drawn as a parabola through its two calculated points. The arrow up is absorption of an electron from the valence band into the defect, and any arrow down is emission as a hole is caught. The green curve is the blue one raised by the gap.

### Limits

Only two points fix each parabola, so a large change of structure is described roughly. No transition's strength was calculated, nor the rate at which it would pass without light, so these are where bands would lie and not how bright they would be. An absorption above the gap would be hidden by the crystal's own. The error bars leave out the cell's size and the functional.
